# Simulated properties of Dy3V3Pb2F32, polymorph S1 (part 2 of 2)

The nominal charges in Dy3V3Pb2F32 are Dy +3, V +5, Pb +4 and F -1. A structure search gave the polymorphs and their orderings their names. “The learned potential” is the interatomic potential of that search. PET-MAD and PET-OMat are open learned potentials, and are named wherever they're used. Our DFT code, like VASP, is a plane-wave DFT code. These logs supplement a report on the compound, whose other calculations supply the inputs that aren't derived here.

S1, an ordered state, as relaxed in r²SCAN+rVV10 with no U, in fractional coordinates:
P1; a 5.087, b 7.441, c 14.677, α 76.1, β 80.5, γ 79.1
Dy 0.019 0.339 0.013
Dy 0.250 0.266 0.603
Dy 0.224 0.776 0.785
V 0.781 0.518 0.399
V 0.364 0.750 0.050
V 0.494 0.125 0.222
Pb 0.637 0.226 0.808
Pb 0.849 0.823 0.580
F 0.966 0.344 0.493
F 0.022 0.570 0.894
F 0.624 0.058 0.328
F 0.759 0.241 0.938
F 0.292 0.194 0.904
F 0.704 0.685 0.483
F 0.355 0.210 0.100
F 0.114 0.948 0.049
F 0.507 0.508 0.811
F 0.890 0.715 0.724
F 0.209 0.024 0.261
F 0.607 0.540 0.036
F 0.357 0.791 0.919
F 0.014 0.304 0.743
F 0.111 0.593 0.063
F 0.846 0.354 0.331
F 0.574 0.347 0.664
F 0.625 0.875 0.023
F 0.467 0.753 0.645
F 0.358 0.705 0.169
F 0.103 0.932 0.472
F 0.871 0.964 0.842
F 0.486 0.421 0.467
F 0.684 0.936 0.179
F 0.579 0.073 0.544
F 0.580 0.678 0.326
F 0.033 0.020 0.649
F 0.794 0.244 0.155
F 0.354 0.347 0.241
F 0.116 0.569 0.584
F 0.072 0.611 0.357
F 0.437 0.039 0.745
Dy has 7 or 8 F at 2.14–2.55 Å; V has 6 F at 1.70–1.96 Å; Pb has 7 F at 1.99–2.36 Å.
By those neighbours, the Dy polyhedra share corners and edges with one another and form isolated groups; no two V share an anion; no two Pb share an anion. All the bonds between cations and anions together form sheets.

A calculation below may use another cell or other axes, or relax the structure again.

## Ion migration in Dy3V3Pb2F32, polymorph S1

Barriers to a vacancy's hops by the climbing-image nudged elastic band, and its diffusion by molecular dynamics, in a learned interatomic potential that is given the cell's charge. It asks whether any ion moves easily enough to conduct. Only single vacancies are followed. Interstitials, the cost of making a vacancy, its trapping by dopants, grain boundaries and electronic conduction are left out, and the nuclei are classical. Runs with vacancies were made only for F, which needn't be the most mobile ion. One hop of F was checked in DFT.

Polymorph S1 has several orderings. Only S1 was run, and it stands for orderings that have 100% of the weight at 300 K. No run is long enough for the orderings to come to equilibrium, so each keeps the one that it began with unless atoms are seen to move.

### The cell

The hops below are between the numbered atoms of the cell as the potential relaxed it.

Relaxed again in the learned potential, the cell has 40 atoms, with a = 5.122, b = 7.464 and c = 14.754 Å, α = 76.0°, β = 80.4° and γ = 78.8°. Its volume is 13.317 Å³ per atom, 1.4% more than in r²SCAN+rVV10. This is the smallest cell with its shortest edges, and all directions below refer to it.

(This table is printed above, under “Molecular dynamics of Dy3V3Pb2F32, polymorph S1”.)

### Hops of an F vacancy

Taking out one F ion leaves a cell of charge +1, by the nominal charges, and that was given to the potential. The box was 3×2×1 cells, with 240 sites and a width of 14.2 Å. All energies are differences at one charge. In P1 the cell's 32 F sites are of 32 kinds, with 1079 distinct hops of up to 6.5 Å. The shortest, and any others needed to join the sites, were calculated, 55 in all. A longer hop, or a way through another element's sites, can be easier, so the barriers below are upper bounds in that respect.

For each hop both ends were relaxed, and a band of seven images between them was relaxed with its highest image climbing to the saddle, until no nudged force was over 0.03 eV/Å. Each band follows, with the moving ion's fractional coordinates. Energies are measured from the lowest point of all the bands, which is the vacancy's lowest form and can lie between two sites. A band can settle on a ridge or fail to converge, so those that failed, and those within 0.25 eV of the highest crossing, were tried twice more from other starts. The lowest is kept.

In hops 1, 2, 4, 12, 22, 29, 30 and 37 the ends merged: once they were relaxed, no atom differed by 0.5 Å between them. There is then no real hop, since the two sites share one split vacancy, and such a pair counts as joined.

Hop 1 was to take the ion from the site of atom 28 in cell [0 1 0] to that of atom 24. At the highest image its neighbours are V at 1.77, F at 2.37, F at 2.39, Dy at 2.48, F at 2.67, F at 2.71 Å. The tries that converged had saddles at 0.241, 0.250 and 0.244 eV.

| Path (Å) | x | y | z | Energy (eV) |
| --- | --- | --- | --- | --- |
| 0.00 | 0.787 | 1.180 | 0.145 | 0.167 |
| 0.06 | 0.788 | 1.179 | 0.145 | 0.165 |
| 0.12 | 0.789 | 1.179 | 0.145 | 0.164 |
| 0.18 | 0.790 | 1.178 | 0.145 | 0.164 |
| 0.24 | 0.789 | 1.176 | 0.145 | 0.164 |
| 0.33 | 0.787 | 1.173 | 0.144 | 0.166 |
| 0.43 | 0.786 | 1.171 | 0.144 | 0.174 |
| 0.55 | 0.784 | 1.168 | 0.146 | 0.228 |
| 0.68 | 0.778 | 1.165 | 0.148 | 0.241 |

Hop 3 takes the ion from the site of atom 32 in cell [0 0 0] to that of atom 17. At the highest image its neighbours are Pb at 2.09, Dy at 2.36, F at 2.57, F at 2.67, F at 2.80, F at 2.90 Å. The tries that converged had saddles at 0.945, 0.683 and 1.008 eV.

| Path (Å) | x | y | z | Energy (eV) |
| --- | --- | --- | --- | --- |
| 0.00 | 0.477 | 0.105 | 0.730 | 0.683 |
| 0.30 | 0.490 | 0.122 | 0.725 | 0.683 |
| 0.52 | 0.499 | 0.137 | 0.721 | 0.682 |
| 0.75 | 0.508 | 0.153 | 0.718 | 0.680 |
| 0.98 | 0.515 | 0.169 | 0.715 | 0.677 |
| 1.19 | 0.521 | 0.184 | 0.712 | 0.672 |
| 1.38 | 0.526 | 0.199 | 0.709 | 0.666 |
| 1.57 | 0.530 | 0.212 | 0.707 | 0.659 |
| 1.74 | 0.532 | 0.226 | 0.704 | 0.656 |

Hop 5 takes the ion from the site of atom 15 in cell [0 0 0] to that of atom 12. At the highest image its neighbours are V at 1.79, F at 2.49, F at 2.57, F at 2.68, F at 2.74, F at 2.78 Å.

| Path (Å) | x | y | z | Energy (eV) |
| --- | --- | --- | --- | --- |
| 0.00 | 0.091 | 0.568 | 0.075 | 0.274 |
| 0.68 | 0.137 | 0.564 | 0.068 | 0.328 |
| 1.36 | 0.195 | 0.559 | 0.059 | 0.421 |
| 2.03 | 0.289 | 0.547 | 0.047 | 0.586 |
| 2.67 | 0.376 | 0.549 | 0.040 | 0.790 |
| 3.30 | 0.471 | 0.549 | 0.036 | 0.882 |
| 3.78 | 0.539 | 0.543 | 0.034 | 0.773 |
| 4.25 | 0.587 | 0.550 | 0.033 | 0.575 |
| 4.71 | 0.607 | 0.559 | 0.033 | 0.546 |

Hop 6 takes the ion from the site of atom 29 in cell [0 0 0] to that of atom 28. At the highest image its neighbours are V at 1.73, F at 2.38, F at 2.41, F at 2.56, F at 2.69, F at 2.70 Å. The tries that converged had saddles at 0.658, 0.655 and 0.655 eV.

| Path (Å) | x | y | z | Energy (eV) |
| --- | --- | --- | --- | --- |
| 0.00 | 0.329 | 0.348 | 0.251 | 0.241 |
| 0.64 | 0.341 | 0.351 | 0.247 | 0.312 |
| 1.29 | 0.365 | 0.348 | 0.242 | 0.398 |
| 1.94 | 0.433 | 0.338 | 0.231 | 0.471 |
| 2.58 | 0.529 | 0.322 | 0.214 | 0.584 |
| 3.23 | 0.624 | 0.299 | 0.195 | 0.655 |
| 3.83 | 0.698 | 0.274 | 0.176 | 0.555 |
| 4.44 | 0.751 | 0.249 | 0.159 | 0.377 |
| 5.04 | 0.788 | 0.235 | 0.145 | 0.215 |

Hop 8 takes the ion from the site of atom 18 in cell [0 0 0] to that of atom 12. At the highest image its neighbours are V at 1.86, Dy at 2.33, F at 2.49, F at 2.52, F at 2.64, F at 2.68 Å. The tries that converged had saddles at 0.290, 0.287 and 0.279 eV.

| Path (Å) | x | y | z | Energy (eV) |
| --- | --- | --- | --- | --- |
| 0.00 | 0.601 | 0.665 | 0.067 | 0.273 |
| 0.49 | 0.606 | 0.633 | 0.063 | 0.262 |
| 0.98 | 0.616 | 0.601 | 0.056 | 0.256 |
| 1.49 | 0.625 | 0.581 | 0.052 | 0.257 |
| 2.02 | 0.628 | 0.562 | 0.049 | 0.279 |
| 2.52 | 0.614 | 0.545 | 0.042 | 0.269 |
| 2.99 | 0.603 | 0.539 | 0.037 | 0.246 |
| 3.46 | 0.590 | 0.531 | 0.030 | 0.228 |
| 3.93 | 0.577 | 0.521 | 0.024 | 0.210 |

Hop 9 takes the ion from the site of atom 31 in cell [1 0 0] to that of atom 6. At the highest image its neighbours are V at 1.73, F at 2.48, F at 2.56, F at 2.59, F at 2.81, F at 3.04 Å. The tries that converged had saddles at 0.828 and 0.827 eV.

| Path (Å) | x | y | z | Energy (eV) |
| --- | --- | --- | --- | --- |
| 0.00 | 1.013 | 0.633 | 0.381 | 0.588 |
| 0.45 | 0.992 | 0.639 | 0.383 | 0.558 |
| 0.90 | 0.958 | 0.655 | 0.395 | 0.612 |
| 1.35 | 0.926 | 0.667 | 0.409 | 0.827 |
| 1.94 | 0.877 | 0.684 | 0.430 | 0.697 |
| 2.54 | 0.825 | 0.697 | 0.449 | 0.522 |
| 3.16 | 0.781 | 0.699 | 0.465 | 0.515 |
| 3.78 | 0.760 | 0.698 | 0.471 | 0.640 |
| 4.42 | 0.743 | 0.693 | 0.477 | 0.638 |

Hop 10 takes the ion from the site of atom 13 in cell [0 0 −1] to that of atom 8. At the highest image its neighbours are V at 1.76, F at 2.50, F at 2.62, F at 2.64, F at 2.64, F at 2.70 Å. The tries that converged had saddles at 0.955, 0.933 and 0.933 eV.

| Path (Å) | x | y | z | Energy (eV) |
| --- | --- | --- | --- | --- |
| 0.00 | 0.276 | 0.819 | -0.069 | 0.414 |
| 0.70 | 0.231 | 0.830 | -0.057 | 0.461 |
| 1.39 | 0.183 | 0.852 | -0.036 | 0.660 |
| 2.08 | 0.140 | 0.881 | -0.007 | 0.873 |
| 2.76 | 0.111 | 0.921 | 0.025 | 0.933 |
| 3.51 | 0.095 | 0.958 | 0.046 | 0.847 |
| 4.25 | 0.094 | 0.963 | 0.056 | 0.695 |
| 4.98 | 0.100 | 0.960 | 0.056 | 0.419 |
| 5.69 | 0.106 | 0.956 | 0.056 | 0.214 |

Hop 11 takes the ion from the site of atom 26 in cell [0 0 0] to that of atom 23. At the highest image its neighbours are V at 1.69, F at 2.43, F at 2.45, F at 2.45, F at 2.88, F at 3.09 Å.

| Path (Å) | x | y | z | Energy (eV) |
| --- | --- | --- | --- | --- |
| 0.00 | 0.518 | 0.613 | 0.368 | 0.825 |
| 0.36 | 0.503 | 0.584 | 0.382 | 0.809 |
| 0.72 | 0.493 | 0.555 | 0.395 | 0.797 |
| 1.09 | 0.485 | 0.527 | 0.408 | 0.784 |
| 1.46 | 0.478 | 0.499 | 0.422 | 0.762 |
| 1.84 | 0.474 | 0.478 | 0.436 | 0.677 |
| 2.22 | 0.474 | 0.455 | 0.449 | 0.508 |
| 2.60 | 0.472 | 0.439 | 0.455 | 0.438 |
| 2.96 | 0.468 | 0.430 | 0.458 | 0.413 |

Hop 13 takes the ion from the site of atom 24 in cell [0 −1 0] to that of atom 3. At the highest image its neighbours are V at 1.71, F at 2.41, F at 2.46, F at 2.52, F at 2.73, F at 2.76 Å. The tries that converged had saddles at 0.260, 0.268 and 0.256 eV.

| Path (Å) | x | y | z | Energy (eV) |
| --- | --- | --- | --- | --- |
| 0.00 | 0.727 | -0.066 | 0.223 | 0.205 |
| 0.27 | 0.723 | -0.060 | 0.233 | 0.209 |
| 0.56 | 0.717 | -0.051 | 0.245 | 0.218 |
| 0.85 | 0.708 | -0.039 | 0.259 | 0.226 |
| 1.16 | 0.696 | -0.025 | 0.272 | 0.235 |
| 1.49 | 0.683 | -0.009 | 0.284 | 0.256 |
| 1.85 | 0.671 | 0.009 | 0.297 | 0.235 |
| 2.22 | 0.657 | 0.032 | 0.308 | 0.173 |
| 2.60 | 0.638 | 0.056 | 0.315 | 0.166 |

Hop 14 takes the ion from the site of atom 29 in cell [0 0 0] to that of atom 7. At the highest image its neighbours are V at 1.77, F at 2.40, F at 2.40, Dy at 2.53, F at 2.73, F at 2.76 Å. The tries that converged had saddles at 0.364, 0.549 and 0.394 eV.

| Path (Å) | x | y | z | Energy (eV) |
| --- | --- | --- | --- | --- |
| 0.00 | 0.355 | 0.213 | 0.118 | 0.364 |
| 0.14 | 0.356 | 0.211 | 0.115 | 0.348 |
| 0.28 | 0.356 | 0.212 | 0.112 | 0.336 |
| 0.42 | 0.354 | 0.212 | 0.111 | 0.328 |
| 0.56 | 0.349 | 0.215 | 0.108 | 0.249 |
| 0.69 | 0.348 | 0.216 | 0.106 | 0.228 |
| 0.83 | 0.349 | 0.216 | 0.104 | 0.219 |
| 0.97 | 0.350 | 0.217 | 0.102 | 0.213 |
| 1.11 | 0.352 | 0.217 | 0.100 | 0.211 |

Hop 15 takes the ion from the site of atom 26 in cell [0 0 0] to that of atom 6. At the highest image its neighbours are V at 1.73, F at 2.47, F at 2.48, F at 2.53, F at 2.66, F at 2.68 Å.

| Path (Å) | x | y | z | Energy (eV) |
| --- | --- | --- | --- | --- |
| 0.00 | 0.583 | 0.645 | 0.322 | 0.587 |
| 0.94 | 0.597 | 0.675 | 0.351 | 0.490 |
| 1.86 | 0.626 | 0.705 | 0.387 | 0.374 |
| 2.77 | 0.654 | 0.728 | 0.423 | 0.217 |
| 3.68 | 0.663 | 0.747 | 0.449 | 0.207 |
| 4.59 | 0.678 | 0.735 | 0.464 | 0.245 |
| 5.51 | 0.676 | 0.708 | 0.465 | 0.355 |
| 6.45 | 0.686 | 0.689 | 0.480 | 0.510 |
| 7.41 | 0.710 | 0.673 | 0.482 | 0.412 |

Hop 16 takes the ion from the site of atom 19 in cell [0 0 0] to that of atom 10. At the highest image its neighbours are Pb at 2.02, F at 2.51, F at 2.57, F at 2.63, F at 2.76, Dy at 2.80 Å. The tries that converged had saddles at 0.432, 0.432 and 0.432 eV.

| Path (Å) | x | y | z | Energy (eV) |
| --- | --- | --- | --- | --- |
| 0.00 | 0.588 | 0.760 | 0.667 | 0.209 |
| 0.34 | 0.609 | 0.762 | 0.673 | 0.208 |
| 0.67 | 0.629 | 0.764 | 0.678 | 0.228 |
| 0.99 | 0.654 | 0.765 | 0.684 | 0.266 |
| 1.31 | 0.689 | 0.763 | 0.690 | 0.327 |
| 1.63 | 0.732 | 0.759 | 0.695 | 0.396 |
| 1.96 | 0.779 | 0.753 | 0.700 | 0.432 |
| 2.29 | 0.826 | 0.745 | 0.703 | 0.418 |
| 2.63 | 0.860 | 0.735 | 0.705 | 0.401 |

Hop 17 takes the ion from the site of atom 20 in cell [0 0 0] to that of atom 8. At the highest image its neighbours are V at 1.71, F at 2.53, F at 2.61, F at 2.62, F at 2.66, F at 2.78 Å. The tries that converged had saddles at 0.534, 0.533 and 0.531 eV.

| Path (Å) | x | y | z | Energy (eV) |
| --- | --- | --- | --- | --- |
| 0.00 | 0.243 | 0.787 | 0.145 | 0.414 |
| 0.28 | 0.226 | 0.809 | 0.137 | 0.417 |
| 0.55 | 0.211 | 0.831 | 0.127 | 0.437 |
| 0.81 | 0.194 | 0.853 | 0.116 | 0.472 |
| 1.07 | 0.176 | 0.872 | 0.106 | 0.510 |
| 1.32 | 0.157 | 0.886 | 0.095 | 0.526 |
| 1.55 | 0.140 | 0.901 | 0.086 | 0.531 |
| 1.87 | 0.127 | 0.919 | 0.074 | 0.525 |
| 2.20 | 0.119 | 0.932 | 0.065 | 0.525 |

Hop 18 takes the ion from the site of atom 13 in cell [0 0 −1] to that of atom 12. At the highest image its neighbours are V at 1.80, F at 2.43, F at 2.45, F at 2.72, F at 2.78, F at 2.98 Å. The tries that converged had saddles at 1.019, 1.023 and 1.023 eV.

| Path (Å) | x | y | z | Energy (eV) |
| --- | --- | --- | --- | --- |
| 0.00 | 0.340 | 0.795 | -0.070 | 0.273 |
| 1.02 | 0.337 | 0.800 | -0.078 | 0.357 |
| 2.05 | 0.347 | 0.794 | -0.084 | 0.554 |
| 3.08 | 0.392 | 0.757 | -0.079 | 0.643 |
| 4.12 | 0.401 | 0.700 | -0.060 | 0.754 |
| 5.16 | 0.450 | 0.605 | -0.018 | 1.019 |
| 6.21 | 0.528 | 0.547 | 0.016 | 0.868 |
| 7.26 | 0.550 | 0.525 | 0.028 | 0.601 |
| 8.31 | 0.567 | 0.525 | 0.024 | 0.214 |

Hop 19 takes the ion from the site of atom 26 in cell [0 0 0] to that of atom 16. At the highest image its neighbours are V at 1.72, F at 2.45, F at 2.65, F at 2.67, F at 2.69, F at 2.69 Å. The tries that converged had saddles at 0.551, 0.563 and 0.554 eV.

| Path (Å) | x | y | z | Energy (eV) |
| --- | --- | --- | --- | --- |
| 0.00 | 0.525 | 0.699 | 0.338 | 0.393 |
| 0.69 | 0.565 | 0.674 | 0.326 | 0.442 |
| 1.40 | 0.588 | 0.630 | 0.319 | 0.551 |
| 2.09 | 0.651 | 0.575 | 0.311 | 0.358 |
| 2.79 | 0.713 | 0.526 | 0.310 | 0.253 |
| 3.49 | 0.738 | 0.468 | 0.309 | 0.329 |
| 4.17 | 0.769 | 0.403 | 0.316 | 0.500 |
| 4.83 | 0.817 | 0.360 | 0.320 | 0.471 |
| 5.48 | 0.841 | 0.323 | 0.332 | 0.413 |

Hop 23 takes the ion from the site of atom 23 in cell [0 0 0] to that of atom 6. At the highest image its neighbours are V at 1.77, F at 2.37, F at 2.40, Pb at 2.53, F at 2.61, F at 2.66 Å. The tries that converged had saddles at 0.833, 0.896 and 0.834 eV.

| Path (Å) | x | y | z | Energy (eV) |
| --- | --- | --- | --- | --- |
| 0.00 | 0.525 | 0.434 | 0.480 | 0.589 |
| 0.59 | 0.556 | 0.441 | 0.482 | 0.512 |
| 1.18 | 0.579 | 0.477 | 0.486 | 0.575 |
| 1.76 | 0.607 | 0.526 | 0.487 | 0.696 |
| 2.34 | 0.639 | 0.577 | 0.486 | 0.789 |
| 2.91 | 0.676 | 0.625 | 0.485 | 0.819 |
| 3.48 | 0.703 | 0.659 | 0.480 | 0.833 |
| 4.03 | 0.726 | 0.687 | 0.475 | 0.824 |
| 4.58 | 0.747 | 0.711 | 0.475 | 0.830 |

Hop 24 takes the ion from the site of atom 31 in cell [1 0 0] to that of atom 16. At the highest image its neighbours are V at 1.69, F at 2.49, F at 2.61, F at 2.64, F at 2.68, F at 2.77 Å. The tries that converged had saddles at 0.650, 0.647 and 0.651 eV.

| Path (Å) | x | y | z | Energy (eV) |
| --- | --- | --- | --- | --- |
| 0.00 | 0.991 | 0.503 | 0.325 | 0.393 |
| 0.25 | 0.966 | 0.495 | 0.319 | 0.392 |
| 0.50 | 0.946 | 0.476 | 0.317 | 0.399 |
| 0.77 | 0.934 | 0.451 | 0.318 | 0.414 |
| 1.05 | 0.923 | 0.424 | 0.321 | 0.442 |
| 1.34 | 0.903 | 0.402 | 0.323 | 0.495 |
| 1.64 | 0.883 | 0.386 | 0.324 | 0.589 |
| 1.94 | 0.867 | 0.374 | 0.326 | 0.647 |
| 2.42 | 0.870 | 0.347 | 0.334 | 0.638 |

Hop 25 takes the ion from the site of atom 24 in cell [0 0 0] to that of atom 18. At the highest image its neighbours are V at 1.80, F at 2.53, F at 2.54, F at 2.64, F at 2.68, F at 2.75 Å.

| Path (Å) | x | y | z | Energy (eV) |
| --- | --- | --- | --- | --- |
| 0.00 | 0.693 | 0.953 | 0.165 | 0.210 |
| 0.79 | 0.659 | 0.950 | 0.148 | 0.244 |
| 1.58 | 0.618 | 0.941 | 0.131 | 0.272 |
| 2.39 | 0.583 | 0.927 | 0.117 | 0.321 |
| 3.19 | 0.572 | 0.910 | 0.102 | 0.407 |
| 3.98 | 0.594 | 0.897 | 0.073 | 0.515 |
| 4.59 | 0.595 | 0.892 | 0.062 | 0.367 |
| 5.18 | 0.603 | 0.883 | 0.047 | 0.191 |
| 5.77 | 0.616 | 0.881 | 0.032 | 0.167 |

Hop 26 takes the ion from the site of atom 20 in cell [0 0 0] to that of atom 15. At the highest image its neighbours are V at 1.69, F at 2.50, F at 2.54, F at 2.59, F at 2.89, F at 2.93 Å. The tries that converged had saddles at 0.545, 0.549 and 0.546 eV.

| Path (Å) | x | y | z | Energy (eV) |
| --- | --- | --- | --- | --- |
| 0.00 | 0.281 | 0.697 | 0.157 | 0.545 |
| 0.58 | 0.235 | 0.680 | 0.148 | 0.545 |
| 1.18 | 0.184 | 0.659 | 0.136 | 0.532 |
| 1.78 | 0.138 | 0.643 | 0.113 | 0.434 |
| 2.38 | 0.109 | 0.622 | 0.094 | 0.319 |
| 3.00 | 0.092 | 0.605 | 0.083 | 0.220 |
| 3.63 | 0.090 | 0.597 | 0.081 | 0.225 |
| 4.25 | 0.107 | 0.586 | 0.082 | 0.471 |
| 4.88 | 0.114 | 0.588 | 0.073 | 0.525 |

Hop 27 takes the ion from the site of atom 16 in cell [0 0 0] to that of atom 1. At the highest image its neighbours are V at 1.72, F at 2.49, F at 2.50, F at 2.54, F at 2.70, F at 2.86 Å. The tries that converged had saddles at 0.765 and 0.775 eV.

| Path (Å) | x | y | z | Energy (eV) |
| --- | --- | --- | --- | --- |
| 0.00 | 0.805 | 0.380 | 0.330 | 0.765 |
| 0.96 | 0.871 | 0.360 | 0.366 | 0.686 |
| 1.94 | 0.943 | 0.341 | 0.401 | 0.397 |
| 2.93 | 1.004 | 0.325 | 0.440 | 0.244 |
| 3.93 | 1.020 | 0.308 | 0.465 | 0.207 |
| 4.93 | 1.006 | 0.313 | 0.473 | 0.244 |
| 5.92 | 0.971 | 0.329 | 0.484 | 0.392 |
| 6.92 | 0.951 | 0.343 | 0.503 | 0.485 |
| 7.90 | 0.940 | 0.359 | 0.503 | 0.393 |

Hop 28 takes the ion from the site of atom 18 in cell [0 0 0] to that of atom 8. At the highest image its neighbours are V at 1.69, F at 2.42, F at 2.52, F at 2.56, F at 2.57, F at 2.61 Å. The tries that converged had saddles at 0.628, 0.628 and 0.629 eV.

| Path (Å) | x | y | z | Energy (eV) |
| --- | --- | --- | --- | --- |
| 0.00 | 0.622 | 0.866 | 0.019 | 0.414 |
| 0.57 | 0.580 | 0.888 | 0.023 | 0.465 |
| 1.13 | 0.530 | 0.913 | 0.022 | 0.569 |
| 1.70 | 0.453 | 0.928 | 0.030 | 0.628 |
| 2.50 | 0.306 | 0.951 | 0.042 | 0.483 |
| 3.33 | 0.173 | 0.959 | 0.053 | 0.276 |
| 4.18 | 0.133 | 0.961 | 0.059 | 0.266 |
| 5.06 | 0.117 | 0.954 | 0.059 | 0.244 |
| 5.93 | 0.111 | 0.947 | 0.060 | 0.210 |

Hop 30 was to take the ion from the site of atom 20 in cell [0 0 0] to that of atom 18. At the highest image its neighbours are V at 1.67, F at 2.43, F at 2.51, F at 2.54, F at 2.73, F at 2.82 Å. The tries that converged had saddles at 0.526, 0.525 and 0.210 eV.

| Path (Å) | x | y | z | Energy (eV) |
| --- | --- | --- | --- | --- |
| 0.00 | 0.461 | 0.709 | 0.150 | 0.210 |
| 0.23 | 0.465 | 0.716 | 0.145 | 0.208 |
| 0.46 | 0.466 | 0.724 | 0.142 | 0.210 |
| 0.65 | 0.467 | 0.722 | 0.143 | 0.160 |
| 0.82 | 0.468 | 0.723 | 0.142 | 0.136 |
| 1.01 | 0.473 | 0.728 | 0.139 | 0.125 |
| 1.19 | 0.481 | 0.732 | 0.135 | 0.119 |
| 1.35 | 0.491 | 0.733 | 0.131 | 0.115 |
| 1.52 | 0.503 | 0.737 | 0.126 | 0.116 |

Hop 31 takes the ion from the site of atom 23 in cell [0 0 0] to that of atom 16. At the highest image its neighbours are V at 1.72, F at 2.40, F at 2.40, F at 2.63, F at 2.76, F at 2.97 Å. The tries that converged had saddles at 0.941, 1.127 and 1.131 eV.

| Path (Å) | x | y | z | Energy (eV) |
| --- | --- | --- | --- | --- |
| 0.00 | 0.477 | 0.401 | 0.458 | 0.393 |
| 0.52 | 0.497 | 0.394 | 0.452 | 0.429 |
| 1.05 | 0.535 | 0.382 | 0.436 | 0.604 |
| 1.59 | 0.589 | 0.371 | 0.412 | 0.901 |
| 2.13 | 0.648 | 0.365 | 0.388 | 0.876 |
| 2.68 | 0.720 | 0.361 | 0.367 | 0.941 |
| 3.12 | 0.776 | 0.362 | 0.352 | 0.917 |
| 3.57 | 0.834 | 0.366 | 0.338 | 0.852 |
| 4.03 | 0.887 | 0.372 | 0.328 | 0.829 |

Hop 32 takes the ion from the site of atom 31 in cell [1 0 0] to that of atom 26. At the highest image its neighbours are V at 1.69, F at 2.49, F at 2.55, F at 2.55, F at 2.63, F at 2.75 Å.

| Path (Å) | x | y | z | Energy (eV) |
| --- | --- | --- | --- | --- |
| 0.00 | 0.904 | 0.656 | 0.318 | 0.413 |
| 0.63 | 0.806 | 0.664 | 0.312 | 0.455 |
| 1.27 | 0.699 | 0.675 | 0.317 | 0.585 |
| 1.93 | 0.618 | 0.678 | 0.322 | 0.569 |
| 2.59 | 0.562 | 0.681 | 0.330 | 0.446 |
| 3.27 | 0.524 | 0.696 | 0.339 | 0.402 |
| 3.98 | 0.540 | 0.693 | 0.333 | 0.483 |
| 4.69 | 0.575 | 0.695 | 0.326 | 0.647 |
| 5.26 | 0.601 | 0.689 | 0.325 | 0.636 |

Hop 33 takes the ion from the site of atom 24 in cell [0 −1 0] to that of atom 7. At the highest image its neighbours are V at 1.70, F at 2.36, F at 2.41, F at 2.45, F at 2.57, F at 2.76 Å. The tries that converged had saddles at 0.735, 0.737 and 0.735 eV.

| Path (Å) | x | y | z | Energy (eV) |
| --- | --- | --- | --- | --- |
| 0.00 | 0.713 | -0.093 | 0.186 | 0.652 |
| 0.46 | 0.684 | -0.077 | 0.179 | 0.702 |
| 0.93 | 0.655 | -0.059 | 0.173 | 0.731 |
| 1.38 | 0.616 | -0.035 | 0.164 | 0.735 |
| 2.09 | 0.544 | 0.020 | 0.147 | 0.683 |
| 2.80 | 0.470 | 0.086 | 0.131 | 0.565 |
| 3.50 | 0.402 | 0.151 | 0.118 | 0.389 |
| 4.19 | 0.358 | 0.199 | 0.109 | 0.256 |
| 4.89 | 0.336 | 0.226 | 0.099 | 0.166 |

Hop 34 takes the ion from the site of atom 11 in cell [0 0 0] to that of atom 3. At the highest image its neighbours are V at 1.75, F at 2.50, F at 2.51, F at 2.52, F at 2.71, F at 3.30 Å.

| Path (Å) | x | y | z | Energy (eV) |
| --- | --- | --- | --- | --- |
| 0.00 | 0.223 | 0.012 | 0.251 | 0.205 |
| 0.71 | 0.247 | 0.029 | 0.278 | 0.307 |
| 1.42 | 0.306 | 0.032 | 0.302 | 0.600 |
| 2.12 | 0.391 | 0.040 | 0.318 | 0.725 |
| 2.82 | 0.404 | 0.031 | 0.335 | 1.036 |
| 3.64 | 0.501 | 0.058 | 0.331 | 0.799 |
| 4.46 | 0.573 | 0.083 | 0.325 | 0.535 |
| 5.28 | 0.609 | 0.080 | 0.319 | 0.291 |
| 6.09 | 0.621 | 0.069 | 0.317 | 0.170 |

Hop 35 takes the ion from the site of atom 15 in cell [0 0 1] to that of atom 13. At the highest image its neighbours are V at 1.82, F at 2.44, F at 2.50, F at 2.66, Dy at 2.68, Dy at 2.93 Å. The tries that converged had saddles at 0.895, 0.891 and 0.892 eV.

| Path (Å) | x | y | z | Energy (eV) |
| --- | --- | --- | --- | --- |
| 0.00 | 0.060 | 0.600 | 1.088 | 0.213 |
| 0.67 | 0.059 | 0.607 | 1.078 | 0.403 |
| 1.36 | 0.067 | 0.609 | 1.070 | 0.675 |
| 2.06 | 0.086 | 0.619 | 1.054 | 0.758 |
| 2.78 | 0.121 | 0.638 | 1.026 | 0.814 |
| 3.49 | 0.165 | 0.674 | 0.991 | 0.891 |
| 4.31 | 0.214 | 0.733 | 0.959 | 0.710 |
| 5.12 | 0.263 | 0.782 | 0.941 | 0.583 |
| 5.90 | 0.325 | 0.811 | 0.924 | 0.547 |

Hop 36 takes the ion from the site of atom 29 in cell [0 0 0] to that of atom 11. At the highest image its neighbours are V at 1.68, F at 2.41, F at 2.41, F at 2.48, F at 2.88, F at 2.89 Å.

| Path (Å) | x | y | z | Energy (eV) |
| --- | --- | --- | --- | --- |
| 0.00 | 0.303 | 0.358 | 0.244 | 0.170 |
| 0.67 | 0.274 | 0.334 | 0.248 | 0.240 |
| 1.35 | 0.247 | 0.306 | 0.254 | 0.388 |
| 2.02 | 0.228 | 0.262 | 0.260 | 0.478 |
| 2.70 | 0.220 | 0.198 | 0.266 | 0.595 |
| 3.35 | 0.208 | 0.130 | 0.266 | 0.562 |
| 4.00 | 0.209 | 0.068 | 0.261 | 0.484 |
| 4.64 | 0.214 | 0.018 | 0.255 | 0.293 |
| 5.28 | 0.232 | -0.011 | 0.246 | 0.213 |

Hop 38 takes the ion from the site of atom 20 in cell [0 0 0] to that of atom 12. At the highest image its neighbours are V at 1.69, F at 2.51, F at 2.58, F at 2.62, F at 2.66, F at 2.68 Å. The tries that converged had saddles at 0.675 and 0.674 eV.

| Path (Å) | x | y | z | Energy (eV) |
| --- | --- | --- | --- | --- |
| 0.00 | 0.205 | 0.737 | 0.190 | 0.274 |
| 0.64 | 0.229 | 0.741 | 0.184 | 0.319 |
| 1.28 | 0.261 | 0.741 | 0.179 | 0.385 |
| 1.93 | 0.299 | 0.733 | 0.173 | 0.515 |
| 2.58 | 0.349 | 0.706 | 0.163 | 0.674 |
| 4.12 | 0.549 | 0.630 | 0.114 | 0.650 |
| 5.65 | 0.634 | 0.553 | 0.068 | 0.524 |
| 7.16 | 0.602 | 0.507 | 0.031 | 0.490 |
| 8.66 | 0.605 | 0.522 | 0.030 | 0.526 |

Hop 39 takes the ion from the site of atom 9 in cell [0 0 0] to that of atom 2. At the highest image its neighbours are Dy at 2.19, Dy at 2.29, F at 2.56, F at 2.65, F at 2.82, F at 2.83 Å. The tries that converged had saddles at 0.671 and 0.656 eV.

| Path (Å) | x | y | z | Energy (eV) |
| --- | --- | --- | --- | --- |
| 0.00 | 0.403 | 0.503 | 0.815 | 0.424 |
| 0.48 | 0.378 | 0.499 | 0.821 | 0.439 |
| 0.97 | 0.346 | 0.493 | 0.833 | 0.504 |
| 1.47 | 0.303 | 0.489 | 0.848 | 0.566 |
| 1.98 | 0.243 | 0.504 | 0.863 | 0.543 |
| 2.50 | 0.193 | 0.520 | 0.871 | 0.511 |
| 3.04 | 0.211 | 0.514 | 0.869 | 0.523 |
| 3.59 | 0.216 | 0.513 | 0.867 | 0.656 |
| 5.12 | 0.173 | 0.529 | 0.870 | 0.626 |

Hop 40 takes the ion from the site of atom 17 in cell [−1 0 0] to that of atom 14. At the highest image its neighbours are Pb at 2.13, Dy at 2.25, F at 2.64, F at 2.65, F at 2.69, F at 2.85 Å. The tries that converged had saddles at 0.948 and 1.034 eV.

| Path (Å) | x | y | z | Energy (eV) |
| --- | --- | --- | --- | --- |
| 0.00 | -0.398 | 0.328 | 0.670 | 0.942 |
| 0.50 | -0.383 | 0.315 | 0.677 | 0.885 |
| 0.99 | -0.328 | 0.300 | 0.677 | 0.921 |
| 1.47 | -0.257 | 0.290 | 0.683 | 0.914 |
| 1.92 | -0.194 | 0.284 | 0.691 | 0.816 |
| 2.38 | -0.145 | 0.284 | 0.702 | 0.739 |
| 2.84 | -0.112 | 0.292 | 0.713 | 0.717 |
| 3.29 | -0.128 | 0.296 | 0.702 | 0.948 |
| 4.01 | -0.071 | 0.301 | 0.720 | 0.945 |

Hop 41 takes the ion from the site of atom 28 in cell [0 0 0] to that of atom 7. At the highest image its neighbours are V at 1.83, F at 2.37, F at 2.41, F at 2.55, F at 2.60, F at 2.76 Å. The tries that converged had saddles at 0.906, 0.906 and 0.907 eV.

| Path (Å) | x | y | z | Energy (eV) |
| --- | --- | --- | --- | --- |
| 0.00 | 0.794 | 0.224 | 0.156 | 0.419 |
| 1.27 | 0.811 | 0.217 | 0.158 | 0.706 |
| 2.55 | 0.807 | 0.220 | 0.153 | 0.713 |
| 3.82 | 0.722 | 0.201 | 0.129 | 0.752 |
| 5.08 | 0.552 | 0.184 | 0.118 | 0.906 |
| 5.85 | 0.438 | 0.188 | 0.117 | 0.717 |
| 6.62 | 0.357 | 0.197 | 0.114 | 0.446 |
| 7.40 | 0.339 | 0.203 | 0.110 | 0.318 |
| 8.17 | 0.341 | 0.211 | 0.105 | 0.241 |

Hop 42 takes the ion from the site of atom 15 in cell [0 0 0] to that of atom 8. At the highest image its neighbours are V at 1.73, F at 2.54, F at 2.55, F at 2.56, F at 2.81, F at 2.88 Å.

| Path (Å) | x | y | z | Energy (eV) |
| --- | --- | --- | --- | --- |
| 0.00 | 0.113 | 0.554 | 0.066 | 0.415 |
| 0.71 | 0.107 | 0.572 | 0.063 | 0.533 |
| 1.42 | 0.097 | 0.606 | 0.061 | 0.689 |
| 2.14 | 0.081 | 0.670 | 0.059 | 0.868 |
| 2.87 | 0.083 | 0.742 | 0.056 | 0.951 |
| 3.68 | 0.092 | 0.824 | 0.045 | 0.917 |
| 4.51 | 0.110 | 0.910 | 0.038 | 0.830 |
| 5.34 | 0.129 | 0.980 | 0.042 | 0.659 |
| 6.17 | 0.135 | 1.003 | 0.050 | 0.546 |

Hop 44 takes the ion from the site of atom 19 in cell [0 0 0] to that of atom 6. At the highest image its neighbours are Pb at 2.00, F at 2.61, F at 2.73, F at 2.78, F at 2.82, F at 2.87 Å.

| Path (Å) | x | y | z | Energy (eV) |
| --- | --- | --- | --- | --- |
| 0.00 | 0.504 | 0.753 | 0.644 | 0.587 |
| 0.59 | 0.517 | 0.749 | 0.634 | 0.646 |
| 1.18 | 0.544 | 0.736 | 0.612 | 0.820 |
| 1.77 | 0.580 | 0.722 | 0.584 | 0.878 |
| 2.14 | 0.606 | 0.714 | 0.565 | 0.851 |
| 2.53 | 0.635 | 0.706 | 0.546 | 0.762 |
| 2.93 | 0.665 | 0.696 | 0.528 | 0.625 |
| 3.34 | 0.691 | 0.687 | 0.515 | 0.438 |
| 3.75 | 0.709 | 0.687 | 0.508 | 0.397 |

Hop 45 takes the ion from the site of atom 28 in cell [0 0 0] to that of atom 12. At the highest image its neighbours are V at 1.96, Dy at 2.33, F at 2.35, F at 2.47, F at 2.49, V at 2.70 Å.

| Path (Å) | x | y | z | Energy (eV) |
| --- | --- | --- | --- | --- |
| 0.00 | 0.787 | 0.265 | 0.142 | 0.274 |
| 1.07 | 0.746 | 0.312 | 0.135 | 0.383 |
| 2.14 | 0.691 | 0.374 | 0.127 | 0.547 |
| 3.21 | 0.631 | 0.427 | 0.111 | 0.560 |
| 3.90 | 0.603 | 0.450 | 0.100 | 0.537 |
| 4.58 | 0.606 | 0.488 | 0.079 | 0.541 |
| 5.27 | 0.616 | 0.506 | 0.066 | 0.393 |
| 5.94 | 0.616 | 0.515 | 0.057 | 0.284 |
| 6.60 | 0.619 | 0.516 | 0.052 | 0.241 |

Hop 47 takes the ion from the site of atom 17 in cell [0 0 0] to that of atom 9. At the highest image its neighbours are Pb at 2.11, Dy at 2.25, F at 2.53, F at 2.60, F at 2.69, F at 2.79 Å. The tries that converged had saddles at 0.945, 0.943 and 0.945 eV.

| Path (Å) | x | y | z | Energy (eV) |
| --- | --- | --- | --- | --- |
| 0.00 | 0.531 | 0.362 | 0.678 | 0.625 |
| 0.40 | 0.502 | 0.369 | 0.693 | 0.518 |
| 0.81 | 0.476 | 0.379 | 0.703 | 0.525 |
| 1.21 | 0.453 | 0.393 | 0.715 | 0.576 |
| 1.61 | 0.436 | 0.415 | 0.730 | 0.669 |
| 2.01 | 0.431 | 0.439 | 0.745 | 0.711 |
| 2.42 | 0.435 | 0.459 | 0.760 | 0.691 |
| 2.83 | 0.446 | 0.470 | 0.775 | 0.687 |
| 3.24 | 0.451 | 0.484 | 0.782 | 0.943 |

Hop 48 takes the ion from the site of atom 5 in cell [0 0 0] to that of atom 4. At the highest image its neighbours are Pb at 2.04, F at 2.53, F at 2.69, F at 2.70, F at 2.76, F at 3.00 Å. The tries that converged had saddles at 1.164, 1.176 and 1.164 eV.

| Path (Å) | x | y | z | Energy (eV) |
| --- | --- | --- | --- | --- |
| 0.00 | 0.354 | 0.202 | 0.919 | 0.920 |
| 0.41 | 0.380 | 0.209 | 0.924 | 0.916 |
| 0.82 | 0.415 | 0.221 | 0.930 | 0.964 |
| 1.23 | 0.461 | 0.231 | 0.934 | 1.081 |
| 1.64 | 0.519 | 0.227 | 0.929 | 1.092 |
| 2.04 | 0.583 | 0.236 | 0.931 | 1.164 |
| 2.53 | 0.660 | 0.245 | 0.930 | 1.074 |
| 3.01 | 0.708 | 0.248 | 0.935 | 0.987 |
| 3.48 | 0.728 | 0.247 | 0.935 | 0.959 |

Hop 49 takes the ion from the site of atom 10 in cell [−1 0 0] to that of atom 2. At the highest image its neighbours are Dy at 2.03, F at 2.67, F at 2.74, F at 2.76, F at 2.76, F at 2.82 Å. The tries that converged had saddles at 0.946, 0.948 and 0.949 eV.

| Path (Å) | x | y | z | Energy (eV) |
| --- | --- | --- | --- | --- |
| 0.00 | -0.091 | 0.722 | 0.725 | 0.424 |
| 0.54 | -0.078 | 0.711 | 0.731 | 0.494 |
| 1.08 | -0.070 | 0.683 | 0.754 | 0.831 |
| 1.59 | -0.065 | 0.654 | 0.781 | 0.946 |
| 2.07 | -0.050 | 0.625 | 0.808 | 0.901 |
| 2.55 | -0.030 | 0.598 | 0.835 | 0.746 |
| 3.04 | -0.007 | 0.574 | 0.860 | 0.432 |
| 3.54 | 0.010 | 0.568 | 0.873 | 0.244 |
| 4.04 | 0.008 | 0.572 | 0.876 | 0.211 |

Hop 52 takes the ion from the site of atom 9 in cell [0 0 0] to that of atom 4. At the highest image its neighbours are Pb at 2.01, F at 2.58, F at 2.65, F at 2.68, F at 2.78, F at 2.90 Å. The tries that converged had saddles at 1.004, 1.014 and 1.015 eV.

| Path (Å) | x | y | z | Energy (eV) |
| --- | --- | --- | --- | --- |
| 0.00 | 0.523 | 0.506 | 0.813 | 0.917 |
| 0.73 | 0.526 | 0.494 | 0.809 | 0.774 |
| 1.45 | 0.557 | 0.478 | 0.828 | 0.861 |
| 2.17 | 0.617 | 0.433 | 0.857 | 1.004 |
| 2.75 | 0.669 | 0.386 | 0.882 | 0.867 |
| 3.34 | 0.714 | 0.333 | 0.904 | 0.610 |
| 3.95 | 0.733 | 0.289 | 0.920 | 0.513 |
| 4.58 | 0.730 | 0.293 | 0.927 | 0.634 |
| 5.20 | 0.735 | 0.282 | 0.931 | 0.625 |

Hop 53 takes the ion from the site of atom 15 in cell [0 0 1] to that of atom 2. At the highest image its neighbours are V at 2.17, Dy at 2.18, F at 2.51, F at 2.62, F at 2.64, F at 2.71 Å. The tries that converged had saddles at 0.552 and 0.552 eV.

| Path (Å) | x | y | z | Energy (eV) |
| --- | --- | --- | --- | --- |
| 0.00 | 0.128 | 0.570 | 1.033 | 0.423 |
| 0.75 | 0.124 | 0.581 | 1.014 | 0.462 |
| 1.50 | 0.110 | 0.586 | 0.999 | 0.525 |
| 2.26 | 0.113 | 0.594 | 0.973 | 0.552 |
| 3.49 | 0.103 | 0.606 | 0.935 | 0.403 |
| 4.73 | 0.071 | 0.601 | 0.910 | 0.123 |
| 5.95 | 0.078 | 0.580 | 0.916 | 0.388 |
| 7.16 | 0.077 | 0.571 | 0.920 | 0.529 |
| 8.35 | 0.056 | 0.559 | 0.912 | 0.547 |

Hop 54 takes the ion from the site of atom 32 in cell [0 1 0] to that of atom 22. At the highest image its neighbours are Pb at 2.27, Dy at 2.36, F at 2.55, Dy at 2.65, F at 2.66, F at 2.72 Å. The tries that converged had saddles at 1.209, 1.207 and 1.206 eV.

| Path (Å) | x | y | z | Energy (eV) |
| --- | --- | --- | --- | --- |
| 0.00 | 0.452 | 1.035 | 0.750 | 1.206 |
| 0.54 | 0.493 | 1.030 | 0.763 | 1.124 |
| 1.08 | 0.537 | 1.011 | 0.776 | 1.110 |
| 1.61 | 0.602 | 0.999 | 0.787 | 1.139 |
| 2.12 | 0.676 | 0.988 | 0.799 | 1.095 |
| 2.62 | 0.746 | 0.979 | 0.810 | 0.931 |
| 3.11 | 0.803 | 0.975 | 0.820 | 0.763 |
| 3.59 | 0.839 | 0.975 | 0.829 | 0.679 |
| 4.06 | 0.864 | 0.974 | 0.836 | 0.658 |

Hop 55 takes the ion from the site of atom 27 in cell [0 1 0] to that of atom 21. At the highest image its neighbours are Pb at 2.00, F at 2.66, F at 2.68, F at 2.73, F at 2.79, Dy at 2.88 Å.

| Path (Å) | x | y | z | Energy (eV) |
| --- | --- | --- | --- | --- |
| 0.00 | 0.063 | 1.023 | 0.652 | 0.000 |
| 0.87 | 0.067 | 1.016 | 0.631 | 0.265 |
| 1.74 | 0.049 | 0.999 | 0.601 | 0.453 |
| 2.61 | 0.079 | 0.998 | 0.564 | 0.494 |
| 3.46 | 0.106 | 0.982 | 0.526 | 0.551 |
| 4.06 | 0.113 | 0.965 | 0.500 | 0.495 |
| 4.66 | 0.117 | 0.949 | 0.478 | 0.381 |
| 5.26 | 0.121 | 0.936 | 0.464 | 0.278 |
| 5.85 | 0.127 | 0.924 | 0.454 | 0.216 |

A hop's forward barrier is its saddle less its start, and its backward one the saddle less its end. The last column is the furthest that any other atom ends from where it began, which is large when the hop rearranges its surroundings.

| Hop | Length (Å) | Start (eV) | Saddle (eV) | End (eV) | Forward (eV) | Back (eV) | Steps | Others move (Å) |
| --- | --- | --- | --- | --- | --- | --- | --- | --- |
| 1 | 2.40 | 0.167 | 0.241 | 0.241 | 0.074 | 0.000 | 103 | 0.13 |
| 2 | 2.44 | 0.217 | ends merged | 0.214 |  |  |  | 0.21 |
| 3 | 2.45 | 0.683 | 0.683 | 0.656 | 0.000 | 0.026 | 47 | 0.78 |
| 4 | 2.46 | 0.211 | ends merged | 0.210 |  |  |  | 0.11 |
| 5 | 2.46 | 0.274 | 0.882 | 0.546 | 0.609 | 0.337 | 279 | 1.77 |
| 6 | 2.47 | 0.241 | 0.655 | 0.215 | 0.414 | 0.439 | 120 | 1.97 |
| 7 | 2.47 | did not converge |  |  |  |  |  |  |
| 8 | 2.47 | 0.273 | 0.279 | 0.210 | 0.006 | 0.069 | 252 | 1.34 |
| 9 | 2.49 | 0.588 | 0.827 | 0.638 | 0.239 | 0.189 | 263 | 0.81 |
| 10 | 2.50 | 0.414 | 0.933 | 0.214 | 0.519 | 0.719 | 163 | 2.08 |
| 11 | 2.50 | 0.825 | 0.825 | 0.413 | 0.000 | 0.412 | 237 | 0.92 |
| 12 | 2.50 | 0.205 | ends merged | 0.212 |  |  |  | 0.38 |
| 13 | 2.50 | 0.205 | 0.256 | 0.166 | 0.051 | 0.090 | 299 | 0.88 |
| 14 | 2.50 | 0.364 | 0.364 | 0.211 | 0.000 | 0.153 | 122 | 0.55 |
| 15 | 2.50 | 0.587 | 0.587 | 0.412 | 0.000 | 0.174 | 197 | 1.13 |
| 16 | 2.51 | 0.209 | 0.432 | 0.401 | 0.223 | 0.031 | 65 | 0.61 |
| 17 | 2.51 | 0.414 | 0.531 | 0.525 | 0.118 | 0.006 | 76 | 0.42 |
| 18 | 2.51 | 0.273 | 1.019 | 0.214 | 0.746 | 0.805 | 202 | 2.45 |
| 19 | 2.51 | 0.393 | 0.551 | 0.413 | 0.158 | 0.138 | 136 | 1.12 |
| 20 | 2.52 | did not converge |  |  |  |  |  |  |
| 21 | 2.52 | did not converge |  |  |  |  |  |  |
| 22 | 2.52 | 0.214 | ends merged | 0.203 |  |  |  | 0.18 |
| 23 | 2.52 | 0.589 | 0.833 | 0.830 | 0.244 | 0.003 | 111 | 0.78 |
| 24 | 2.52 | 0.393 | 0.647 | 0.638 | 0.254 | 0.009 | 69 | 0.40 |
| 25 | 2.52 | 0.210 | 0.515 | 0.167 | 0.305 | 0.348 | 266 | 0.63 |
| 26 | 2.53 | 0.545 | 0.545 | 0.525 | 0.000 | 0.020 | 179 | 0.54 |
| 27 | 2.53 | 0.765 | 0.765 | 0.393 | 0.000 | 0.372 | 172 | 1.20 |
| 28 | 2.53 | 0.414 | 0.628 | 0.210 | 0.215 | 0.419 | 195 | 1.15 |
| 29 | 2.54 | 0.166 | ends merged | 0.167 |  |  |  | 0.13 |
| 30 | 2.54 | 0.210 | 0.210 | 0.116 | 0.000 | 0.094 | 46 | 0.30 |
| 31 | 2.54 | 0.393 | 0.941 | 0.829 | 0.549 | 0.113 | 247 | 1.40 |
| 32 | 2.54 | 0.413 | 0.647 | 0.636 | 0.233 | 0.010 | 201 | 0.26 |
| 33 | 2.54 | 0.652 | 0.735 | 0.166 | 0.083 | 0.568 | 136 | 1.44 |
| 34 | 2.54 | 0.205 | 1.036 | 0.170 | 0.831 | 0.866 | 260 | 2.29 |
| 35 | 2.55 | 0.213 | 0.891 | 0.547 | 0.678 | 0.344 | 114 | 2.40 |
| 36 | 2.57 | 0.170 | 0.595 | 0.213 | 0.425 | 0.382 | 357 | 2.36 |
| 37 | 2.57 | 0.395 | ends merged | 0.391 |  |  |  | 0.07 |
| 38 | 2.57 | 0.274 | 0.674 | 0.526 | 0.400 | 0.148 | 370 | 1.30 |
| 39 | 2.58 | 0.424 | 0.656 | 0.626 | 0.232 | 0.031 | 211 | 0.47 |
| 40 | 2.58 | 0.942 | 0.948 | 0.945 | 0.006 | 0.003 | 106 | 0.61 |
| 41 | 2.58 | 0.419 | 0.906 | 0.241 | 0.487 | 0.665 | 373 | 2.22 |
| 42 | 2.59 | 0.415 | 0.951 | 0.546 | 0.536 | 0.405 | 126 | 0.66 |
| 43 | 2.59 | did not converge |  |  |  |  |  |  |
| 44 | 2.60 | 0.587 | 0.878 | 0.397 | 0.291 | 0.481 | 152 | 0.99 |
| 45 | 2.60 | 0.274 | 0.560 | 0.241 | 0.286 | 0.318 | 344 | 1.69 |
| 46 | 2.60 | did not converge |  |  |  |  |  |  |
| 47 | 2.61 | 0.625 | 0.943 | 0.943 | 0.318 | 0.000 | 70 | 0.84 |
| 48 | 2.61 | 0.920 | 1.164 | 0.959 | 0.244 | 0.205 | 117 | 0.47 |
| 49 | 2.61 | 0.424 | 0.946 | 0.211 | 0.522 | 0.735 | 82 | 0.72 |
| 50 | 2.62 | did not converge |  |  |  |  |  |  |
| 51 | 2.63 | did not converge |  |  |  |  |  |  |
| 52 | 2.65 | 0.917 | 1.004 | 0.625 | 0.087 | 0.378 | 194 | 0.78 |
| 53 | 2.67 | 0.423 | 0.552 | 0.547 | 0.129 | 0.005 | 391 | 0.71 |
| 54 | 2.67 | 1.206 | 1.206 | 0.658 | 0.000 | 0.548 | 80 | 1.04 |
| 55 | 2.74 | 0.000 | 0.551 | 0.216 | 0.551 | 0.335 | 157 | 2.13 |

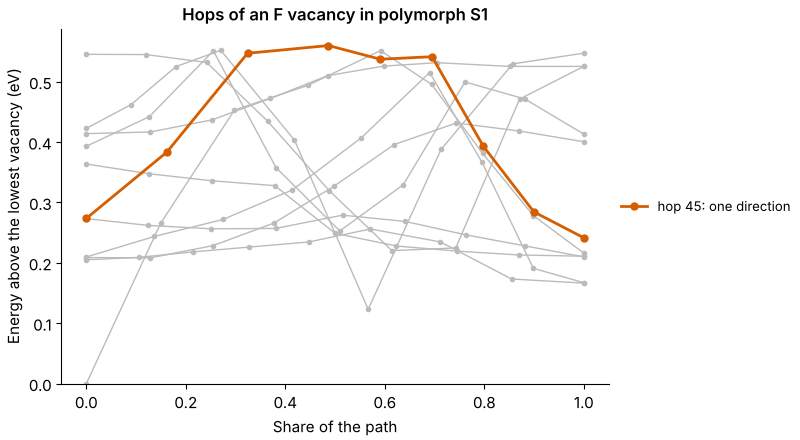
The energy along the ten lowest hops of an F vacancy in polymorph S1, and 1 more that opens a way across, with a point for each image of the band. Those whose ends merged are left out. The coloured ones are those that first open a way across the crystal.

The ends also give a vacancy's energy on each kind of site. Where the lowest and highest differ, the vacancy can relax in more than one way.

| Atoms | Lowest end (eV) | Highest end (eV) |
| --- | --- | --- |
| 21 | 0.000 | 0.000 |
| 20 | 0.116 | 0.526 |
| 11 | 0.166 | 0.170 |
| 24 | 0.166 | 0.167 |
| 30 | 0.203 | 0.203 |
| 3 | 0.205 | 0.205 |
| 10 | 0.209 | 0.217 |
| 18 | 0.210 | 0.210 |
| 29 | 0.211 | 0.215 |
| 13 | 0.211 | 0.214 |
| 27 | 0.214 | 0.216 |
| 28 | 0.241 | 0.241 |
| 12 | 0.273 | 0.274 |
| 7 | 0.364 | 0.652 |
| 25 | 0.391 | 0.391 |
| 16 | 0.393 | 0.393 |
| 19 | 0.395 | 0.401 |
| 26 | 0.412 | 0.413 |
| 8 | 0.414 | 0.415 |
| 2 | 0.423 | 0.424 |
| 15 | 0.545 | 0.547 |
| 6 | 0.587 | 0.589 |
| 9 | 0.625 | 0.626 |
| 31 | 0.636 | 0.638 |
| 32 | 0.656 | 0.658 |
| 17 | 0.683 | 0.945 |
| 1 | 0.765 | 0.765 |
| 23 | 0.825 | 0.830 |
| 4 | 0.917 | 0.920 |
| 14 | 0.942 | 0.942 |
| 5 | 0.959 | 0.959 |
| 22 | 1.206 | 1.206 |

An easy hop may only rattle a vacancy between two sites. So the hops and their copies under the symmetry were added in order of their saddles, until they joined a site to its own image in another cell. That saddle, measured from the lowest vacancy, is the barrier to crossing the crystal.

| Crosses | Barrier (eV) | Set by hop |
| --- | --- | --- |
| along [0 1 0] | 0.560 | 45 |

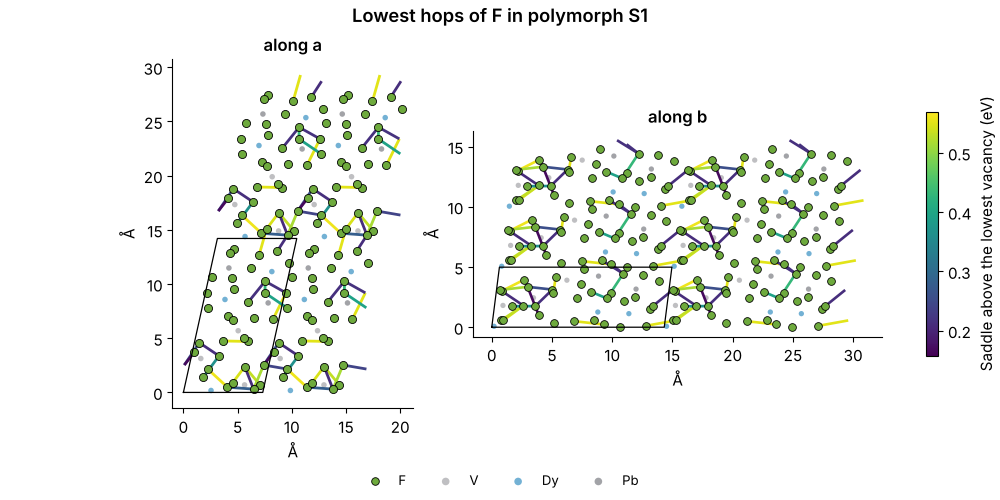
The F sites of polymorph S1 (outlined) and the hops between them whose saddles lie at most 0.56 eV above the lowest vacancy, drawn as straight lines and coloured by that height. They cross the crystal along [0 1 0]. The black outline is the smallest cell (a, b, c = 5.12, 7.46, 14.75 Å; α, β, γ = 76°, 80°, 79°), whose axes needn't be the conventional cell's. Hops that overlap in projection may lie at different depths. Some lines join two sites that share one split vacancy.

A vacancy's strain and charge reach its images, so the limiting hop was found again in 4×3×2 cells (960 sites, 19.9 Å wide). The largest of the changes in a hop's forward barrier, its backward barrier and its saddle's height above the band's lowest point is taken as the error, or 0.01 eV if it's less.

| Hop | The band's energies in the larger box (eV) | Forward and back there (eV) | In the first box (eV) |
| --- | --- | --- | --- |
| 45 | 0.000, 0.095, 0.297, 0.372, 0.402, 0.276, 0.376, -0.187, 0.059 | 0.402, 0.343 | 0.286, 0.318 |

In hop 45 the difference between the ends, or the band's dip below its start, changes by over 0.1 eV, so the vacancy relaxed differently in the larger box.

An F vacancy crosses the crystal along [0 1 0] over 0.56 ± 0.27 eV. The error is the change in the limiting hop's own barrier in a larger box,
  though a way in more directions may need an earlier row's hop too, and share its error. It leaves out any change in that hop's height above the lowest vacancy, and the potential's own error. The barrier in another direction isn't known, as the bands that would join the sites that way did not converge. Of the 55 bands, 7 did not converge and are left out, so an easier way may exist.

With no vacancies put in, the molecular dynamics of the perfect crystal resolved a D for F at 725 and 875 K (only as an upper limit at 725 K). At 875 K it was 2.1 × 10⁻⁶ cm²/s, with 78 of 192 atoms beyond 2 Å and 6 beyond 6 Å. Of the other atoms 10% went beyond 2 Å, so this may be a part of the box that slid, and not this ion's own motion.

### Hops of a Dy vacancy

Taking out one Dy ion leaves a cell of charge -3, by the nominal charges, and that was given to the potential. The box was 3×2×1 cells, with 240 sites and a width of 14.2 Å. All energies are differences at one charge. In P1 the cell's 3 Dy sites are of 3 kinds, with 11 distinct hops of up to 6.5 Å. All were calculated. A longer hop, or a way through another element's sites, can be easier, so the barriers below are upper bounds in that respect.

For each hop both ends were relaxed, and a band of seven images between them was relaxed with its highest image climbing to the saddle, until no nudged force was over 0.03 eV/Å. Each band follows, with the moving ion's fractional coordinates. Energies are measured from the lowest point of all the bands, which is the vacancy's lowest form and can lie between two sites. A band can settle on a ridge or fail to converge, so those that failed, and those within 0.25 eV of the highest crossing, were tried twice more from other starts. The lowest is kept.

Hop 1 takes the ion from the site of atom 38 in cell [0 −1 0] to that of atom 37. At the highest image its neighbours are F at 2.13, F at 2.18, F at 2.25, F at 2.26, F at 2.30, F at 2.32 Å. The tries that converged had saddles at 2.114, 2.113 and 2.118 eV.

| Path (Å) | x | y | z | Energy (eV) |
| --- | --- | --- | --- | --- |
| 0.00 | 0.224 | -0.211 | 0.782 | 0.414 |
| 1.25 | 0.209 | -0.197 | 0.777 | 0.628 |
| 2.49 | 0.197 | -0.114 | 0.753 | 1.456 |
| 3.72 | 0.213 | -0.025 | 0.710 | 1.902 |
| 4.96 | 0.254 | 0.072 | 0.686 | 2.113 |
| 5.98 | 0.262 | 0.113 | 0.672 | 1.990 |
| 7.01 | 0.260 | 0.201 | 0.637 | 1.694 |
| 8.05 | 0.263 | 0.250 | 0.613 | 1.029 |
| 9.08 | 0.264 | 0.264 | 0.610 | 0.903 |

Hop 2 takes the ion from the site of atom 38 in cell [0 0 −1] to that of atom 36. At the highest image its neighbours are F at 2.12, F at 2.16, F at 2.19, F at 2.20, F at 2.30, F at 2.63 Å.

| Path (Å) | x | y | z | Energy (eV) |
| --- | --- | --- | --- | --- |
| 0.00 | 0.225 | 0.766 | -0.208 | 0.815 |
| 1.86 | 0.197 | 0.723 | -0.190 | 1.027 |
| 3.74 | 0.117 | 0.669 | -0.135 | 1.017 |
| 5.62 | 0.164 | 0.520 | -0.082 | 1.726 |
| 7.38 | 0.216 | 0.437 | -0.037 | 1.015 |
| 9.13 | 0.156 | 0.413 | -0.022 | 0.817 |
| 10.87 | 0.083 | 0.369 | -0.008 | 0.750 |
| 12.62 | 0.047 | 0.363 | -0.014 | 0.434 |
| 14.36 | 0.019 | 0.346 | 0.005 | 0.902 |

Hop 3 takes the ion from the site of atom 36 in cell [−1 0 0] to that of atom 36. At the highest image its neighbours are F at 2.12, F at 2.15, F at 2.25, F at 2.25, F at 2.28, F at 2.41 Å.

| Path (Å) | x | y | z | Energy (eV) |
| --- | --- | --- | --- | --- |
| 0.00 | -0.976 | 0.354 | 0.010 | 0.818 |
| 1.45 | -0.930 | 0.363 | 0.016 | 1.016 |
| 2.92 | -0.757 | 0.389 | -0.008 | 1.398 |
| 4.38 | -0.635 | 0.427 | -0.021 | 1.432 |
| 5.86 | -0.500 | 0.462 | -0.029 | 1.454 |
| 7.37 | -0.406 | 0.456 | -0.012 | 1.595 |
| 8.88 | -0.274 | 0.433 | -0.005 | 1.865 |
| 10.66 | -0.065 | 0.363 | 0.022 | 1.174 |
| 12.44 | -0.002 | 0.353 | 0.020 | 0.812 |

Hop 4 takes the ion from the site of atom 37 in cell [−1 0 0] to that of atom 37. At the highest image its neighbours are F at 2.15, F at 2.24, F at 2.31, F at 2.32, F at 2.32, F at 2.38 Å. The tries that converged had saddles at 1.746, 1.743 and 1.805 eV.

| Path (Å) | x | y | z | Energy (eV) |
| --- | --- | --- | --- | --- |
| 0.00 | -0.736 | 0.265 | 0.603 | 0.414 |
| 2.16 | -0.718 | 0.256 | 0.601 | 0.594 |
| 4.31 | -0.669 | 0.264 | 0.585 | 0.847 |
| 6.44 | -0.424 | 0.357 | 0.552 | 1.476 |
| 8.58 | -0.302 | 0.369 | 0.569 | 1.743 |
| 10.40 | -0.163 | 0.316 | 0.575 | 1.640 |
| 12.21 | -0.069 | 0.287 | 0.579 | 1.419 |
| 14.00 | 0.161 | 0.275 | 0.596 | 0.728 |
| 15.80 | 0.203 | 0.273 | 0.610 | 0.409 |

Hop 6 takes the ion from the site of atom 38 in cell [0 0 0] to that of atom 37. At the highest image its neighbours are F at 2.16, F at 2.18, F at 2.21, F at 2.22, F at 2.25, F at 2.26 Å. The tries that converged had saddles at 1.433, 1.428 and 1.427 eV.

| Path (Å) | x | y | z | Energy (eV) |
| --- | --- | --- | --- | --- |
| 0.00 | 0.211 | 0.778 | 0.780 | 0.410 |
| 1.93 | 0.172 | 0.741 | 0.770 | 0.512 |
| 3.85 | 0.192 | 0.582 | 0.745 | 0.747 |
| 5.76 | 0.222 | 0.541 | 0.724 | 0.486 |
| 7.66 | 0.295 | 0.488 | 0.662 | 1.427 |
| 9.59 | 0.317 | 0.449 | 0.628 | 1.184 |
| 11.50 | 0.322 | 0.326 | 0.611 | 0.973 |
| 13.40 | 0.283 | 0.282 | 0.612 | 0.618 |
| 15.31 | 0.251 | 0.271 | 0.609 | 0.903 |

Hop 8 takes the ion from the site of atom 38 in cell [0 −1 −1] to that of atom 36. At the highest image its neighbours are F at 2.15, F at 2.15, F at 2.17, F at 2.20, F at 2.27, F at 2.30 Å.

| Path (Å) | x | y | z | Energy (eV) |
| --- | --- | --- | --- | --- |
| 0.00 | 0.218 | -0.224 | -0.216 | 0.815 |
| 1.91 | 0.199 | -0.222 | -0.197 | 0.796 |
| 3.82 | 0.109 | -0.116 | -0.131 | 2.023 |
| 5.72 | 0.106 | -0.086 | -0.109 | 2.455 |
| 7.60 | 0.079 | -0.015 | -0.082 | 3.106 |
| 9.45 | 0.074 | 0.029 | -0.051 | 3.127 |
| 11.73 | -0.021 | 0.066 | 0.003 | 2.625 |
| 13.98 | 0.020 | 0.326 | 0.009 | 1.368 |
| 16.23 | 0.029 | 0.335 | 0.014 | 0.902 |

Hop 10 takes the ion from the site of atom 38 in cell [1 −1 0] to that of atom 37. At the highest image its neighbours are F at 2.10, F at 2.10, F at 2.14, F at 2.19, F at 2.23, F at 2.30 Å.

| Path (Å) | x | y | z | Energy (eV) |
| --- | --- | --- | --- | --- |
| 0.00 | 1.222 | -0.227 | 0.784 | 0.409 |
| 2.18 | 1.191 | -0.204 | 0.777 | 0.958 |
| 4.37 | 1.008 | -0.153 | 0.775 | 2.951 |
| 6.56 | 0.804 | 0.024 | 0.710 | 4.724 |
| 8.35 | 0.722 | 0.125 | 0.658 | 4.145 |
| 10.16 | 0.642 | 0.163 | 0.629 | 3.826 |
| 12.00 | 0.440 | 0.236 | 0.621 | 3.186 |
| 13.84 | 0.281 | 0.257 | 0.609 | 1.400 |
| 15.70 | 0.257 | 0.271 | 0.605 | 0.904 |

Hop 11 takes the ion from the site of atom 38 in cell [−1 0 0] to that of atom 37. At the highest image its neighbours are F at 2.08, F at 2.14, F at 2.15, F at 2.20, F at 2.30, F at 2.30 Å.

| Path (Å) | x | y | z | Energy (eV) |
| --- | --- | --- | --- | --- |
| 0.00 | -0.763 | 0.779 | 0.783 | 0.411 |
| 2.31 | -0.719 | 0.765 | 0.781 | 0.000 |
| 4.61 | -0.630 | 0.694 | 0.769 | 1.303 |
| 6.91 | -0.376 | 0.587 | 0.714 | 3.415 |
| 8.97 | -0.206 | 0.523 | 0.665 | 2.841 |
| 11.04 | -0.070 | 0.470 | 0.658 | 2.343 |
| 13.12 | 0.082 | 0.414 | 0.630 | 1.752 |
| 15.21 | 0.202 | 0.297 | 0.608 | 0.820 |
| 17.31 | 0.242 | 0.268 | 0.604 | 0.904 |

A hop's forward barrier is its saddle less its start, and its backward one the saddle less its end. The last column is the furthest that any other atom ends from where it began, which is large when the hop rearranges its surroundings.

| Hop | Length (Å) | Start (eV) | Saddle (eV) | End (eV) | Forward (eV) | Back (eV) | Steps | Others move (Å) |
| --- | --- | --- | --- | --- | --- | --- | --- | --- |
| 1 | 3.97 | 0.414 | 2.113 | 0.903 | 1.700 | 1.210 | 172 | 0.86 |
| 2 | 4.23 | 0.815 | 1.726 | 0.902 | 0.910 | 0.824 | 381 | 0.76 |
| 3 | 5.12 | 0.818 | 1.865 | 0.812 | 1.048 | 1.053 | 159 | 0.68 |
| 4 | 5.12 | 0.414 | 1.743 | 0.409 | 1.329 | 1.334 | 267 | 0.91 |
| 5 | 5.12 | did not converge |  |  |  |  |  |  |
| 6 | 5.14 | 0.410 | 1.427 | 0.903 | 1.017 | 0.524 | 223 | 0.63 |
| 7 | 5.69 | did not converge |  |  |  |  |  |  |
| 8 | 5.84 | 0.815 | 3.127 | 0.902 | 2.312 | 2.225 | 307 | 0.67 |
| 9 | 6.10 | did not converge |  |  |  |  |  |  |
| 10 | 6.16 | 0.409 | 4.724 | 0.904 | 4.315 | 3.820 | 167 | 0.80 |
| 11 | 6.47 | 0.411 | 3.415 | 0.904 | 3.004 | 2.512 | 308 | 0.81 |

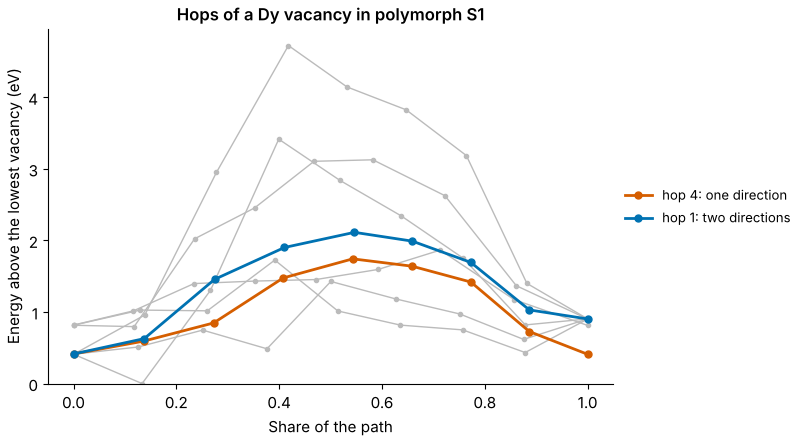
The energy along 8 hops of a Dy vacancy in polymorph S1, with a point for each image of the band. The coloured ones are those that first open a way across the crystal.

The ends also give a vacancy's energy on each kind of site. Where the lowest and highest differ, the vacancy can relax in more than one way.

| Atoms | Lowest end (eV) | Highest end (eV) |
| --- | --- | --- |
| 37 | 0.409 | 0.414 |
| 36 | 0.812 | 0.818 |
| 38 | 0.902 | 0.904 |

An easy hop may only rattle a vacancy between two sites. So the hops and their copies under the symmetry were added in order of their saddles, until they joined a site to its own image in another cell. That saddle, measured from the lowest vacancy, is the barrier to crossing the crystal.

| Crosses | Barrier (eV) | Set by hop |
| --- | --- | --- |
| along [1 0 0] | 1.743 | 4 |
| within the (0 0 1) planes | 2.113 | 1 |

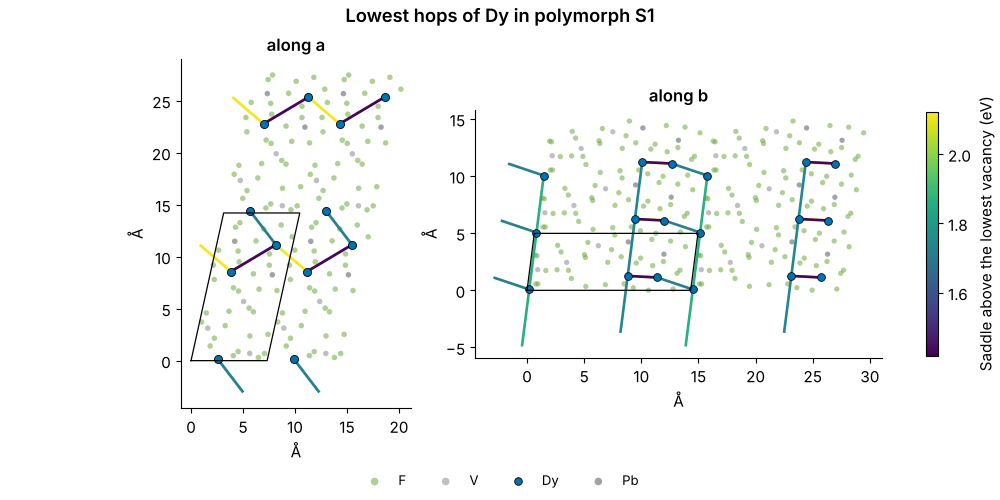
The Dy sites of polymorph S1 (outlined) and the hops between them whose saddles lie at most 2.11 eV above the lowest vacancy, drawn as straight lines and coloured by that height. They cross the crystal within the (0 0 1) planes. The black outline is the smallest cell (a, b, c = 5.12, 7.46, 14.75 Å; α, β, γ = 76°, 80°, 79°), whose axes needn't be the conventional cell's. Hops that overlap in projection may lie at different depths.

A Dy vacancy crosses the crystal along [1 0 0] over 1.74 eV and within the (0 0 1) planes over 2.11 eV. No chain of the hops tried crosses it in the third direction. Of the 11 bands, 3 did not converge and are left out, so an easier way may exist.

With no vacancies put in, no diffusion of Dy through the framework was resolved in 40 ps at up to 875 K.

### Diffusion of F with vacancies

A perfect crystal this small has no vacancies, so 4 of its 192 F ions were taken out, the first at random and the rest far from it, and the cell was given a charge of +4. That stands for a doped sample whose dopants don't trap the vacancies. Each run had the lattice of the perfect crystal at its temperature, settled for 10 ps and was followed for 120 ps. D is a sixth of the slope of the mean squared displacement, between a tenth and four tenths of the run, with an error from resampling the ions. A hop is a move of over 1.8 Å in 2 ps. A run counts if under a tenth of the other atoms ended over 2 Å from where they began, and either D is over three times its error with ten ions beyond 2 Å, or over twice its error with five beyond 6 Å.

| Time (ps) | 630 K (Å²) | 690 K (Å²) | 750 K (Å²) | 810 K (Å²) | 880 K (Å²) |
| --- | --- | --- | --- | --- | --- |
| 0.1 | 0.229 | 0.252 | 0.283 | 0.305 | 0.345 |
| 0.2 | 0.381 | 0.435 | 0.498 | 0.543 | 0.659 |
| 0.3 | 0.460 | 0.547 | 0.638 | 0.706 | 0.918 |
| 0.6 | 0.491 | 0.664 | 0.808 | 0.933 | 1.433 |
| 1.1 | 0.505 | 0.723 | 0.901 | 1.074 | 1.923 |
| 2.0 | 0.568 | 0.864 | 1.074 | 1.333 | 2.595 |
| 3.6 | 0.656 | 1.035 | 1.324 | 1.700 | 3.525 |
| 6.6 | 0.791 | 1.314 | 1.712 | 2.254 | 4.905 |
| 12.0 | 0.990 | 1.675 | 2.179 | 2.952 | 6.852 |
| 18.0 | 1.132 | 1.978 | 2.616 | 3.491 | 8.571 |
| 24.0 | 1.273 | 2.258 | 2.911 | 3.943 | 9.895 |
| 30.0 | 1.387 | 2.539 | 3.185 | 4.249 | 11.327 |
| 36.0 | 1.521 | 2.771 | 3.470 | 4.504 | 12.701 |
| 42.0 | 1.623 | 2.980 | 3.587 | 4.978 | 13.858 |
| 48.0 | 1.757 | 3.115 | 3.860 | 5.419 | 15.514 |

The Nernst–Einstein conductivity is σ = n q² D / kT, which takes the ions to move independently. The second conductivity uses the displacement of all the ions together over 5 ps, which includes their correlations but is noisier, and counts hops that are later undone. Where under two ions went beyond 6 Å, the motion may be only local, and both are upper limits.

| T (K) | Hops | Ions beyond 2 Å | Beyond 6 Å | Other atoms moved (%) | D (cm²/s) | Principal values of D (cm²/s) | σ, independent (S/cm) | σ, together (S/cm) |
| --- | --- | --- | --- | --- | --- | --- | --- | --- |
| 630 | 144 | 42 | 0 | 2 | at most 3.50e-7 ± 4.46e-8 | 4.05e-7, 3.60e-7, 2.86e-7 | 5.50e-2 | 2.67e-1 ± 4.99e-2 |
| 690 | 285 | 66 | 0 | 0 | at most 6.78e-7 ± 5.81e-8 | 7.87e-7, 6.89e-7, 5.58e-7 | 9.58e-2 | 5.85e-1 ± 1.71e-1 |
| 750 | 418 | 99 | 3 | 6 | 7.48e-7 ± 6.07e-8 | 8.73e-7, 7.36e-7, 6.35e-7 | 9.57e-2 | 5.35e-1 ± 1.23e-1 |
| 810 | 674 | 122 | 2 | 12 | not given |  |  |  |
| 880 | 1795 | 169 | 67 | 69 | not given |  |  |  |

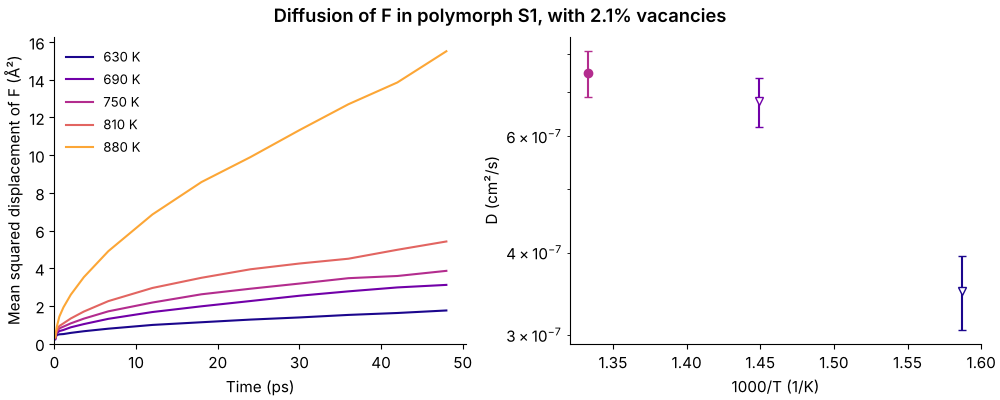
The mean squared displacement of F in polymorph S1 with 2.1% of its sites empty, and its diffusion coefficient against inverse temperature in the runs with a resolved D and an intact framework. Open triangles are upper limits, from runs in which under two ions went 6 Å, and no line is fitted to them.

At 750 K the slope is 0.04491 Å²/ps, so D = 0.04491/6 Å²/ps = 7.48 × 10⁻⁷ cm²/s. There n = 188/3645 Å³ = 5.16 × 10²² cm⁻³, q = e and kT = 0.0646 eV. So σ = 5.16 × 10²² × 1.602 × 10⁻¹⁹ × 7.48 × 10⁻⁷ / 0.0646 = 9.57 × 10⁻² S/cm.

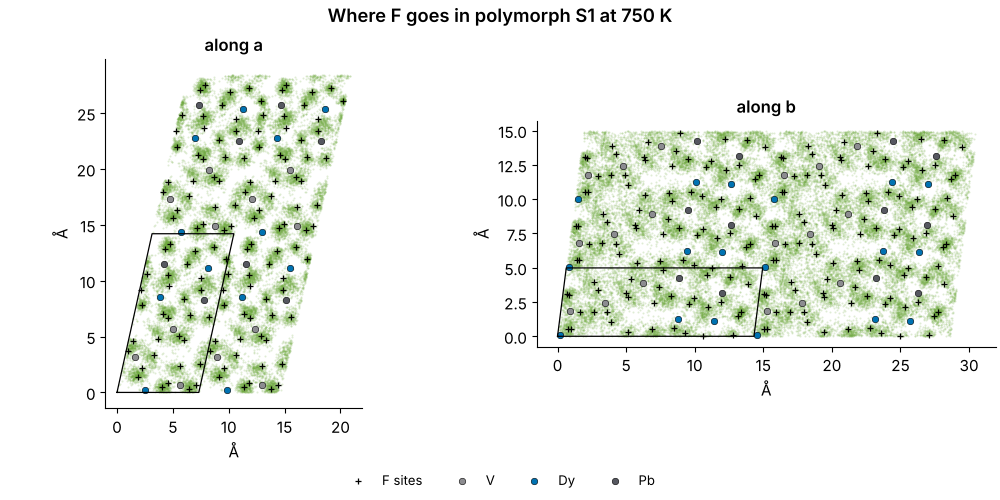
The positions that F took in polymorph S1 at 750 K (small dots), from 40 frames folded into one cell and repeated. Crosses are its sites at rest, and circles the other atoms.

With 4 vacancies on 192 F sites (2.1%), F has a D of 7.5 × 10⁻⁷ cm²/s at 750 K, which by Nernst and Einstein is a conductivity of 9.6 × 10⁻² S/cm. Under three of the runs that count showed ions travelling beyond 6 Å, which is too few for an activation energy. The number of vacancies was chosen and not calculated. The perfect crystal's D at 725 K is 9.19 × 10⁻⁷/7.48 × 10⁻⁷ = 123% of that with vacancies at 750 K. The perfect crystal's is only an upper limit, as under two of its atoms went 6 Å.

In the runs with vacancies the potential warned, for 5% of the configurations, that its answers are less reliable.

Further known sources of error: forms, sites, paths or phases that the search missed.

## Field gradients at the nuclei of Dy3V3Pb2F32, polymorph S1

A nucleus with a spin above 1/2 isn't spherical, so its energy depends on its direction in the gradient of the electric field at its site. That gradient is a traceless tensor, zero at a cubic site, and comes mostly from the atom's own p and d electrons close to the nucleus. It is therefore a sensitive mark of how a site is bonded. Its principal values are ordered so that |Vxx| ≤ |Vyy| ≤ |Vzz|, and it is described by Vzz and the asymmetry η = |Vxx − Vyy|/|Vzz|. The sign of Vzz means little where η is near 1.

VASP finds the tensor from the all-electron density that the PAW method rebuilds inside each atom. The structures are held as they were relaxed in r²SCAN+rVV10, and the dispersion term, which hardly touches the density, is left out here. Each run is made in r²SCAN and again in LAK, a meta-GGA of another design, and the difference is the error bar. Each functional has its own zero of total energy, so the two energies can't be compared. The bar shows how far a value hangs on the functional, and leaves out the error of the structure, vibrations and spin–orbit coupling. Like atoms' values are averaged. A gradient under 0.005×10²¹ V/m² is within the numerical noise, and gets no η or coupling.

The coupling C_Q = eQVzz/h sets the levels of H = h C_Q [3Iz² − I(I + 1) + η(Ix² − Iy²)]/(4I(2I − 1)), whose transitions in no magnetic field are the lines of quadrupole resonance. Nuclear constants, which are inputs: ⁵¹V, spin 7/2, Q = -52 mb. The usual NMR nuclei of F, Pb have no quadrupole moment, so their gradients split no NMR line.

Ordering of polymorph S1: S1, P1, 40 atoms, standing for orderings with 100% of the polymorph's weight at 300 K. The 4f shell of Dy is frozen in the core, without spin.

They made up the lowest mixture of competing phases at 0 K in the learned potential of the structure search. DFT may favour another mixture, so a sample that split could hold other phases, with other spectra.

Values at Dy are in VASP's tables but aren't used, since they hang on shells that this calculation treats poorly.

### Dy3V3Pb2F32, polymorph S1

Within 0.02 Å its space group is P1, and its cell of 40 atoms has these vectors in Å, which fix x, y and z: a₁ = (5.0870, 0.0007, 0.0001); a₂ = (1.4103, 7.3059, 0.0010); a₃ = (2.4278, 3.1271, 14.1328). Each atom's number in VASP's tables for this cell (a supercell has its own), its site and its fractional coordinates are:

```
  1 F1    0.96609 0.34424 0.49290
  2 F2    0.02228 0.57039 0.89426
  3 F3    0.62369 0.05780 0.32760
  4 F4    0.75876 0.24127 0.93834
  5 F5    0.29165 0.19419 0.90401
  6 F6    0.70428 0.68477 0.48299
  7 F7    0.35544 0.21013 0.09971
  8 F8    0.11428 0.94776 0.04888
  9 F9    0.50701 0.50818 0.81121
 10 F10   0.89000 0.71451 0.72449
 11 F11   0.20898 0.02395 0.26061
 12 F12   0.60720 0.54012 0.03645
 13 F13   0.35707 0.79058 0.91921
 14 F14   0.01401 0.30415 0.74297
 15 F15   0.11105 0.59296 0.06308
 16 F16   0.84634 0.35429 0.33083
 17 F17   0.57382 0.34661 0.66417
 18 F18   0.62546 0.87535 0.02296
 19 F19   0.46690 0.75281 0.64529
 20 F20   0.35826 0.70456 0.16921
 21 F21   0.10331 0.93166 0.47187
 22 F22   0.87063 0.96437 0.84200
 23 F23   0.48592 0.42070 0.46682
 24 F24   0.68372 0.93565 0.17933
 25 F25   0.57896 0.07316 0.54421
 26 F26   0.58048 0.67753 0.32612
 27 F27   0.03274 0.02028 0.64855
 28 F28   0.79438 0.24444 0.15492
 29 F29   0.35383 0.34690 0.24062
 30 F30   0.11643 0.56863 0.58447
 31 F31   0.07189 0.61079 0.35684
 32 F32   0.43715 0.03860 0.74548
 33 V1    0.78150 0.51755 0.39885
 34 V2    0.36368 0.74998 0.04979
 35 V3    0.49407 0.12465 0.22203
 36 Dy1   0.01866 0.33858 0.01341
 37 Dy2   0.25040 0.26618 0.60307
 38 Dy3   0.22352 0.77604 0.78504
 39 Pb1   0.63705 0.22558 0.80762
 40 Pb2   0.84862 0.82301 0.58021
```

| Site | Atoms in the cell | Neighbours (within 1.2 times either atom's nearest, as they are or scaled by covalent radii, with no atom but hydrogen between; a cation among anions lists only those) |
| --- | --- | --- |
| F1 | 1 | 1 V at 1.89 Å; 1 Dy at 2.25 Å |
| F2 | 1 | 2 Dy at 2.14–2.20 Å |
| F3 | 1 | 1 V at 1.71 Å |
| F4 | 1 | 1 Pb at 2.15 Å; 1 Dy at 2.17 Å |
| F5 | 1 | 1 Pb at 2.08 Å; 1 Dy at 2.28 Å |
| F6 | 1 | 1 V at 1.90 Å; 1 Pb at 2.23 Å |
| F7 | 1 | 1 V at 1.96 Å; 1 Dy at 2.23 Å |
| F8 | 1 | 1 V at 1.75 Å |
| F9 | 1 | 1 Pb at 2.09 Å; 1 Dy at 2.22 Å |
| F10 | 1 | 1 Pb at 2.11 Å; 1 Dy at 2.21 Å; 1 F at 2.47 Å |
| F11 | 1 | 1 V at 1.71 Å |
| F12 | 1 | 1 V at 1.83 Å; 1 Dy at 2.36 Å |
| F13 | 1 | 1 V at 1.87 Å; 1 Dy at 2.22 Å |
| F14 | 1 | 1 Pb at 2.12 Å; 1 Dy at 2.25 Å; 1 F at 2.63 Å |
| F15 | 1 | 1 V at 1.85 Å; 1 Dy at 2.33 Å |
| F16 | 1 | 1 V at 1.70 Å |
| F17 | 1 | 1 Pb at 2.13 Å; 1 Dy at 2.23 Å; 1 F at 2.48 Å |
| F18 | 1 | 1 V at 1.71 Å |
| F19 | 1 | 1 Pb at 2.12 Å; 1 Dy at 2.24 Å |
| F20 | 1 | 1 V at 1.70 Å |
| F21 | 1 | 1 Pb at 1.99 Å |
| F22 | 1 | 1 Pb at 2.07 Å; 1 Dy at 2.24 Å; 1 F at 2.71 Å |
| F23 | 1 | 1 V at 1.83 Å; 1 Dy at 2.32 Å |
| F24 | 1 | 1 V at 1.74 Å |
| F25 | 1 | 1 Pb at 2.10 Å; 1 Dy at 2.19 Å |
| F26 | 1 | 1 V at 1.70 Å |
| F27 | 1 | 2 Dy at 2.23–2.55 Å; 1 Pb at 2.36 Å; 2 F at 2.47–2.73 Å |
| F28 | 1 | 1 V at 1.92 Å; 1 Dy at 2.22 Å |
| F29 | 1 | 1 V at 1.74 Å |
| F30 | 1 | 1 Pb at 2.11 Å; 1 Dy at 2.19 Å |
| F31 | 1 | 1 V at 1.71 Å |
| F32 | 1 | 1 Pb at 2.29 Å; 2 Dy at 2.32–2.55 Å; 4 F at 2.48–2.73 Å |
| V1 | 1 | 6 F at 1.70–1.90 Å |
| V2 | 1 | 6 F at 1.70–1.87 Å |
| V3 | 1 | 6 F at 1.71–1.96 Å |
| Dy1 | 1 | 7 F at 2.14–2.36 Å |
| Dy2 | 1 | 8 F at 2.19–2.55 Å |
| Dy3 | 1 | 8 F at 2.20–2.55 Å |
| Pb1 | 1 | 7 F at 2.07–2.29 Å |
| Pb2 | 1 | 7 F at 1.99–2.36 Å |

The main run is in r²SCAN, on a 5×3×2 mesh of k-points. Its settings, its last cycles and its gradients are:

```
ENCUT = 600
LASPH = True
EDIFF = 8e-06
ISMEAR = 0
SIGMA = 0.03
METAGGA = R2SCAN
LEFG = True

       N       E                     dE             d eps       ncg     rms          rms(c)
DAV:   9    -0.482279179711E+03    0.25066E-04   -0.52737E-04 11072   0.159E-01    0.324E-02
DAV:  10    -0.482279169401E+03    0.10310E-04   -0.37805E-05  7120   0.981E-02    0.221E-02
DAV:  11    -0.482279161483E+03    0.79186E-05   -0.15501E-05  5152   0.528E-02
   1 F= -.48227916E+03 E0= -.48227916E+03  d E =-.458495-133

Electric field gradients (V/A^2)
---------------------------------------------------------------------
 ion       V_xx      V_yy      V_zz      V_xy      V_xz      V_yz
---------------------------------------------------------------------
   1      -6.539   -13.376    19.916   -42.277    59.410   -41.086
   2     -20.494     0.456    20.037    13.600   -14.343   -42.084
   3      -2.765   -45.473    48.238     2.785    36.629   -16.886
   4     -20.003   -52.743    72.746    31.200    73.794    46.176
   5      28.659   -62.612    33.953   -20.279  -119.205    29.454
   6     -49.118    47.065     2.053    34.576    41.125    91.095
   7      -1.953   -49.897    51.850   -15.131    66.137   -22.188
   8      -8.637    59.724   -51.087   -43.945    -2.376     3.490
   9     -61.327   143.240   -81.913   -33.149    12.663     7.428
  10     -29.074   -77.056   106.130    -4.276    47.027   -26.177
  11      37.750   -23.057   -14.693    33.236   -37.265   -16.611
  12      -2.065    47.866   -45.801   -74.456    -0.035    13.681
  13     -42.065   -48.129    90.194     1.913    26.829    10.844
  14      81.011   -71.199    -9.812    34.448   -84.196     5.099
  15      31.224    16.094   -47.318    64.698   -15.693    -1.046
  16     -33.605    27.361     6.244     3.671     1.600    46.019
  17     -29.157   -74.863   104.019    -1.680    45.152   -32.726
  18      32.532     2.788   -35.320    44.407    -9.876   -11.394
  19      92.392   -76.027   -16.365    22.123   -91.131     6.216
  20     -26.703   -27.190    53.893    -2.459    13.429     6.921
  21       9.577   -95.839    86.262    51.477  -155.222   -59.262
  22     -19.894    86.288   -66.394  -102.360    11.726   -40.069
  23      40.548   -39.921    -0.628    40.835   -56.752   -20.701
  24     -26.994    59.214   -32.219   -28.116     8.972    18.291
  25     -10.654    62.550   -51.897   -96.549    23.014   -17.999
  26      -7.113    -5.558    12.671   -26.825    33.115   -33.521
  27      -1.256    16.573   -15.317    45.274    31.340     7.500
  28      42.799   -59.290    16.491    45.949   -51.970   -22.717
  29     -19.110    42.485   -23.375   -30.598    -6.536    33.165
  30     -21.918   102.164   -80.246   -78.693     3.862   -10.450
  31      32.155   -25.683    -6.472    21.870   -40.337   -17.298
  32       0.713    16.344   -17.057    66.006    42.279    18.144
  33     -19.075     3.947    15.128    -5.336     6.740     7.879
  34       1.620     3.873    -5.493    -6.310     8.293     3.682
  35      19.926   -52.670    32.744    21.868    10.513   -21.429
  36      50.941    89.455  -140.396    12.784   -67.857    35.104
  37      16.711   -65.702    48.991    -5.795    22.761    -0.685
  38      15.403    29.664   -45.067    -4.329    33.264     4.347
  39      35.203   -16.924   -18.278    82.046    62.996    42.397
  40      10.950    93.441  -104.391    84.238   213.342   163.849
```

For an error bar it is repeated in LAK, on a 5×3×2 mesh of k-points. Its settings, its last cycles and its gradients are:

```
ENCUT = 600
LASPH = True
EDIFF = 8e-06
ISMEAR = 0
SIGMA = 0.03
METAGGA = LAK
LEFG = True

       N       E                     dE             d eps       ncg     rms          rms(c)
DAV:  11     0.822834298029E+02    0.30539E-04   -0.45485E-05  7416   0.107E-01    0.180E-02
DAV:  12     0.822834258116E+02   -0.39913E-05   -0.83208E-05  8280   0.531E-02    0.636E-03
DAV:  13     0.822834261391E+02    0.32748E-06   -0.65154E-06  4272   0.376E-02
   1 F= 0.82283426E+02 E0= 0.82283426E+02  d E =-.114592-120

Electric field gradients (V/A^2)
---------------------------------------------------------------------
 ion       V_xx      V_yy      V_zz      V_xy      V_xz      V_yz
---------------------------------------------------------------------
   1      -7.287   -11.712    19.000   -41.161    55.199   -39.031
   2     -18.336     0.760    17.577    12.049   -12.572   -38.037
   3      -3.137   -45.169    48.306     2.689    36.725   -16.764
   4     -20.228   -48.829    69.057    28.493    68.309    42.790
   5      26.130   -58.644    32.514   -19.281  -111.655    27.551
   6     -47.405    45.968     1.437    32.279    38.243    85.852
   7      -3.174   -46.901    50.075   -13.684    61.967   -21.080
   8      -8.348    58.705   -50.357   -43.406    -2.025     3.562
   9     -57.113   134.062   -76.949   -29.716    12.886     7.935
  10     -27.769   -71.633    99.402    -5.727    43.612   -24.538
  11      37.961   -22.859   -15.103    33.241   -36.826   -16.221
  12      -2.814    46.061   -43.247   -70.584     0.602    13.686
  13     -40.176   -45.473    85.649     0.975    24.206     9.867
  14      76.431   -66.811    -9.620    32.858   -78.507     4.569
  15      30.100    15.057   -45.157    61.424   -15.946    -1.824
  16     -33.925    27.859     6.067     3.606     1.622    46.125
  17     -27.858   -70.278    98.137    -2.836    41.195   -30.646
  18      32.987     2.307   -35.293    44.316   -10.551   -11.746
  19      87.181   -70.779   -16.401    20.755   -85.217     5.632
  20     -27.072   -27.597    54.669    -2.657    13.383     6.789
  21       9.408   -91.080    81.672    49.104  -147.126   -56.443
  22     -18.073    80.530   -62.457   -96.012    11.419   -38.562
  23      39.279   -37.987    -1.293    39.387   -53.428   -18.876
  24     -26.505    58.277   -31.772   -28.252     8.450    18.329
  25      -9.780    57.789   -48.010   -89.963    22.986   -16.292
  26      -6.986    -5.271    12.256   -27.175    33.243   -33.519
  27      -0.831    14.887   -14.055    41.150    29.168     8.003
  28      40.970   -55.975    15.005    44.333   -48.608   -21.011
  29     -19.270    42.235   -22.966   -29.778    -6.334    32.262
  30     -19.438    94.690   -75.252   -73.152     3.318   -10.050
  31      32.449   -25.593    -6.857    22.065   -39.806   -17.088
  32       0.895    14.745   -15.640    60.921    39.278    17.834
  33     -18.972     4.070    14.902    -5.401     7.033     7.848
  34       1.426     3.539    -4.965    -6.066     8.237     3.508
  35      19.798   -52.246    32.448    21.718    10.471   -21.230
  36      51.511    95.100  -146.611    15.690   -70.546    31.338
  37      18.270   -66.415    48.145    -5.977    24.099    -0.282
  38      16.373    29.597   -45.970    -4.590    34.613     5.458
  39      32.971   -17.370   -15.600    78.605    60.803    41.760
  40      10.275    91.450  -101.725    79.752   206.986   158.518
```

At V3, atom 35 of the table, the tensor's principal values are 24.69, 39.74 and -64.43 V/Å². As 1 V/Å² is 10²⁰ V/m², Vzz = -6.443×10²¹ V/m², and η = |2.469 − (3.974)|/6.443 = 0.23. Its coupling is C_Q = eQVzz/h = 0.02418 × (-52) × (-6.443) = 8.101 MHz.

| Site | Atoms | Vzz (10²¹ V/m²) | η |
| --- | --- | --- | --- |
| F1 | 1 | +9.830 ± 0.543 | 0.17 ± 0.02 |
| F2 | 1 | +5.837 ± 0.599 | 0.14 ± 0.01 |
| F3 | 1 | +6.902 ± 0.004 | 0.47 ± 0.01 |
| F4 | 1 | +13.037 ± 0.894 | 0.10 ± 0.01 |
| F5 | 1 | +15.622 ± 0.982 | 0.15 ± <0.01 |
| F6 | 1 | +13.357 ± 0.734 | 0.16 ± <0.01 |
| F7 | 1 | +10.112 ± 0.579 | 0.08 ± <0.01 |
| F8 | 1 | +8.135 ± 0.120 | 0.26 ± <0.01 |
| F9 | 1 | +14.860 ± 0.987 | 0.21 ± 0.02 |
| F10 | 1 | +12.430 ± 0.802 | 0.30 ± 0.01 |
| F11 | 1 | +7.167 ± 0.033 | 0.05 ± <0.01 |
| F12 | 1 | +10.227 ± 0.512 | 0.18 ± 0.02 |
| F13 | 1 | +9.627 ± 0.541 | 0.02 ± 0.01 |
| F14 | 1 | +13.483 ± 0.838 | 0.34 ± <0.01 |
| F15 | 1 | +8.993 ± 0.414 | 0.23 ± <0.01 |
| F16 | 1 | +6.417 ± 0.034 | 0.06 ± <0.01 |
| F17 | 1 | +12.300 ± 0.767 | 0.33 ± 0.01 |
| F18 | 1 | +6.661 ± 0.026 | 0.16 ± <0.01 |
| F19 | 1 | +14.532 ± 0.907 | 0.23 ± 0.01 |
| F20 | 1 | +5.657 ± 0.070 | 0.13 ± <0.01 |
| F21 | 1 | +22.686 ± 1.159 | 0.04 ± <0.01 |
| F22 | 1 | +15.584 ± 0.944 | 0.15 ± <0.01 |
| F23 | 1 | +9.553 ± 0.488 | 0.20 ± 0.01 |
| F24 | 1 | +6.981 ± 0.068 | 0.39 ± 0.01 |
| F25 | 1 | +13.341 ± 0.922 | 0.20 ± 0.02 |
| F26 | 1 | +6.387 ± 0.020 | 0.04 ± <0.01 |
| F27 | 1 | +6.269 ± 0.484 | 0.63 ± 0.03 |
| F28 | 1 | +9.924 ± 0.549 | 0.55 ± 0.01 |
| F29 | 1 | +6.728 ± 0.123 | 0.19 ± 0.01 |
| F30 | 1 | +14.089 ± 0.995 | 0.15 ± 0.01 |
| F31 | 1 | +6.596 ± 0.032 | 0.09 ± <0.01 |
| F32 | 1 | +9.138 ± 0.642 | 0.48 ± 0.02 |
| V1 | 1 | -2.216 ± 0.007 | 0.76 ± 0.02 |
| V2 | 1 | -1.350 ± 0.042 | 0.45 ± 0.01 |
| V3 | 1 | -6.443 ± 0.051 | 0.23 ± <0.01 |
| Pb1 | 1 | +13.323 ± 0.507 | 0.16 ± 0.01 |
| Pb2 | 1 | +30.939 ± 1.084 | 0.86 ± 0.01 |

| Site | Nucleus | C_Q (MHz) | Lines with no applied or hyperfine field (MHz) |
| --- | --- | --- | --- |
| V1 | ⁵¹V | +2.79 ± 0.01 | 0.44, 0.36, 0.56 |
| V2 | ⁵¹V | +1.70 ± 0.05 | 0.19, 0.23, 0.36 |
| V3 | ⁵¹V | +8.10 ± 0.06 | 0.68, 1.13, 1.73 |

### DyPbF7, a competing phase

Within 0.02 Å its space group is P21/c, and its cell of 36 atoms has these vectors in Å, which fix x, y and z: a₁ = (0.0000, -5.5339, 0.0000); a₂ = (-8.8487, 0.0000, 0.0011); a₃ = (-3.2738, 0.0000, -10.8727). Each atom's number in VASP's tables for this cell (a supercell has its own), its site and its fractional coordinates are:

```
  1 F1    0.05562 0.38323 0.90900
  2 F1    0.55562 0.11677 0.59100
  3 F1    0.94438 0.61677 0.09100
  4 F1    0.44438 0.88323 0.40900
  5 F2    0.08983 0.20600 0.54515
  6 F2    0.58983 0.29400 0.95485
  7 F2    0.91017 0.79400 0.45485
  8 F2    0.41017 0.70600 0.04515
  9 F3    0.69133 0.59999 0.87309
 10 F3    0.19133 0.90001 0.62691
 11 F3    0.30867 0.40001 0.12691
 12 F3    0.80867 0.09999 0.37309
 13 F4    0.75420 0.93773 0.05680
 14 F4    0.25420 0.56227 0.44319
 15 F4    0.24580 0.06227 0.94319
 16 F4    0.74580 0.43773 0.55680
 17 F5    0.53628 0.63935 0.65084
 18 F5    0.03628 0.86065 0.84916
 19 F5    0.46372 0.36066 0.34916
 20 F5    0.96372 0.13935 0.15084
 21 F6    0.45314 0.07550 0.18390
 22 F6    0.95314 0.42450 0.31610
 23 F6    0.54686 0.92450 0.81610
 24 F6    0.04686 0.57550 0.68390
 25 F7    0.09391 0.80139 0.23573
 26 F7    0.59391 0.69861 0.26427
 27 F7    0.90609 0.19861 0.76427
 28 F7    0.40609 0.30139 0.73573
 29 Dy1   0.73802 0.42010 0.76691
 30 Dy1   0.23802 0.07990 0.73309
 31 Dy1   0.26198 0.57990 0.23309
 32 Dy1   0.76198 0.92010 0.26691
 33 Pb1   0.74064 0.77415 0.95908
 34 Pb1   0.24064 0.72585 0.54092
 35 Pb1   0.25937 0.22585 0.04092
 36 Pb1   0.75936 0.27415 0.45908
```

| Site | Atoms in the cell | Neighbours (within 1.2 times either atom's nearest, as they are or scaled by covalent radii, with no atom but hydrogen between; a cation among anions lists only those) |
| --- | --- | --- |
| F1 | 4 | 1 Pb at 2.06 Å; 1 Dy at 2.34 Å |
| F2 | 4 | 1 Pb at 2.08 Å; 1 Dy at 2.26 Å |
| F3 | 4 | 1 Pb at 2.07 Å; 1 Dy at 2.27 Å |
| F4 | 4 | 1 Pb at 2.06 Å; 1 Dy at 2.35 Å |
| F5 | 4 | 1 Pb at 2.07 Å; 1 Dy at 2.30 Å |
| F6 | 4 | 1 Pb at 2.08 Å; 1 Dy at 2.23 Å |
| F7 | 4 | 2 Dy at 2.18–2.19 Å |
| Dy1 | 4 | 8 F at 2.18–2.35 Å |
| Pb1 | 4 | 6 F at 2.06–2.08 Å |

The main run is in r²SCAN, on a 4×3×2 mesh of k-points. Its settings, its last cycles and its gradients are:

```
ENCUT = 600
LASPH = True
EDIFF = 7.2e-06
ISMEAR = 0
SIGMA = 0.03
METAGGA = R2SCAN
LEFG = True

       N       E                     dE             d eps       ncg     rms          rms(c)
DAV:   6    -0.552485720116E+03   -0.27781E-04   -0.37993E-04  7544   0.126E-01    0.297E-02
DAV:   7    -0.552485727437E+03   -0.73203E-05   -0.30530E-05  4248   0.462E-02    0.194E-02
DAV:   8    -0.552485730300E+03   -0.28637E-05   -0.11525E-05  3296   0.312E-02
   1 F= -.55248573E+03 E0= -.55248573E+03  d E =-.271276E-27

Electric field gradients (V/A^2)
---------------------------------------------------------------------
 ion       V_xx      V_yy      V_zz      V_xy      V_xz      V_yz
---------------------------------------------------------------------
   1     -34.922     1.671    33.251   -50.213   -71.400   102.233
   2     -34.922     1.671    33.251    50.213   -71.400  -102.233
   3     -34.922     1.671    33.251   -50.213   -71.400   102.233
   4     -34.922     1.671    33.251    50.213   -71.400  -102.233
   5     -76.114    84.980    -8.866   -19.963   -23.245    88.515
   6     -76.114    84.980    -8.866    19.963   -23.245   -88.515
   7     -76.114    84.980    -8.866   -19.963   -23.245    88.515
   8     -76.114    84.980    -8.866    19.963   -23.245   -88.515
   9     101.996   -68.372   -33.624    25.202    99.482     6.669
  10     101.996   -68.372   -33.624   -25.202    99.482    -6.669
  11     101.996   -68.372   -33.624    25.202    99.482     6.669
  12     101.996   -68.372   -33.624   -25.202    99.482    -6.669
  13      73.057   -88.763    15.707     1.708   101.523     1.236
  14      73.057   -88.763    15.707    -1.708   101.523    -1.236
  15      73.057   -88.763    15.707     1.708   101.523     1.236
  16      73.057   -88.763    15.707    -1.708   101.523    -1.236
  17     -53.682    53.273     0.410   -40.227   -42.710   107.752
  18     -53.682    53.273     0.410    40.227   -42.710  -107.752
  19     -53.682    53.273     0.410   -40.227   -42.710   107.752
  20     -53.682    53.273     0.410    40.227   -42.710  -107.752
  21     -30.670    -6.239    36.909   -50.886   -63.609    87.414
  22     -30.670    -6.239    36.909    50.886   -63.609   -87.414
  23     -30.670    -6.239    36.909   -50.886   -63.609    87.414
  24     -30.670    -6.239    36.909    50.886   -63.609   -87.414
  25      22.184     9.249   -31.433   -32.897     1.415    -8.886
  26      22.184     9.249   -31.433    32.897     1.415     8.886
  27      22.184     9.249   -31.433   -32.897     1.415    -8.886
  28      22.184     9.249   -31.433    32.897     1.415     8.886
  29     -56.390    23.576    32.813   -44.833     6.952    -2.404
  30     -56.390    23.576    32.813    44.833     6.952     2.404
  31     -56.390    23.576    32.813   -44.833     6.952    -2.404
  32     -56.390    23.576    32.813    44.833     6.952     2.404
  33       9.313    14.216   -23.528     9.904   -19.651     0.944
  34       9.313    14.216   -23.528    -9.904   -19.651    -0.944
  35       9.313    14.216   -23.528     9.904   -19.651     0.944
  36       9.313    14.216   -23.528    -9.904   -19.651    -0.944
```

For an error bar it is repeated in LAK, on a 4×3×2 mesh of k-points. Its settings, its last cycles and its gradients are:

```
ENCUT = 600
LASPH = True
EDIFF = 7.2e-06
ISMEAR = 0
SIGMA = 0.03
METAGGA = LAK
LEFG = True

       N       E                     dE             d eps       ncg     rms          rms(c)
DAV:   6     0.270786139412E+03    0.82455E-04   -0.68674E-04  8152   0.252E-01    0.558E-02
DAV:   7     0.270786135543E+03   -0.38691E-05   -0.14765E-04  6696   0.797E-02    0.137E-02
DAV:   8     0.270786137648E+03    0.21059E-05   -0.81919E-06  3424   0.300E-02
   1 F= 0.27078614E+03 E0= 0.27078614E+03  d E =-.334787E-33

Electric field gradients (V/A^2)
---------------------------------------------------------------------
 ion       V_xx      V_yy      V_zz      V_xy      V_xz      V_yz
---------------------------------------------------------------------
   1     -32.273     1.380    30.893   -46.813   -67.127    94.979
   2     -32.273     1.380    30.893    46.813   -67.127   -94.979
   3     -32.273     1.380    30.893   -46.813   -67.127    94.979
   4     -32.273     1.380    30.893    46.813   -67.127   -94.979
   5     -70.504    79.984    -9.480   -17.220   -21.428    82.220
   6     -70.504    79.984    -9.480    17.220   -21.428   -82.220
   7     -70.504    79.984    -9.480   -17.220   -21.428    82.220
   8     -70.504    79.984    -9.480    17.220   -21.428   -82.220
   9      93.976   -62.235   -31.741    24.367    92.186     5.960
  10      93.976   -62.235   -31.741   -24.367    92.186    -5.960
  11      93.976   -62.235   -31.741    24.367    92.186     5.960
  12      93.976   -62.235   -31.741   -24.367    92.186    -5.960
  13      67.822   -82.055    14.233     1.004    94.924     0.715
  14      67.822   -82.055    14.233    -1.004    94.924    -0.715
  15      67.822   -82.055    14.233     1.004    94.924     0.715
  16      67.822   -82.055    14.233    -1.004    94.924    -0.715
  17     -50.357    49.371     0.986   -36.740   -39.880   100.221
  18     -50.357    49.371     0.986    36.740   -39.880  -100.221
  19     -50.357    49.371     0.986   -36.740   -39.880   100.221
  20     -50.357    49.371     0.986    36.740   -39.880  -100.221
  21     -27.590    -6.813    34.403   -46.208   -58.557    81.553
  22     -27.590    -6.813    34.403    46.208   -58.557   -81.553
  23     -27.590    -6.813    34.403   -46.208   -58.557    81.553
  24     -27.590    -6.813    34.403    46.208   -58.557   -81.553
  25      20.648     7.910   -28.558   -28.517     0.892    -8.666
  26      20.648     7.910   -28.558    28.517     0.892     8.666
  27      20.648     7.910   -28.558   -28.517     0.892    -8.666
  28      20.648     7.910   -28.558    28.517     0.892     8.666
  29     -55.850    24.968    30.881   -45.724     6.493    -3.097
  30     -55.850    24.968    30.881    45.724     6.493     3.097
  31     -55.850    24.968    30.881   -45.724     6.493    -3.097
  32     -55.850    24.968    30.881    45.724     6.493     3.097
  33       8.198    13.330   -21.527     9.405   -18.373     0.539
  34       8.198    13.330   -21.527    -9.405   -18.373    -0.539
  35       8.198    13.330   -21.527     9.405   -18.373     0.539
  36       8.198    13.330   -21.527    -9.405   -18.373    -0.539
```

At F1, atom 1 of the table, the tensor's principal values are -70.07, -89.68 and 159.74 V/Å². As 1 V/Å² is 10²⁰ V/m², Vzz = 15.974×10²¹ V/m², and η = |-7.007 − (-8.968)|/15.974 = 0.12.

| Site | Atoms | Vzz (10²¹ V/m²) | η |
| --- | --- | --- | --- |
| F1 | 4 | +15.974 ± 1.083 | 0.12 ± <0.01 |
| F2 | 4 | +14.213 ± 0.999 | 0.18 ± <0.01 |
| F3 | 4 | +15.744 ± 1.189 | 0.12 ± 0.01 |
| F4 | 4 | +14.990 ± 1.023 | 0.18 ± 0.01 |
| F5 | 4 | +15.402 ± 1.090 | 0.14 ± <0.01 |
| F6 | 4 | +14.347 ± 1.084 | 0.04 ± 0.02 |
| F7 | 4 | +4.981 ± 0.579 | 0.37 ± 0.06 |
| Pb1 | 4 | -3.327 ± 0.249 | 0.52 ± 0.02 |

### VF5, a competing phase

Within 0.02 Å its space group is Pnma, and its cell of 48 atoms has these vectors in Å, which fix x, y and z: a₁ = (0.0000, -5.3648, 0.0000); a₂ = (-7.3345, 0.0000, 0.0000); a₃ = (0.0000, 0.0000, -15.7748). Each atom's number in VASP's tables for this cell (a supercell has its own), its site and its fractional coordinates are:

```
  1 F1    0.48661 0.10832 0.37791
  2 F1    0.98661 0.89168 0.62209
  3 F1    0.01339 0.60832 0.12209
  4 F1    0.51339 0.39168 0.87791
  5 F1    0.51339 0.89168 0.62209
  6 F1    0.01339 0.10832 0.37791
  7 F1    0.98661 0.39168 0.87791
  8 F1    0.48661 0.60832 0.12209
  9 F2    0.75000 0.25824 0.03668
 10 F2    0.25000 0.74176 0.96332
 11 F2    0.75000 0.75824 0.46332
 12 F2    0.25000 0.24176 0.53668
 13 F3    0.75000 0.02145 0.22278
 14 F3    0.25000 0.97854 0.77722
 15 F3    0.75000 0.52146 0.27722
 16 F3    0.25000 0.47855 0.72278
 17 F4    0.51311 0.97215 0.08419
 18 F4    0.01311 0.02785 0.91581
 19 F4    0.98689 0.47215 0.41581
 20 F4    0.48689 0.52785 0.58419
 21 F4    0.48689 0.02785 0.91581
 22 F4    0.98689 0.97215 0.08419
 23 F4    0.01311 0.52785 0.58419
 24 F4    0.51311 0.47215 0.41581
 25 F5    0.50095 0.27190 0.16782
 26 F5    0.00095 0.72810 0.83218
 27 F5    0.99905 0.77190 0.33218
 28 F5    0.49905 0.22810 0.66782
 29 F5    0.49905 0.72810 0.83218
 30 F5    0.99905 0.27190 0.16782
 31 F5    0.00095 0.22810 0.66782
 32 F5    0.50095 0.77190 0.33218
 33 F6    0.25000 0.35544 0.04314
 34 F6    0.75000 0.64456 0.95686
 35 F6    0.25000 0.85544 0.45686
 36 F6    0.75000 0.14456 0.54314
 37 F7    0.25000 0.48054 0.25057
 38 F7    0.75000 0.51946 0.74943
 39 F7    0.25000 0.98054 0.24943
 40 F7    0.75000 0.01946 0.75057
 41 V1    0.75000 0.03984 0.64149
 42 V1    0.25000 0.96016 0.35851
 43 V1    0.75000 0.53984 0.85851
 44 V1    0.25000 0.46016 0.14149
 45 V2    0.25000 0.39481 0.62052
 46 V2    0.75000 0.60519 0.37948
 47 V2    0.25000 0.89481 0.87948
 48 V2    0.75000 0.10519 0.12052
```

| Site | Atoms in the cell | Neighbours (within 1.2 times either atom's nearest, as they are or scaled by covalent radii, with no atom but hydrogen between; a cation among anions lists only those) |
| --- | --- | --- |
| F1 | 8 | 1 V at 1.70 Å |
| F2 | 4 | 1 V at 1.73 Å |
| F3 | 4 | 1 V at 1.73 Å |
| F4 | 8 | 1 V at 1.70 Å |
| F5 | 8 | 2 V at 1.96–1.97 Å |
| F6 | 4 | 1 V at 1.73 Å |
| F7 | 4 | 1 V at 1.73 Å |
| V1 | 4 | 6 F at 1.70–1.97 Å |
| V2 | 4 | 6 F at 1.70–1.96 Å |

The main run is in r²SCAN, on a 5×3×2 mesh of k-points. Its settings, its last cycles and its gradients are:

```
ENCUT = 600
LASPH = True
EDIFF = 9.6e-06
ISMEAR = 0
SIGMA = 0.03
METAGGA = R2SCAN
LEFG = True

       N       E                     dE             d eps       ncg     rms          rms(c)
DAV:   7    -0.393597114564E+03    0.11078E-03   -0.46684E-04 10872   0.257E-01    0.569E-02
DAV:   8    -0.393597117115E+03   -0.25509E-05   -0.11962E-04  8096   0.137E-01    0.334E-02
DAV:   9    -0.393597116247E+03    0.86825E-06   -0.22040E-05  4928   0.104E-01
   1 F= -.39359712E+03 E0= -.39359712E+03  d E =-.824550E-20

Electric field gradients (V/A^2)
---------------------------------------------------------------------
 ion       V_xx      V_yy      V_zz      V_xy      V_xz      V_yz
---------------------------------------------------------------------
   1      16.820    20.941   -37.761    45.254    14.582    13.198
   2      16.820    20.941   -37.761   -45.254    14.582   -13.198
   3      16.820    20.941   -37.761   -45.254   -14.582    13.198
   4      16.820    20.941   -37.761    45.254   -14.582   -13.198
   5      16.820    20.941   -37.761    45.254    14.582    13.198
   6      16.820    20.941   -37.761   -45.254    14.582   -13.198
   7      16.820    20.941   -37.761   -45.254   -14.582    13.198
   8      16.820    20.941   -37.761    45.254   -14.582   -13.198
   9     -22.706   -31.792    54.498     0.000   -48.234     0.000
  10     -22.706   -31.792    54.498     0.000   -48.234     0.000
  11     -22.706   -31.792    54.498    -0.000    48.234    -0.000
  12     -22.706   -31.792    54.498     0.000    48.234     0.000
  13      -3.585   -32.162    35.748    -0.000   -57.117     0.000
  14      -3.585   -32.162    35.748    -0.000   -57.117    -0.000
  15      -3.585   -32.162    35.748    -0.000    57.117    -0.000
  16      -3.585   -32.162    35.748     0.000    57.117    -0.000
  17       5.456    21.525   -26.981    40.025    27.588    23.800
  18       5.456    21.525   -26.981   -40.025    27.588   -23.800
  19       5.456    21.525   -26.981   -40.025   -27.588    23.800
  20       5.456    21.525   -26.981    40.025   -27.588   -23.800
  21       5.456    21.525   -26.981    40.025    27.588    23.800
  22       5.456    21.525   -26.981   -40.025    27.588   -23.800
  23       5.456    21.525   -26.981   -40.025   -27.588    23.800
  24       5.456    21.525   -26.981    40.025   -27.588   -23.800
  25      22.064    49.795   -71.859   -86.811    12.082   -11.377
  26      22.064    49.795   -71.859    86.811    12.082    11.377
  27      22.064    49.795   -71.859    86.811   -12.082   -11.377
  28      22.064    49.795   -71.859   -86.811   -12.082    11.377
  29      22.064    49.795   -71.859   -86.811    12.082   -11.377
  30      22.064    49.795   -71.859    86.811    12.082    11.377
  31      22.064    49.795   -71.859    86.811   -12.082   -11.377
  32      22.064    49.795   -71.859   -86.811   -12.082    11.377
  33     -42.887   -31.931    74.818    -0.000    25.601    -0.000
  34     -42.887   -31.931    74.818    -0.000    25.601     0.000
  35     -42.887   -31.931    74.818     0.000   -25.601     0.000
  36     -42.887   -31.931    74.818     0.000   -25.601     0.000
  37     -33.196   -33.590    66.787    -0.000    39.250     0.000
  38     -33.196   -33.590    66.787    -0.000    39.250    -0.000
  39     -33.196   -33.590    66.787    -0.000   -39.250     0.000
  40     -33.196   -33.590    66.787    -0.000   -39.250    -0.000
  41      34.515    28.511   -63.026     0.000    29.463    -0.000
  42      34.515    28.511   -63.026    -0.000    29.463    -0.000
  43      34.515    28.511   -63.026    -0.000   -29.463    -0.000
  44      34.515    28.511   -63.026    -0.000   -29.463    -0.000
  45      13.047    27.656   -40.703     0.000   -49.916     0.000
  46      13.047    27.656   -40.703     0.000   -49.916     0.000
  47      13.047    27.656   -40.703    -0.000    49.916    -0.000
  48      13.047    27.656   -40.703    -0.000    49.916     0.000
```

For an error bar it is repeated in LAK, on a 5×3×2 mesh of k-points. Its settings, its last cycles and its gradients are:

```
ENCUT = 600
LASPH = True
EDIFF = 9.6e-06
ISMEAR = 0
SIGMA = 0.03
METAGGA = LAK
LEFG = True

       N       E                     dE             d eps       ncg     rms          rms(c)
DAV:   7    -0.222221702879E+03    0.25907E-03   -0.98068E-04 10680   0.285E-01    0.442E-02
DAV:   8    -0.222221704439E+03   -0.15599E-05   -0.21920E-04  9448   0.156E-01    0.319E-02
DAV:   9    -0.222221709585E+03   -0.51460E-05   -0.11315E-05  3920   0.764E-02
   1 F= -.22222171E+03 E0= -.22222171E+03  d E =-.112491E-35

Electric field gradients (V/A^2)
---------------------------------------------------------------------
 ion       V_xx      V_yy      V_zz      V_xy      V_xz      V_yz
---------------------------------------------------------------------
   1      16.590    21.044   -37.634    45.409    14.464    13.389
   2      16.590    21.044   -37.634   -45.409    14.464   -13.389
   3      16.590    21.044   -37.634   -45.409   -14.464    13.389
   4      16.590    21.044   -37.634    45.409   -14.464   -13.389
   5      16.590    21.044   -37.634    45.409    14.464    13.389
   6      16.590    21.044   -37.634   -45.409    14.464   -13.389
   7      16.590    21.044   -37.634   -45.409   -14.464    13.389
   8      16.590    21.044   -37.634    45.409   -14.464   -13.389
   9     -21.230   -32.142    53.372     0.000   -47.492     0.000
  10     -21.230   -32.142    53.372     0.000   -47.492     0.000
  11     -21.230   -32.142    53.372    -0.000    47.492     0.000
  12     -21.230   -32.142    53.372     0.000    47.492     0.000
  13      -3.504   -32.776    36.280    -0.000   -55.779     0.000
  14      -3.504   -32.776    36.280    -0.000   -55.779    -0.000
  15      -3.504   -32.776    36.280    -0.000    55.779    -0.000
  16      -3.504   -32.776    36.280     0.000    55.779    -0.000
  17       5.229    21.633   -26.862    40.083    27.287    23.952
  18       5.229    21.633   -26.862   -40.083    27.287   -23.952
  19       5.229    21.633   -26.862   -40.083   -27.287    23.952
  20       5.229    21.633   -26.862    40.083   -27.287   -23.952
  21       5.229    21.633   -26.862    40.083    27.287    23.952
  22       5.229    21.633   -26.862   -40.083    27.287   -23.952
  23       5.229    21.633   -26.862   -40.083   -27.287    23.952
  24       5.229    21.633   -26.862    40.083   -27.287   -23.952
  25      21.155    47.783   -68.938   -82.277    11.559   -10.827
  26      21.155    47.783   -68.938    82.277    11.559    10.827
  27      21.155    47.783   -68.938    82.277   -11.559   -10.827
  28      21.155    47.783   -68.938   -82.277   -11.559    10.827
  29      21.155    47.783   -68.938   -82.277    11.559   -10.827
  30      21.155    47.783   -68.938    82.277    11.559    10.827
  31      21.155    47.783   -68.938    82.277   -11.559   -10.827
  32      21.155    47.783   -68.938   -82.277   -11.559    10.827
  33     -41.089   -32.381    73.470    -0.000    25.493    -0.000
  34     -41.089   -32.381    73.470     0.000    25.493     0.000
  35     -41.089   -32.381    73.470     0.000   -25.493    -0.000
  36     -41.089   -32.381    73.470     0.000   -25.493     0.000
  37     -32.214   -34.272    66.485    -0.000    37.888     0.000
  38     -32.214   -34.272    66.485    -0.000    37.888    -0.000
  39     -32.214   -34.272    66.485     0.000   -37.888     0.000
  40     -32.214   -34.272    66.485    -0.000   -37.888    -0.000
  41      34.255    28.293   -62.548    -0.000    29.141    -0.000
  42      34.255    28.293   -62.548    -0.000    29.141     0.000
  43      34.255    28.293   -62.548    -0.000   -29.141    -0.000
  44      34.255    28.293   -62.548    -0.000   -29.141    -0.000
  45      12.910    27.486   -40.396     0.000   -49.445     0.000
  46      12.910    27.486   -40.396     0.000   -49.445     0.000
  47      12.910    27.486   -40.396    -0.000    49.445    -0.000
  48      12.910    27.486   -40.396    -0.000    49.445     0.000
```

At V1, atom 41 of the table, the tensor's principal values are 28.51, 42.72 and -71.23 V/Å². As 1 V/Å² is 10²⁰ V/m², Vzz = -7.123×10²¹ V/m², and η = |2.851 − (4.272)|/7.123 = 0.20. Its coupling is C_Q = eQVzz/h = 0.02418 × (-52) × (-7.123) = 8.957 MHz.

| Site | Atoms | Vzz (10²¹ V/m²) | η |
| --- | --- | --- | --- |
| F1 | 8 | +6.783 ± 0.012 | 0.22 ± 0.01 |
| F2 | 4 | +7.767 ± 0.121 | 0.18 ± 0.02 |
| F3 | 4 | +7.649 ± 0.088 | 0.16 ± 0.03 |
| F4 | 8 | +6.795 ± 0.002 | 0.26 ± 0.01 |
| F5 | 8 | +12.522 ± 0.609 | 0.17 ± 0.01 |
| F6 | 4 | +8.015 ± 0.126 | 0.20 ± 0.02 |
| F7 | 4 | +8.035 ± 0.100 | 0.16 ± 0.03 |
| V1 | 4 | -7.123 ± 0.059 | 0.20 ± <0.01 |
| V2 | 4 | -7.052 ± 0.060 | 0.22 ± <0.01 |

| Site | Nucleus | C_Q (MHz) | Lines with no applied or hyperfine field (MHz) |
| --- | --- | --- | --- |
| V1 | ⁵¹V | +8.96 ± 0.07 | 0.73, 1.25, 1.91 |
| V2 | ⁵¹V | +8.87 ± 0.08 | 0.73, 1.24, 1.89 |

### Pictures

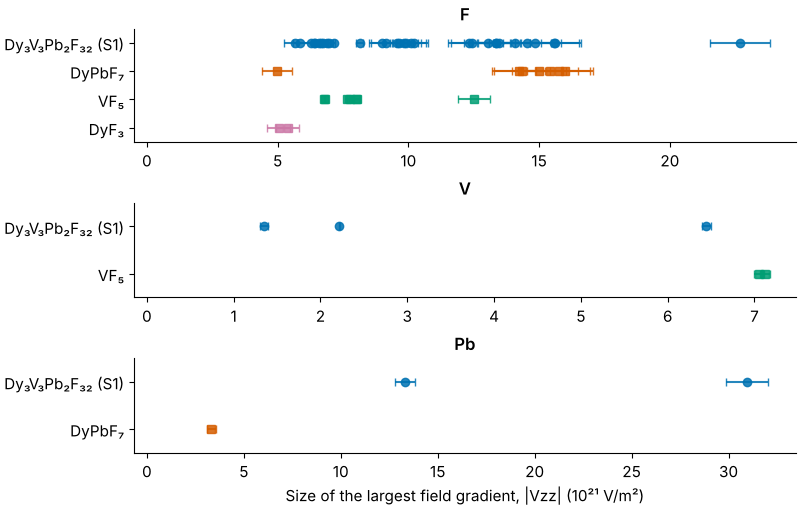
The size of the largest principal field gradient, |Vzz|, at each site of Dy3V3Pb2F32 (S1), as circles, and of its competing phases, as squares, in VASP's r²SCAN. A bar is the change to LAK. Each element has its own scale.

### Wall times

Each is the whole time from the start to the converged result. Like runs can differ several times over from one machine to another.

```
VASP, r²SCAN, field gradients, Dy3V3Pb2F32 (S1), 40 atoms, 600 eV, 5×3×2 k-points: 15.8 min on 16 virtual CPU cores (AMD EPYC)
VASP, LAK, field gradients, Dy3V3Pb2F32 (S1), 40 atoms, 600 eV, 5×3×2 k-points: 25.9 min on 16 virtual CPU cores (Intel(R) Xeon(R) Processor)
VASP, r²SCAN, field gradients, DyPbF7, 36 atoms, 600 eV, 4×3×2 k-points: 7.5 min on 16 virtual CPU cores (AMD EPYC)
VASP, LAK, field gradients, DyPbF7, 36 atoms, 600 eV, 4×3×2 k-points: 7.4 min on 16 virtual CPU cores (Intel(R) Xeon(R) Processor)
VASP, r²SCAN, field gradients, VF5, 48 atoms, 600 eV, 5×3×2 k-points: 22.9 min on 16 virtual CPU cores (AMD EPYC)
VASP, LAK, field gradients, VF5, 48 atoms, 600 eV, 5×3×2 k-points: 23.9 min on 16 virtual CPU cores (Intel(R) Xeon(R) Processor)
```

Further known sources of error: the PAW files or their frozen cores.

## Valence photoemission of Dy3V3Pb2F32, polymorph S1

An X-ray ejects a valence electron from close to a nucleus, where its orbital is much as in the free atom. So the spectrum is the density of filled states, with each element's s, p, d and f parts weighted by that atomic shell's cross-section: I(E) = Σ (σ/s) × D(E), with s the share that is explained below. The weights fall at different rates as the photons harden, so two photon energies tell the orbitals apart.

The states are from r²SCAN, at a cutoff of 500 eV, on the structure that r²SCAN+rVV10 relaxed, and are repeated in LAK, a meta-GGA of another design, for an error bar. Their energies are Kohn–Sham levels, which put localised bands at too small a binding energy. Spin–orbit splitting, satellites, lifetimes and the angle of emission are left out. Spectra are broadened to 0.6 eV at half height.

A cross-section is for a whole electron, while D(E) counts only the part of each state that lies inside the atoms' spheres. So each cross-section is divided by the share of the free atom's orbital that lies inside the same sphere. That is rough where the share is small, as for a cation's empty outer shells.

Nothing bound by more than 34 eV is shown. The line of Dy 4f is missing too, since that shell is frozen, though it would lie among these bands and could be the tallest.

Ordering of polymorph S1: S1, P1, 40 atoms, standing for orderings with 100% of the polymorph's weight at 300 K. The 4f shell of Dy is frozen in the core, without spin.

They made up the lowest mixture of competing phases at 0 K in the learned potential of the structure search. DFT may favour another mixture, so a sample that split could hold other phases, with other spectra.

The cross-sections are calculated for free atoms in their ground configurations, in the Hartree–Fock–Slater model, without relativity. For each electron of a shell l they are σ = (4π²αω/3)[l R(l − 1)² + (l + 1) R(l + 1)²]/(2l + 1), with R the radial dipole integral to the continuum. Each orbital is given the cross-section of the element's outermost shell of that kind. Where the filled s or p shell beneath is in the valence too, states within 6 eV of that deep band's peak are given the deep shell's cross-section instead. A d or f part with no such shell in the valence is mostly the neighbours' tails, and gets no weight.

| Shell | Level in the free atom (eV) | Barns per electron at 1.5 keV | Barns per electron at 6 keV | Radius set for the sphere (Å) | Share inside it |
| --- | --- | --- | --- | --- | --- |
| F 2s | -35.9 | 1400 | 29.8 | 0.85 | 0.908 |
| F 2p | -17.0 | 126 | 0.679 | 0.85 | 0.846 |
| V 4s | -6.6 | 262 | 11.9 | 1.45 | 0.361 |
| V 4p | -3.5 | 66.4 | 1 | 1.45 | 0.122 |
| V 3d | -9.8 | 137 | 0.454 | 1.45 | 0.957 |
| Dy 6p | -2.9 | 72.3 | 4.29 | 1.45 | 0.0329 |
| Dy 5p | -28.9 | 1870 | 111 | 1.45 | 0.968 |
| Dy 5d | -4.3 | 709 | 17.2 | 1.45 | 0.621 |
| Pb 6s | -12.1 | 567 | 44.1 | 1.45 | 0.658 |
| Pb 6p | -5.8 | 339 | 24.6 | 1.45 | 0.385 |
| Pb 5d | -30.8 | 3830 | 153 | 1.45 | 0.992 |
| Dy 6s | -5.0 | 167 | 12.3 | 1.45 | 0.133 |

### Dy3V3Pb2F32, polymorph S1

In r²SCAN, on a 6×4×2 mesh, the highest filled level is at -1.9731 eV. The settings and the last cycles are below, and then, as a sample of VASP's projections, those of the highest filled band at the first k-point. The atoms are 32 F, 3 V, 3 Dy, 2 Pb, in that order.

```
ENCUT = 500
ISMEAR = 0
SIGMA = 0.03
METAGGA = R2SCAN
LORBIT = 1
RWIGS = 0.85 1.45 1.45 1.45

       N       E                     dE             d eps       ncg     rms          rms(c)
DAV:   9    -0.482312341846E+03    0.42456E-04   -0.49933E-05  8283   0.102E-01    0.110E-02
DAV:  10    -0.482312307816E+03    0.34030E-04   -0.38840E-05  7616   0.576E-02
   1 F= -.48231231E+03 E0= -.48231231E+03  d E =-.183270E-15

band   161 # energy   -1.97550214 # occ.  2.00000000
ion      s     py     pz     px    dxy    dyz    dz2    dxz  x2-y2  fy3x2   fxyz   fyz2    fz3   fxz2   fzx2    fx3    tot
    1  0.000  0.002  0.001  0.000  0.000  0.000  0.000  0.000  0.000  0.000  0.000  0.000  0.000  0.000  0.000  0.000  0.003
    2  0.000  0.033  0.003  0.145  0.000  0.000  0.000  0.000  0.000  0.000  0.000  0.000  0.000  0.000  0.000  0.000  0.181
    3  0.000  0.000  0.000  0.000  0.000  0.000  0.000  0.000  0.000  0.000  0.000  0.000  0.000  0.000  0.000  0.000  0.000
    4  0.000  0.003  0.001  0.000  0.000  0.000  0.000  0.000  0.000  0.000  0.000  0.000  0.000  0.000  0.000  0.000  0.004
    5  0.000  0.000  0.000  0.003  0.000  0.000  0.000  0.000  0.000  0.000  0.000  0.000  0.000  0.000  0.000  0.000  0.003
    6  0.000  0.001  0.000  0.006  0.000  0.000  0.000  0.000  0.000  0.000  0.000  0.000  0.000  0.000  0.000  0.000  0.007
    7  0.000  0.000  0.000  0.000  0.000  0.000  0.000  0.000  0.000  0.000  0.000  0.000  0.000  0.000  0.000  0.000  0.000
    8  0.000  0.000  0.000  0.000  0.000  0.000  0.000  0.000  0.000  0.000  0.000  0.000  0.000  0.000  0.000  0.000  0.000
    9  0.000  0.001  0.038  0.040  0.000  0.000  0.000  0.000  0.000  0.000  0.000  0.000  0.000  0.000  0.000  0.000  0.078
   10  0.000  0.008  0.004  0.002  0.000  0.000  0.000  0.000  0.000  0.000  0.000  0.000  0.000  0.000  0.000  0.000  0.014
   11  0.000  0.000  0.000  0.000  0.000  0.000  0.000  0.000  0.000  0.000  0.000  0.000  0.000  0.000  0.000  0.000  0.000
   12  0.000  0.001  0.009  0.003  0.000  0.000  0.000  0.000  0.000  0.000  0.000  0.000  0.000  0.000  0.000  0.000  0.012
   13  0.000  0.002  0.000  0.000  0.000  0.000  0.000  0.000  0.000  0.000  0.000  0.000  0.000  0.000  0.000  0.000  0.002
   14  0.000  0.011  0.002  0.001  0.000  0.000  0.000  0.000  0.000  0.000  0.000  0.000  0.000  0.000  0.000  0.000  0.015
   15  0.000  0.000  0.000  0.000  0.000  0.000  0.000  0.000  0.000  0.000  0.000  0.000  0.000  0.000  0.000  0.000  0.000
   16  0.000  0.001  0.000  0.001  0.000  0.000  0.000  0.000  0.000  0.000  0.000  0.000  0.000  0.000  0.000  0.000  0.001
   17  0.000  0.000  0.000  0.000  0.000  0.000  0.000  0.000  0.000  0.000  0.000  0.000  0.000  0.000  0.000  0.000  0.001
   18  0.000  0.000  0.000  0.000  0.000  0.000  0.000  0.000  0.000  0.000  0.000  0.000  0.000  0.000  0.000  0.000  0.001
   19  0.000  0.010  0.004  0.001  0.000  0.000  0.000  0.000  0.000  0.000  0.000  0.000  0.000  0.000  0.000  0.000  0.014
   20  0.000  0.001  0.000  0.000  0.000  0.000  0.000  0.000  0.000  0.000  0.000  0.000  0.000  0.000  0.000  0.000  0.001
   21  0.000  0.225  0.011  0.102  0.000  0.000  0.000  0.000  0.000  0.000  0.000  0.000  0.000  0.000  0.000  0.000  0.338
   22  0.000  0.002  0.003  0.000  0.000  0.000  0.000  0.000  0.000  0.000  0.000  0.000  0.000  0.000  0.000  0.000  0.005
   23  0.000  0.006  0.000  0.001  0.000  0.000  0.000  0.000  0.000  0.000  0.000  0.000  0.000  0.000  0.000  0.000  0.006
   24  0.000  0.001  0.000  0.000  0.000  0.000  0.000  0.000  0.000  0.000  0.000  0.000  0.000  0.000  0.000  0.000  0.001
   25  0.000  0.001  0.013  0.017  0.000  0.000  0.000  0.000  0.000  0.000  0.000  0.000  0.000  0.000  0.000  0.000  0.031
   26  0.000  0.000  0.000  0.000  0.000  0.000  0.000  0.000  0.000  0.000  0.000  0.000  0.000  0.000  0.000  0.000  0.001
   27  0.000  0.000  0.003  0.000  0.000  0.000  0.000  0.000  0.000  0.000  0.000  0.000  0.000  0.000  0.000  0.000  0.003
   28  0.000  0.004  0.000  0.001  0.000  0.000  0.000  0.000  0.000  0.000  0.000  0.000  0.000  0.000  0.000  0.000  0.006
   29  0.000  0.000  0.000  0.001  0.000  0.000  0.000  0.000  0.000  0.000  0.000  0.000  0.000  0.000  0.000  0.000  0.001
   30  0.000  0.007  0.047  0.003  0.000  0.000  0.000  0.000  0.000  0.000  0.000  0.000  0.000  0.000  0.000  0.000  0.057
   31  0.000  0.000  0.000  0.000  0.000  0.000  0.000  0.000  0.000  0.000  0.000  0.000  0.000  0.000  0.000  0.000  0.001
   32  0.000  0.000  0.001  0.001  0.000  0.000  0.000  0.000  0.000  0.000  0.000  0.000  0.000  0.000  0.000  0.000  0.002
   33  0.000  0.000  0.000  0.000  0.000  0.000  0.000  0.000  0.000  0.000  0.000  0.000  0.000  0.000  0.000  0.000  0.000
   34  0.000  0.000  0.000  0.000  0.000  0.000  0.000  0.000  0.000  0.000  0.000  0.000  0.000  0.000  0.000  0.000  0.001
   35  0.000  0.000  0.000  0.000  0.000  0.000  0.000  0.000  0.000  0.000  0.000  0.000  0.000  0.000  0.000  0.000  0.000
   36  0.000  0.000  0.000  0.000  0.000  0.000  0.000  0.000  0.000  0.000  0.000  0.000  0.000  0.000  0.000  0.000  0.002
   37  0.000  0.000  0.000  0.000  0.000  0.000  0.000  0.000  0.000  0.000  0.000  0.000  0.000  0.000  0.000  0.000  0.001
   38  0.000  0.000  0.000  0.000  0.000  0.000  0.000  0.000  0.000  0.000  0.000  0.000  0.000  0.000  0.000  0.000  0.001
   39  0.000  0.000  0.000  0.000  0.000  0.000  0.000  0.000  0.000  0.000  0.000  0.000  0.000  0.000  0.000  0.000  0.001
   40  0.000  0.000  0.000  0.000  0.000  0.001  0.000  0.000  0.001  0.000  0.000  0.000  0.000  0.000  0.000  0.000  0.005
tot    0.001  0.322  0.141  0.329  0.001  0.002  0.001  0.001  0.002  0.000  0.001  0.001  0.000  0.000  0.001  0.001  0.803
```

In LAK, on a 6×4×2 mesh, the highest filled level is at -1.9251 eV. The settings and the last cycles are below, and then, as a sample of VASP's projections, those of the highest filled band at the first k-point. The atoms are 32 F, 3 V, 3 Dy, 2 Pb, in that order.

```
ENCUT = 500
ISMEAR = 0
SIGMA = 0.03
METAGGA = LAK
LORBIT = 1
RWIGS = 0.85 1.45 1.45 1.45

       N       E                     dE             d eps       ncg     rms          rms(c)
DAV:   8     0.818391203092E+02   -0.64310E-04   -0.38850E-04 15120   0.225E-01    0.515E-02
DAV:   9     0.818391348497E+02    0.14540E-04   -0.18386E-04 11552   0.148E-01
   1 F= 0.81839135E+02 E0= 0.81839135E+02  d E =-.120664E-25

band   161 # energy   -1.92875666 # occ.  2.00000000
ion      s     py     pz     px    dxy    dyz    dz2    dxz  x2-y2  fy3x2   fxyz   fyz2    fz3   fxz2   fzx2    fx3    tot
    1  0.000  0.003  0.001  0.000  0.000  0.000  0.000  0.000  0.000  0.000  0.000  0.000  0.000  0.000  0.000  0.000  0.004
    2  0.000  0.032  0.003  0.132  0.000  0.000  0.000  0.000  0.000  0.000  0.000  0.000  0.000  0.000  0.000  0.000  0.166
    3  0.000  0.000  0.000  0.000  0.000  0.000  0.000  0.000  0.000  0.000  0.000  0.000  0.000  0.000  0.000  0.000  0.000
    4  0.000  0.003  0.001  0.000  0.000  0.000  0.000  0.000  0.000  0.000  0.000  0.000  0.000  0.000  0.000  0.000  0.004
    5  0.000  0.000  0.000  0.003  0.000  0.000  0.000  0.000  0.000  0.000  0.000  0.000  0.000  0.000  0.000  0.000  0.003
    6  0.000  0.001  0.000  0.006  0.000  0.000  0.000  0.000  0.000  0.000  0.000  0.000  0.000  0.000  0.000  0.000  0.007
    7  0.000  0.000  0.000  0.000  0.000  0.000  0.000  0.000  0.000  0.000  0.000  0.000  0.000  0.000  0.000  0.000  0.000
    8  0.000  0.000  0.000  0.000  0.000  0.000  0.000  0.000  0.000  0.000  0.000  0.000  0.000  0.000  0.000  0.000  0.000
    9  0.000  0.001  0.034  0.036  0.000  0.000  0.000  0.000  0.000  0.000  0.000  0.000  0.000  0.000  0.000  0.000  0.070
   10  0.000  0.008  0.004  0.002  0.000  0.000  0.000  0.000  0.000  0.000  0.000  0.000  0.000  0.000  0.000  0.000  0.014
   11  0.000  0.000  0.000  0.000  0.000  0.000  0.000  0.000  0.000  0.000  0.000  0.000  0.000  0.000  0.000  0.000  0.000
   12  0.000  0.001  0.008  0.003  0.000  0.000  0.000  0.000  0.000  0.000  0.000  0.000  0.000  0.000  0.000  0.000  0.011
   13  0.000  0.002  0.000  0.000  0.000  0.000  0.000  0.000  0.000  0.000  0.000  0.000  0.000  0.000  0.000  0.000  0.002
   14  0.000  0.011  0.002  0.001  0.000  0.000  0.000  0.000  0.000  0.000  0.000  0.000  0.000  0.000  0.000  0.000  0.014
   15  0.000  0.000  0.000  0.000  0.000  0.000  0.000  0.000  0.000  0.000  0.000  0.000  0.000  0.000  0.000  0.000  0.000
   16  0.000  0.001  0.000  0.001  0.000  0.000  0.000  0.000  0.000  0.000  0.000  0.000  0.000  0.000  0.000  0.000  0.002
   17  0.000  0.000  0.000  0.000  0.000  0.000  0.000  0.000  0.000  0.000  0.000  0.000  0.000  0.000  0.000  0.000  0.001
   18  0.000  0.000  0.000  0.000  0.000  0.000  0.000  0.000  0.000  0.000  0.000  0.000  0.000  0.000  0.000  0.000  0.001
   19  0.000  0.009  0.003  0.001  0.000  0.000  0.000  0.000  0.000  0.000  0.000  0.000  0.000  0.000  0.000  0.000  0.013
   20  0.000  0.000  0.000  0.000  0.000  0.000  0.000  0.000  0.000  0.000  0.000  0.000  0.000  0.000  0.000  0.000  0.001
   21  0.000  0.246  0.010  0.105  0.000  0.000  0.000  0.000  0.000  0.000  0.000  0.000  0.000  0.000  0.000  0.000  0.361
   22  0.000  0.002  0.003  0.000  0.000  0.000  0.000  0.000  0.000  0.000  0.000  0.000  0.000  0.000  0.000  0.000  0.005
   23  0.000  0.005  0.000  0.001  0.000  0.000  0.000  0.000  0.000  0.000  0.000  0.000  0.000  0.000  0.000  0.000  0.006
   24  0.000  0.000  0.000  0.000  0.000  0.000  0.000  0.000  0.000  0.000  0.000  0.000  0.000  0.000  0.000  0.000  0.001
   25  0.000  0.001  0.013  0.017  0.000  0.000  0.000  0.000  0.000  0.000  0.000  0.000  0.000  0.000  0.000  0.000  0.032
   26  0.000  0.000  0.000  0.000  0.000  0.000  0.000  0.000  0.000  0.000  0.000  0.000  0.000  0.000  0.000  0.000  0.001
   27  0.000  0.000  0.003  0.000  0.000  0.000  0.000  0.000  0.000  0.000  0.000  0.000  0.000  0.000  0.000  0.000  0.003
   28  0.000  0.003  0.000  0.001  0.000  0.000  0.000  0.000  0.000  0.000  0.000  0.000  0.000  0.000  0.000  0.000  0.005
   29  0.000  0.000  0.000  0.001  0.000  0.000  0.000  0.000  0.000  0.000  0.000  0.000  0.000  0.000  0.000  0.000  0.001
   30  0.000  0.008  0.048  0.003  0.000  0.000  0.000  0.000  0.000  0.000  0.000  0.000  0.000  0.000  0.000  0.000  0.059
   31  0.000  0.000  0.000  0.000  0.000  0.000  0.000  0.000  0.000  0.000  0.000  0.000  0.000  0.000  0.000  0.000  0.001
   32  0.000  0.000  0.001  0.001  0.000  0.000  0.000  0.000  0.000  0.000  0.000  0.000  0.000  0.000  0.000  0.000  0.002
   33  0.000  0.000  0.000  0.000  0.000  0.000  0.000  0.000  0.000  0.000  0.000  0.000  0.000  0.000  0.000  0.000  0.000
   34  0.000  0.000  0.000  0.000  0.000  0.000  0.000  0.000  0.000  0.000  0.000  0.000  0.000  0.000  0.000  0.000  0.001
   35  0.000  0.000  0.000  0.000  0.000  0.000  0.000  0.000  0.000  0.000  0.000  0.000  0.000  0.000  0.000  0.000  0.000
   36  0.000  0.000  0.000  0.000  0.000  0.000  0.000  0.000  0.000  0.000  0.000  0.000  0.000  0.000  0.000  0.000  0.002
   37  0.000  0.001  0.000  0.000  0.000  0.000  0.000  0.000  0.000  0.000  0.000  0.000  0.000  0.000  0.000  0.000  0.001
   38  0.000  0.000  0.000  0.000  0.000  0.000  0.000  0.000  0.000  0.000  0.000  0.000  0.000  0.000  0.000  0.000  0.001
   39  0.000  0.000  0.000  0.000  0.000  0.000  0.000  0.000  0.000  0.000  0.000  0.000  0.000  0.000  0.000  0.000  0.001
   40  0.000  0.000  0.000  0.000  0.000  0.001  0.000  0.000  0.001  0.000  0.000  0.000  0.000  0.000  0.000  0.000  0.005
tot    0.001  0.340  0.136  0.314  0.001  0.002  0.001  0.001  0.002  0.000  0.001  0.001  0.000  0.000  0.001  0.001  0.801
```

The filled states of r²SCAN, per eV and atom, summed from VASP's projections with a Gaussian of standard deviation 0.15 eV, and the two spectra in barns per eV and atom, are below. Rows with next to no filled states are left out.

| Binding energy (eV) | F s | F p | V s | V p | V d | V f | Dy p | Dy d | Pb s | Pb p | Pb d | Pb f | At 1.5 keV | At 6 keV |
| --- | --- | --- | --- | --- | --- | --- | --- | --- | --- | --- | --- | --- | --- | --- |
| -0.4 | 0.000 | 0.005 | 0.000 | 0.000 | 0.000 | 0.000 | 0.000 | 0.000 | 0.000 | 0.000 | 0.000 | 0.000 | 9.85 | 0.102 |
| -0.2 | 0.000 | 0.102 | 0.000 | 0.000 | 0.000 | 0.000 | 0.000 | 0.000 | 0.000 | 0.000 | 0.001 | 0.000 | 33.5 | 0.344 |
| 0.0 | 0.000 | 0.448 | 0.000 | 0.000 | 0.001 | 0.001 | 0.000 | 0.001 | 0.000 | 0.000 | 0.002 | 0.001 | 73.2 | 0.752 |
| 0.2 | 0.000 | 0.683 | 0.000 | 0.000 | 0.002 | 0.002 | 0.001 | 0.002 | 0.000 | 0.000 | 0.002 | 0.001 | 119 | 1.28 |
| 0.4 | 0.000 | 0.916 | 0.000 | 0.001 | 0.003 | 0.004 | 0.002 | 0.003 | 0.000 | 0.001 | 0.004 | 0.002 | 167 | 1.95 |
| 0.6 | 0.001 | 1.203 | 0.000 | 0.002 | 0.003 | 0.012 | 0.003 | 0.005 | 0.001 | 0.001 | 0.007 | 0.003 | 214 | 2.69 |
| 0.8 | 0.001 | 1.406 | 0.000 | 0.004 | 0.005 | 0.020 | 0.004 | 0.006 | 0.001 | 0.002 | 0.009 | 0.003 | 242 | 3.19 |
| 1.0 | 0.001 | 1.274 | 0.000 | 0.004 | 0.005 | 0.022 | 0.004 | 0.007 | 0.001 | 0.002 | 0.008 | 0.004 | 242 | 3.37 |
| 1.2 | 0.001 | 1.074 | 0.000 | 0.005 | 0.005 | 0.023 | 0.005 | 0.008 | 0.001 | 0.001 | 0.008 | 0.004 | 233 | 3.51 |
| 1.4 | 0.002 | 1.053 | 0.001 | 0.006 | 0.005 | 0.025 | 0.006 | 0.011 | 0.001 | 0.002 | 0.010 | 0.004 | 230 | 3.76 |
| 1.6 | 0.002 | 1.038 | 0.001 | 0.008 | 0.007 | 0.028 | 0.007 | 0.013 | 0.001 | 0.002 | 0.010 | 0.004 | 224 | 3.87 |
| 1.8 | 0.002 | 0.874 | 0.001 | 0.011 | 0.008 | 0.024 | 0.007 | 0.013 | 0.000 | 0.002 | 0.008 | 0.003 | 207 | 3.71 |
| 2.0 | 0.003 | 0.709 | 0.002 | 0.018 | 0.008 | 0.017 | 0.006 | 0.014 | 0.000 | 0.002 | 0.006 | 0.003 | 189 | 3.49 |
| 2.2 | 0.003 | 0.652 | 0.003 | 0.027 | 0.008 | 0.011 | 0.005 | 0.015 | 0.001 | 0.003 | 0.006 | 0.002 | 180 | 3.4 |
| 2.4 | 0.004 | 0.635 | 0.004 | 0.039 | 0.009 | 0.007 | 0.004 | 0.015 | 0.001 | 0.004 | 0.006 | 0.002 | 174 | 3.29 |
| 2.6 | 0.004 | 0.560 | 0.004 | 0.042 | 0.015 | 0.005 | 0.003 | 0.012 | 0.001 | 0.005 | 0.004 | 0.001 | 164 | 3.11 |
| 2.8 | 0.004 | 0.518 | 0.006 | 0.043 | 0.029 | 0.004 | 0.002 | 0.009 | 0.000 | 0.010 | 0.002 | 0.001 | 157 | 3.07 |
| 3.0 | 0.004 | 0.521 | 0.012 | 0.031 | 0.052 | 0.004 | 0.003 | 0.008 | 0.000 | 0.016 | 0.001 | 0.001 | 157 | 3.32 |
| 3.2 | 0.005 | 0.565 | 0.017 | 0.016 | 0.077 | 0.003 | 0.003 | 0.010 | 0.000 | 0.025 | 0.001 | 0.001 | 160 | 3.62 |
| 3.4 | 0.004 | 0.521 | 0.012 | 0.007 | 0.081 | 0.002 | 0.003 | 0.010 | 0.000 | 0.029 | 0.001 | 0.001 | 155 | 3.54 |
| 3.6 | 0.003 | 0.507 | 0.014 | 0.003 | 0.118 | 0.002 | 0.002 | 0.008 | 0.000 | 0.018 | 0.001 | 0.001 | 146 | 3.09 |
| 3.8 | 0.004 | 0.514 | 0.026 | 0.003 | 0.145 | 0.002 | 0.002 | 0.006 | 0.001 | 0.008 | 0.000 | 0.000 | 132 | 2.51 |
| 4.0 | 0.004 | 0.372 | 0.022 | 0.002 | 0.119 | 0.001 | 0.001 | 0.005 | 0.000 | 0.003 | 0.000 | 0.000 | 105 | 1.86 |
| 4.2 | 0.003 | 0.187 | 0.006 | 0.001 | 0.081 | 0.001 | 0.001 | 0.002 | 0.001 | 0.001 | 0.000 | 0.000 | 78.6 | 1.25 |
| 4.4 | 0.005 | 0.228 | 0.001 | 0.001 | 0.127 | 0.000 | 0.001 | 0.003 | 0.001 | 0.001 | 0.000 | 0.000 | 64.5 | 0.904 |
| 4.6 | 0.004 | 0.209 | 0.001 | 0.001 | 0.120 | 0.000 | 0.001 | 0.002 | 0.001 | 0.001 | 0.000 | 0.000 | 50.5 | 0.65 |
| 4.8 | 0.001 | 0.072 | 0.000 | 0.000 | 0.042 | 0.000 | 0.000 | 0.001 | 0.000 | 0.000 | 0.000 | 0.000 | 28.4 | 0.35 |
| 5.0 | 0.000 | 0.006 | 0.000 | 0.000 | 0.004 | 0.000 | 0.000 | 0.000 | 0.000 | 0.000 | 0.000 | 0.000 | 10 | 0.12 |
| 5.8 | 0.000 | 0.004 | 0.000 | 0.000 | 0.000 | 0.000 | 0.000 | 0.000 | 0.003 | 0.000 | 0.000 | 0.000 | 17 | 1.02 |
| 6.0 | 0.003 | 0.034 | 0.000 | 0.000 | 0.001 | 0.000 | 0.001 | 0.001 | 0.032 | 0.000 | 0.000 | 0.000 | 42.7 | 2.57 |
| 6.2 | 0.007 | 0.076 | 0.000 | 0.000 | 0.002 | 0.000 | 0.001 | 0.001 | 0.073 | 0.000 | 0.000 | 0.000 | 63.1 | 3.8 |
| 6.4 | 0.005 | 0.058 | 0.000 | 0.000 | 0.001 | 0.000 | 0.001 | 0.001 | 0.057 | 0.000 | 0.000 | 0.000 | 55.8 | 3.36 |
| 6.6 | 0.001 | 0.014 | 0.000 | 0.000 | 0.000 | 0.000 | 0.000 | 0.000 | 0.014 | 0.000 | 0.000 | 0.000 | 29.5 | 1.78 |
| 6.8 | 0.000 | 0.001 | 0.000 | 0.000 | 0.000 | 0.000 | 0.000 | 0.000 | 0.001 | 0.000 | 0.000 | 0.000 | 9.22 | 0.557 |
| 13.4 | 0.000 | 0.000 | 0.000 | 0.000 | 0.000 | 0.000 | 0.000 | 0.000 | 0.000 | 0.000 | 0.001 | 0.000 | 59.5 | 2.34 |
| 13.6 | 0.001 | 0.001 | 0.000 | 0.000 | 0.000 | 0.000 | 0.000 | 0.000 | 0.000 | 0.000 | 0.019 | 0.000 | 269 | 10.6 |
| 13.8 | 0.008 | 0.003 | 0.000 | 0.000 | 0.000 | 0.000 | 0.000 | 0.000 | 0.000 | 0.000 | 0.128 | 0.000 | 826 | 32.6 |
| 14.0 | 0.016 | 0.007 | 0.000 | 0.000 | 0.000 | 0.000 | 0.001 | 0.000 | 0.000 | 0.000 | 0.415 | 0.000 | 1750 | 69 |
| 14.2 | 0.022 | 0.011 | 0.000 | 0.000 | 0.000 | 0.000 | 0.002 | 0.000 | 0.000 | 0.000 | 0.869 | 0.000 | 2430 | 96.4 |
| 14.4 | 0.011 | 0.006 | 0.000 | 0.000 | 0.000 | 0.000 | 0.001 | 0.000 | 0.000 | 0.000 | 0.689 | 0.000 | 2140 | 84.9 |
| 14.6 | 0.002 | 0.001 | 0.000 | 0.000 | 0.000 | 0.000 | 0.000 | 0.000 | 0.000 | 0.000 | 0.191 | 0.000 | 1160 | 45.9 |
| 14.8 | 0.000 | 0.000 | 0.000 | 0.000 | 0.000 | 0.000 | 0.000 | 0.000 | 0.000 | 0.000 | 0.014 | 0.000 | 377 | 15 |
| 17.8 | 0.001 | 0.000 | 0.000 | 0.000 | 0.000 | 0.000 | 0.002 | 0.000 | 0.000 | 0.000 | 0.000 | 0.000 | 35.3 | 1.72 |
| 18.0 | 0.014 | 0.000 | 0.000 | 0.000 | 0.000 | 0.000 | 0.030 | 0.000 | 0.000 | 0.000 | 0.000 | 0.000 | 93.6 | 4.57 |
| 18.2 | 0.039 | 0.001 | 0.000 | 0.000 | 0.000 | 0.000 | 0.083 | 0.000 | 0.000 | 0.000 | 0.000 | 0.000 | 142 | 6.96 |
| 18.4 | 0.019 | 0.000 | 0.000 | 0.000 | 0.000 | 0.000 | 0.040 | 0.000 | 0.000 | 0.000 | 0.000 | 0.000 | 171 | 8.6 |
| 18.6 | 0.012 | 0.001 | 0.000 | 0.000 | 0.000 | 0.000 | 0.043 | 0.000 | 0.000 | 0.000 | 0.001 | 0.000 | 319 | 16.6 |
| 18.8 | 0.070 | 0.003 | 0.000 | 0.000 | 0.000 | 0.000 | 0.277 | 0.000 | 0.000 | 0.001 | 0.004 | 0.000 | 656 | 34.6 |
| 19.0 | 0.129 | 0.006 | 0.000 | 0.001 | 0.001 | 0.001 | 0.541 | 0.000 | 0.001 | 0.001 | 0.006 | 0.000 | 924 | 49 |
| 19.2 | 0.093 | 0.005 | 0.000 | 0.001 | 0.001 | 0.001 | 0.435 | 0.000 | 0.001 | 0.001 | 0.004 | 0.000 | 836 | 44.6 |
| 19.4 | 0.033 | 0.002 | 0.000 | 0.001 | 0.000 | 0.000 | 0.182 | 0.000 | 0.000 | 0.000 | 0.001 | 0.000 | 494 | 26.5 |
| 19.6 | 0.005 | 0.000 | 0.000 | 0.000 | 0.000 | 0.000 | 0.029 | 0.000 | 0.000 | 0.000 | 0.000 | 0.000 | 190 | 10.3 |
| 19.8 | 0.000 | 0.000 | 0.000 | 0.000 | 0.000 | 0.000 | 0.001 | 0.000 | 0.000 | 0.000 | 0.000 | 0.000 | 46.4 | 2.52 |
| 20.4 | 0.004 | 0.000 | 0.000 | 0.000 | 0.000 | 0.000 | 0.000 | 0.000 | 0.000 | 0.000 | 0.000 | 0.000 | 52.9 | 1.28 |
| 20.6 | 0.059 | 0.000 | 0.000 | 0.000 | 0.000 | 0.000 | 0.001 | 0.000 | 0.001 | 0.001 | 0.003 | 0.000 | 167 | 3.98 |
| 20.8 | 0.206 | 0.001 | 0.000 | 0.004 | 0.001 | 0.002 | 0.005 | 0.001 | 0.001 | 0.002 | 0.006 | 0.001 | 353 | 8.28 |
| 21.0 | 0.338 | 0.001 | 0.000 | 0.012 | 0.002 | 0.006 | 0.009 | 0.001 | 0.001 | 0.001 | 0.004 | 0.000 | 575 | 13.3 |
| 21.2 | 0.456 | 0.001 | 0.000 | 0.010 | 0.003 | 0.005 | 0.010 | 0.002 | 0.000 | 0.001 | 0.005 | 0.001 | 849 | 19.5 |
| 21.4 | 0.724 | 0.001 | 0.001 | 0.015 | 0.011 | 0.008 | 0.019 | 0.003 | 0.001 | 0.002 | 0.009 | 0.001 | 1180 | 27.4 |
| 21.6 | 0.988 | 0.003 | 0.003 | 0.028 | 0.024 | 0.014 | 0.030 | 0.003 | 0.002 | 0.003 | 0.011 | 0.001 | 1440 | 33.8 |
| 21.8 | 0.864 | 0.003 | 0.006 | 0.028 | 0.027 | 0.014 | 0.047 | 0.001 | 0.002 | 0.002 | 0.007 | 0.001 | 1510 | 36.8 |
| 22.0 | 0.830 | 0.003 | 0.009 | 0.023 | 0.037 | 0.011 | 0.087 | 0.001 | 0.001 | 0.002 | 0.005 | 0.000 | 1470 | 37.8 |
| 22.2 | 0.787 | 0.003 | 0.010 | 0.012 | 0.034 | 0.006 | 0.124 | 0.000 | 0.002 | 0.002 | 0.006 | 0.001 | 1310 | 35.4 |
| 22.4 | 0.501 | 0.002 | 0.013 | 0.003 | 0.013 | 0.002 | 0.090 | 0.000 | 0.003 | 0.001 | 0.003 | 0.000 | 964 | 26.9 |
| 22.6 | 0.262 | 0.001 | 0.015 | 0.000 | 0.002 | 0.001 | 0.036 | 0.000 | 0.002 | 0.000 | 0.001 | 0.000 | 555 | 15.5 |
| 22.8 | 0.071 | 0.000 | 0.005 | 0.000 | 0.000 | 0.000 | 0.007 | 0.000 | 0.000 | 0.000 | 0.000 | 0.000 | 237 | 6.51 |
| 23.0 | 0.005 | 0.000 | 0.000 | 0.000 | 0.000 | 0.000 | 0.000 | 0.000 | 0.000 | 0.000 | 0.000 | 0.000 | 69.1 | 1.87 |

The peaks at 1.5 keV are below. A peak's place in LAK is the energy that has the same share of the electrons above it.

| Phase | Binding energy (eV) | In LAK (eV) | Height (b/eV per atom) | Made of |
| --- | --- | --- | --- | --- |
| S1 | 0.9 ± <0.1 | 0.9 | 245 | F p 77%, Pb d 13% |
| S1 | 6.3 ± 0.1 | 6.2 | 63.2 | Pb s 70%, F p 12%, F s 12% |
| S1 | 14.2 ± 0.2 | 14.4 | 2430 | Pb d 99% |
| S1 | 19.1 ± <0.1 | 19.1 | 928 | Dy p 83%, F s 15% |
| S1 | 21.8 ± 0.6 | 22.4 | 1510 | F s 89% |

### DyPbF7, a competing phase

In r²SCAN, on a 5×3×3 mesh, the highest filled level is at -2.6118 eV. The settings and the last cycles are below, and then, as a sample of VASP's projections, those of the highest filled band at the first k-point. The atoms are 28 F, 4 Dy, 4 Pb, in that order.

```
ENCUT = 500
ISMEAR = 0
SIGMA = 0.03
METAGGA = R2SCAN
LORBIT = 1
RWIGS = 0.85 1.45 1.45

       N       E                     dE             d eps       ncg     rms          rms(c)
DAV:   6    -0.552640418042E+03    0.36235E-03   -0.51128E-04  8276   0.162E-01    0.382E-02
DAV:   7    -0.552640419282E+03   -0.12399E-05   -0.49762E-05  4084   0.653E-02
   1 F= -.55264042E+03 E0= -.55264042E+03  d E =-.195658E-13

band   148 # energy   -2.61181150 # occ.  2.00000000
ion      s     py     pz     px    dxy    dyz    dz2    dxz  x2-y2  fy3x2   fxyz   fyz2    fz3   fxz2   fzx2    fx3    tot
    1  0.000  0.004  0.001  0.005  0.000  0.000  0.000  0.000  0.000  0.000  0.000  0.000  0.000  0.000  0.000  0.000  0.010
    2  0.000  0.004  0.001  0.005  0.000  0.000  0.000  0.000  0.000  0.000  0.000  0.000  0.000  0.000  0.000  0.000  0.010
    3  0.000  0.004  0.001  0.005  0.000  0.000  0.000  0.000  0.000  0.000  0.000  0.000  0.000  0.000  0.000  0.000  0.010
    4  0.000  0.004  0.001  0.005  0.000  0.000  0.000  0.000  0.000  0.000  0.000  0.000  0.000  0.000  0.000  0.000  0.010
    5  0.000  0.000  0.003  0.001  0.000  0.000  0.000  0.000  0.000  0.000  0.000  0.000  0.000  0.000  0.000  0.000  0.004
    6  0.000  0.000  0.003  0.001  0.000  0.000  0.000  0.000  0.000  0.000  0.000  0.000  0.000  0.000  0.000  0.000  0.004
    7  0.000  0.000  0.003  0.001  0.000  0.000  0.000  0.000  0.000  0.000  0.000  0.000  0.000  0.000  0.000  0.000  0.004
    8  0.000  0.000  0.003  0.001  0.000  0.000  0.000  0.000  0.000  0.000  0.000  0.000  0.000  0.000  0.000  0.000  0.004
    9  0.000  0.000  0.001  0.000  0.000  0.000  0.000  0.000  0.000  0.000  0.000  0.000  0.000  0.000  0.000  0.000  0.001
   10  0.000  0.000  0.001  0.000  0.000  0.000  0.000  0.000  0.000  0.000  0.000  0.000  0.000  0.000  0.000  0.000  0.001
   11  0.000  0.000  0.001  0.000  0.000  0.000  0.000  0.000  0.000  0.000  0.000  0.000  0.000  0.000  0.000  0.000  0.001
   12  0.000  0.000  0.001  0.000  0.000  0.000  0.000  0.000  0.000  0.000  0.000  0.000  0.000  0.000  0.000  0.000  0.001
   13  0.000  0.015  0.000  0.000  0.000  0.000  0.000  0.000  0.000  0.000  0.000  0.000  0.000  0.000  0.000  0.000  0.015
   14  0.000  0.015  0.000  0.000  0.000  0.000  0.000  0.000  0.000  0.000  0.000  0.000  0.000  0.000  0.000  0.000  0.015
   15  0.000  0.015  0.000  0.000  0.000  0.000  0.000  0.000  0.000  0.000  0.000  0.000  0.000  0.000  0.000  0.000  0.015
   16  0.000  0.015  0.000  0.000  0.000  0.000  0.000  0.000  0.000  0.000  0.000  0.000  0.000  0.000  0.000  0.000  0.015
   17  0.000  0.000  0.000  0.000  0.000  0.000  0.000  0.000  0.000  0.000  0.000  0.000  0.000  0.000  0.000  0.000  0.001
   18  0.000  0.000  0.000  0.000  0.000  0.000  0.000  0.000  0.000  0.000  0.000  0.000  0.000  0.000  0.000  0.000  0.001
   19  0.000  0.000  0.000  0.000  0.000  0.000  0.000  0.000  0.000  0.000  0.000  0.000  0.000  0.000  0.000  0.000  0.001
   20  0.000  0.000  0.000  0.000  0.000  0.000  0.000  0.000  0.000  0.000  0.000  0.000  0.000  0.000  0.000  0.000  0.001
   21  0.000  0.003  0.001  0.000  0.000  0.000  0.000  0.000  0.000  0.000  0.000  0.000  0.000  0.000  0.000  0.000  0.004
   22  0.000  0.003  0.001  0.000  0.000  0.000  0.000  0.000  0.000  0.000  0.000  0.000  0.000  0.000  0.000  0.000  0.004
   23  0.000  0.003  0.001  0.000  0.000  0.000  0.000  0.000  0.000  0.000  0.000  0.000  0.000  0.000  0.000  0.000  0.004
   24  0.000  0.003  0.001  0.000  0.000  0.000  0.000  0.000  0.000  0.000  0.000  0.000  0.000  0.000  0.000  0.000  0.004
   25  0.000  0.095  0.035  0.033  0.000  0.000  0.000  0.000  0.000  0.000  0.000  0.000  0.000  0.000  0.000  0.000  0.164
   26  0.000  0.095  0.035  0.033  0.000  0.000  0.000  0.000  0.000  0.000  0.000  0.000  0.000  0.000  0.000  0.000  0.164
   27  0.000  0.095  0.035  0.033  0.000  0.000  0.000  0.000  0.000  0.000  0.000  0.000  0.000  0.000  0.000  0.000  0.164
   28  0.000  0.095  0.035  0.033  0.000  0.000  0.000  0.000  0.000  0.000  0.000  0.000  0.000  0.000  0.000  0.000  0.164
   29  0.000  0.000  0.000  0.000  0.000  0.000  0.000  0.000  0.000  0.000  0.000  0.000  0.000  0.000  0.000  0.000  0.001
   30  0.000  0.000  0.000  0.000  0.000  0.000  0.000  0.000  0.000  0.000  0.000  0.000  0.000  0.000  0.000  0.000  0.001
   31  0.000  0.000  0.000  0.000  0.000  0.000  0.000  0.000  0.000  0.000  0.000  0.000  0.000  0.000  0.000  0.000  0.001
   32  0.000  0.000  0.000  0.000  0.000  0.000  0.000  0.000  0.000  0.000  0.000  0.000  0.000  0.000  0.000  0.000  0.001
   33  0.000  0.000  0.000  0.000  0.000  0.000  0.000  0.000  0.000  0.000  0.000  0.000  0.000  0.000  0.000  0.000  0.001
   34  0.000  0.000  0.000  0.000  0.000  0.000  0.000  0.000  0.000  0.000  0.000  0.000  0.000  0.000  0.000  0.000  0.001
   35  0.000  0.000  0.000  0.000  0.000  0.000  0.000  0.000  0.000  0.000  0.000  0.000  0.000  0.000  0.000  0.000  0.001
   36  0.000  0.000  0.000  0.000  0.000  0.000  0.000  0.000  0.000  0.000  0.000  0.000  0.000  0.000  0.000  0.000  0.001
tot    0.001  0.471  0.165  0.159  0.001  0.000  0.000  0.000  0.000  0.000  0.000  0.000  0.000  0.000  0.001  0.001  0.802
```

In LAK, on a 5×3×3 mesh, the highest filled level is at -2.5955 eV. The settings and the last cycles are below, and then, as a sample of VASP's projections, those of the highest filled band at the first k-point. The atoms are 28 F, 4 Dy, 4 Pb, in that order.

```
ENCUT = 500
ISMEAR = 0
SIGMA = 0.03
METAGGA = LAK
LORBIT = 1
RWIGS = 0.85 1.45 1.45

       N       E                     dE             d eps       ncg     rms          rms(c)
DAV:   9     0.270254013998E+03   -0.12773E-03   -0.29329E-05  3820   0.470E-02    0.319E-03
DAV:  10     0.270253991853E+03   -0.22145E-04   -0.21313E-05  3972   0.431E-02
   1 F= 0.27025399E+03 E0= 0.27025399E+03  d E =-.449744E-17

band   148 # energy   -2.59546700 # occ.  2.00000000
ion      s     py     pz     px    dxy    dyz    dz2    dxz  x2-y2  fy3x2   fxyz   fyz2    fz3   fxz2   fzx2    fx3    tot
    1  0.000  0.004  0.001  0.005  0.000  0.000  0.000  0.000  0.000  0.000  0.000  0.000  0.000  0.000  0.000  0.000  0.010
    2  0.000  0.004  0.001  0.005  0.000  0.000  0.000  0.000  0.000  0.000  0.000  0.000  0.000  0.000  0.000  0.000  0.010
    3  0.000  0.004  0.001  0.005  0.000  0.000  0.000  0.000  0.000  0.000  0.000  0.000  0.000  0.000  0.000  0.000  0.010
    4  0.000  0.004  0.001  0.005  0.000  0.000  0.000  0.000  0.000  0.000  0.000  0.000  0.000  0.000  0.000  0.000  0.010
    5  0.000  0.000  0.003  0.001  0.000  0.000  0.000  0.000  0.000  0.000  0.000  0.000  0.000  0.000  0.000  0.000  0.004
    6  0.000  0.000  0.003  0.001  0.000  0.000  0.000  0.000  0.000  0.000  0.000  0.000  0.000  0.000  0.000  0.000  0.004
    7  0.000  0.000  0.003  0.001  0.000  0.000  0.000  0.000  0.000  0.000  0.000  0.000  0.000  0.000  0.000  0.000  0.004
    8  0.000  0.000  0.003  0.001  0.000  0.000  0.000  0.000  0.000  0.000  0.000  0.000  0.000  0.000  0.000  0.000  0.004
    9  0.000  0.000  0.001  0.000  0.000  0.000  0.000  0.000  0.000  0.000  0.000  0.000  0.000  0.000  0.000  0.000  0.001
   10  0.000  0.000  0.001  0.000  0.000  0.000  0.000  0.000  0.000  0.000  0.000  0.000  0.000  0.000  0.000  0.000  0.001
   11  0.000  0.000  0.001  0.000  0.000  0.000  0.000  0.000  0.000  0.000  0.000  0.000  0.000  0.000  0.000  0.000  0.001
   12  0.000  0.000  0.001  0.000  0.000  0.000  0.000  0.000  0.000  0.000  0.000  0.000  0.000  0.000  0.000  0.000  0.001
   13  0.000  0.015  0.000  0.000  0.000  0.000  0.000  0.000  0.000  0.000  0.000  0.000  0.000  0.000  0.000  0.000  0.015
   14  0.000  0.015  0.000  0.000  0.000  0.000  0.000  0.000  0.000  0.000  0.000  0.000  0.000  0.000  0.000  0.000  0.015
   15  0.000  0.015  0.000  0.000  0.000  0.000  0.000  0.000  0.000  0.000  0.000  0.000  0.000  0.000  0.000  0.000  0.015
   16  0.000  0.015  0.000  0.000  0.000  0.000  0.000  0.000  0.000  0.000  0.000  0.000  0.000  0.000  0.000  0.000  0.015
   17  0.000  0.000  0.000  0.000  0.000  0.000  0.000  0.000  0.000  0.000  0.000  0.000  0.000  0.000  0.000  0.000  0.001
   18  0.000  0.000  0.000  0.000  0.000  0.000  0.000  0.000  0.000  0.000  0.000  0.000  0.000  0.000  0.000  0.000  0.001
   19  0.000  0.000  0.000  0.000  0.000  0.000  0.000  0.000  0.000  0.000  0.000  0.000  0.000  0.000  0.000  0.000  0.001
   20  0.000  0.000  0.000  0.000  0.000  0.000  0.000  0.000  0.000  0.000  0.000  0.000  0.000  0.000  0.000  0.000  0.001
   21  0.000  0.003  0.001  0.000  0.000  0.000  0.000  0.000  0.000  0.000  0.000  0.000  0.000  0.000  0.000  0.000  0.004
   22  0.000  0.003  0.001  0.000  0.000  0.000  0.000  0.000  0.000  0.000  0.000  0.000  0.000  0.000  0.000  0.000  0.004
   23  0.000  0.003  0.001  0.000  0.000  0.000  0.000  0.000  0.000  0.000  0.000  0.000  0.000  0.000  0.000  0.000  0.004
   24  0.000  0.003  0.001  0.000  0.000  0.000  0.000  0.000  0.000  0.000  0.000  0.000  0.000  0.000  0.000  0.000  0.004
   25  0.000  0.094  0.036  0.033  0.000  0.000  0.000  0.000  0.000  0.000  0.000  0.000  0.000  0.000  0.000  0.000  0.163
   26  0.000  0.094  0.036  0.033  0.000  0.000  0.000  0.000  0.000  0.000  0.000  0.000  0.000  0.000  0.000  0.000  0.163
   27  0.000  0.094  0.036  0.033  0.000  0.000  0.000  0.000  0.000  0.000  0.000  0.000  0.000  0.000  0.000  0.000  0.163
   28  0.000  0.094  0.036  0.033  0.000  0.000  0.000  0.000  0.000  0.000  0.000  0.000  0.000  0.000  0.000  0.000  0.163
   29  0.000  0.000  0.000  0.000  0.000  0.000  0.000  0.000  0.000  0.000  0.000  0.000  0.000  0.000  0.000  0.000  0.001
   30  0.000  0.000  0.000  0.000  0.000  0.000  0.000  0.000  0.000  0.000  0.000  0.000  0.000  0.000  0.000  0.000  0.001
   31  0.000  0.000  0.000  0.000  0.000  0.000  0.000  0.000  0.000  0.000  0.000  0.000  0.000  0.000  0.000  0.000  0.001
   32  0.000  0.000  0.000  0.000  0.000  0.000  0.000  0.000  0.000  0.000  0.000  0.000  0.000  0.000  0.000  0.000  0.001
   33  0.000  0.000  0.000  0.000  0.000  0.000  0.000  0.000  0.000  0.000  0.000  0.000  0.000  0.000  0.000  0.000  0.001
   34  0.000  0.000  0.000  0.000  0.000  0.000  0.000  0.000  0.000  0.000  0.000  0.000  0.000  0.000  0.000  0.000  0.001
   35  0.000  0.000  0.000  0.000  0.000  0.000  0.000  0.000  0.000  0.000  0.000  0.000  0.000  0.000  0.000  0.000  0.001
   36  0.000  0.000  0.000  0.000  0.000  0.000  0.000  0.000  0.000  0.000  0.000  0.000  0.000  0.000  0.000  0.000  0.001
tot    0.001  0.471  0.166  0.158  0.001  0.000  0.000  0.000  0.000  0.000  0.000  0.000  0.000  0.000  0.001  0.001  0.801
```

The filled states of r²SCAN, per eV and atom, summed from VASP's projections with a Gaussian of standard deviation 0.15 eV, and the two spectra in barns per eV and atom, are below. Rows with next to no filled states are left out.

| Binding energy (eV) | F s | F p | Dy s | Dy p | Dy d | Dy f | Pb s | Pb p | Pb d | Pb f | At 1.5 keV | At 6 keV |
| --- | --- | --- | --- | --- | --- | --- | --- | --- | --- | --- | --- | --- |
| -0.4 | 0.000 | 0.005 | 0.000 | 0.000 | 0.000 | 0.000 | 0.000 | 0.000 | 0.000 | 0.000 | 12.8 | 0.136 |
| -0.2 | 0.000 | 0.121 | 0.000 | 0.000 | 0.000 | 0.000 | 0.000 | 0.000 | 0.000 | 0.000 | 48.5 | 0.572 |
| 0.0 | 0.000 | 0.597 | 0.000 | 0.001 | 0.002 | 0.001 | 0.000 | 0.000 | 0.003 | 0.001 | 122 | 1.62 |
| 0.2 | 0.000 | 1.131 | 0.000 | 0.002 | 0.004 | 0.002 | 0.000 | 0.001 | 0.012 | 0.003 | 218 | 3.28 |
| 0.4 | 0.001 | 1.552 | 0.000 | 0.004 | 0.005 | 0.002 | 0.000 | 0.002 | 0.023 | 0.006 | 302 | 4.96 |
| 0.6 | 0.001 | 1.637 | 0.000 | 0.005 | 0.006 | 0.003 | 0.001 | 0.002 | 0.026 | 0.009 | 344 | 6.02 |
| 0.8 | 0.001 | 1.524 | 0.001 | 0.007 | 0.007 | 0.004 | 0.001 | 0.003 | 0.025 | 0.009 | 352 | 6.6 |
| 1.0 | 0.002 | 1.367 | 0.001 | 0.011 | 0.011 | 0.006 | 0.001 | 0.003 | 0.025 | 0.009 | 351 | 7.15 |
| 1.2 | 0.002 | 1.325 | 0.002 | 0.015 | 0.018 | 0.006 | 0.001 | 0.003 | 0.026 | 0.009 | 350 | 7.68 |
| 1.4 | 0.003 | 1.232 | 0.003 | 0.015 | 0.021 | 0.005 | 0.001 | 0.004 | 0.024 | 0.009 | 342 | 7.87 |
| 1.6 | 0.003 | 1.092 | 0.005 | 0.013 | 0.025 | 0.004 | 0.001 | 0.005 | 0.022 | 0.008 | 325 | 7.68 |
| 1.8 | 0.003 | 1.004 | 0.006 | 0.010 | 0.032 | 0.003 | 0.001 | 0.005 | 0.023 | 0.006 | 298 | 7.1 |
| 2.0 | 0.002 | 0.832 | 0.005 | 0.006 | 0.037 | 0.001 | 0.001 | 0.004 | 0.021 | 0.005 | 242 | 5.77 |
| 2.2 | 0.001 | 0.468 | 0.003 | 0.002 | 0.024 | 0.000 | 0.000 | 0.002 | 0.012 | 0.002 | 156 | 3.69 |
| 2.4 | 0.000 | 0.098 | 0.000 | 0.000 | 0.005 | 0.000 | 0.000 | 0.000 | 0.002 | 0.000 | 79.4 | 1.99 |
| 2.6 | 0.000 | 0.048 | 0.000 | 0.001 | 0.001 | 0.000 | 0.000 | 0.006 | 0.000 | 0.001 | 64.6 | 2.07 |
| 2.8 | 0.002 | 0.301 | 0.001 | 0.003 | 0.009 | 0.001 | 0.000 | 0.041 | 0.001 | 0.004 | 115 | 4.1 |
| 3.0 | 0.005 | 0.631 | 0.002 | 0.006 | 0.022 | 0.002 | 0.001 | 0.086 | 0.001 | 0.008 | 177 | 6.36 |
| 3.2 | 0.004 | 0.642 | 0.005 | 0.006 | 0.023 | 0.002 | 0.001 | 0.086 | 0.001 | 0.007 | 187 | 6.8 |
| 3.4 | 0.002 | 0.420 | 0.007 | 0.003 | 0.013 | 0.001 | 0.000 | 0.056 | 0.001 | 0.005 | 138 | 5.08 |
| 3.6 | 0.001 | 0.126 | 0.003 | 0.001 | 0.003 | 0.000 | 0.000 | 0.017 | 0.000 | 0.001 | 69.1 | 2.59 |
| 3.8 | 0.000 | 0.011 | 0.000 | 0.000 | 0.000 | 0.000 | 0.000 | 0.002 | 0.000 | 0.000 | 22.5 | 0.855 |
| 5.6 | 0.000 | 0.002 | 0.000 | 0.000 | 0.000 | 0.000 | 0.002 | 0.000 | 0.000 | 0.000 | 27.1 | 1.63 |
| 5.8 | 0.004 | 0.042 | 0.000 | 0.001 | 0.001 | 0.000 | 0.041 | 0.000 | 0.000 | 0.000 | 84.2 | 5.08 |
| 6.0 | 0.017 | 0.179 | 0.001 | 0.003 | 0.004 | 0.001 | 0.174 | 0.000 | 0.000 | 0.000 | 146 | 8.8 |
| 6.2 | 0.015 | 0.165 | 0.001 | 0.003 | 0.004 | 0.001 | 0.159 | 0.000 | 0.000 | 0.000 | 141 | 8.53 |
| 6.4 | 0.003 | 0.035 | 0.000 | 0.001 | 0.001 | 0.000 | 0.034 | 0.000 | 0.000 | 0.000 | 77 | 4.65 |
| 6.6 | 0.000 | 0.002 | 0.000 | 0.000 | 0.000 | 0.000 | 0.002 | 0.000 | 0.000 | 0.000 | 23.6 | 1.43 |
| 13.4 | 0.001 | 0.000 | 0.000 | 0.000 | 0.000 | 0.000 | 0.000 | 0.000 | 0.015 | 0.000 | 622 | 24.5 |
| 13.6 | 0.021 | 0.009 | 0.000 | 0.002 | 0.000 | 0.000 | 0.000 | 0.000 | 0.295 | 0.000 | 2040 | 80.5 |
| 13.8 | 0.069 | 0.033 | 0.000 | 0.006 | 0.001 | 0.000 | 0.000 | 0.000 | 1.166 | 0.000 | 4160 | 164 |
| 14.0 | 0.041 | 0.024 | 0.000 | 0.003 | 0.000 | 0.000 | 0.000 | 0.000 | 1.828 | 0.000 | 5470 | 217 |
| 14.2 | 0.005 | 0.008 | 0.000 | 0.000 | 0.000 | 0.000 | 0.000 | 0.000 | 1.540 | 0.000 | 4600 | 182 |
| 14.4 | 0.000 | 0.001 | 0.000 | 0.000 | 0.000 | 0.000 | 0.000 | 0.000 | 0.299 | 0.000 | 2340 | 93.1 |
| 14.6 | 0.000 | 0.000 | 0.000 | 0.000 | 0.000 | 0.000 | 0.000 | 0.000 | 0.010 | 0.000 | 687 | 27.3 |
| 17.6 | 0.001 | 0.000 | 0.000 | 0.002 | 0.000 | 0.000 | 0.000 | 0.000 | 0.000 | 0.000 | 74.4 | 3.73 |
| 17.8 | 0.018 | 0.000 | 0.000 | 0.047 | 0.000 | 0.000 | 0.000 | 0.000 | 0.000 | 0.000 | 258 | 12.9 |
| 18.0 | 0.099 | 0.002 | 0.000 | 0.255 | 0.001 | 0.000 | 0.000 | 0.000 | 0.002 | 0.000 | 507 | 25.5 |
| 18.2 | 0.126 | 0.003 | 0.000 | 0.328 | 0.001 | 0.000 | 0.000 | 0.000 | 0.003 | 0.000 | 598 | 30.2 |
| 18.4 | 0.042 | 0.001 | 0.000 | 0.117 | 0.000 | 0.000 | 0.000 | 0.000 | 0.001 | 0.000 | 554 | 28.7 |
| 18.6 | 0.038 | 0.003 | 0.000 | 0.208 | 0.000 | 0.000 | 0.000 | 0.001 | 0.003 | 0.000 | 704 | 37.9 |
| 18.8 | 0.094 | 0.008 | 0.000 | 0.573 | 0.000 | 0.000 | 0.001 | 0.002 | 0.008 | 0.000 | 1010 | 55.3 |
| 19.0 | 0.085 | 0.009 | 0.000 | 0.634 | 0.000 | 0.000 | 0.001 | 0.001 | 0.008 | 0.000 | 1050 | 58.1 |
| 19.2 | 0.039 | 0.005 | 0.000 | 0.329 | 0.000 | 0.000 | 0.001 | 0.001 | 0.004 | 0.000 | 711 | 39.3 |
| 19.4 | 0.005 | 0.001 | 0.000 | 0.041 | 0.000 | 0.000 | 0.000 | 0.000 | 0.000 | 0.000 | 295 | 16.4 |
| 19.6 | 0.000 | 0.000 | 0.000 | 0.001 | 0.000 | 0.000 | 0.000 | 0.000 | 0.000 | 0.000 | 71.7 | 3.99 |
| 20.6 | 0.018 | 0.000 | 0.000 | 0.002 | 0.000 | 0.000 | 0.000 | 0.000 | 0.000 | 0.000 | 172 | 4.33 |
| 20.8 | 0.212 | 0.000 | 0.000 | 0.019 | 0.002 | 0.001 | 0.000 | 0.002 | 0.002 | 0.001 | 500 | 12.4 |
| 21.0 | 0.587 | 0.001 | 0.001 | 0.041 | 0.005 | 0.001 | 0.002 | 0.005 | 0.006 | 0.002 | 972 | 23.8 |
| 21.2 | 0.905 | 0.002 | 0.001 | 0.026 | 0.004 | 0.001 | 0.003 | 0.011 | 0.017 | 0.004 | 1390 | 33.8 |
| 21.4 | 1.045 | 0.002 | 0.001 | 0.024 | 0.004 | 0.001 | 0.005 | 0.011 | 0.034 | 0.004 | 1590 | 39.3 |
| 21.6 | 0.798 | 0.002 | 0.001 | 0.051 | 0.002 | 0.000 | 0.006 | 0.006 | 0.029 | 0.002 | 1600 | 42.1 |
| 21.8 | 0.809 | 0.001 | 0.001 | 0.138 | 0.001 | 0.000 | 0.006 | 0.006 | 0.027 | 0.002 | 1590 | 45.1 |
| 22.0 | 0.847 | 0.001 | 0.000 | 0.196 | 0.000 | 0.000 | 0.009 | 0.004 | 0.025 | 0.002 | 1410 | 42.2 |
| 22.2 | 0.429 | 0.000 | 0.000 | 0.105 | 0.000 | 0.000 | 0.007 | 0.002 | 0.010 | 0.000 | 924 | 28.2 |
| 22.4 | 0.064 | 0.000 | 0.000 | 0.015 | 0.000 | 0.000 | 0.001 | 0.000 | 0.001 | 0.000 | 388 | 12 |
| 22.6 | 0.002 | 0.000 | 0.000 | 0.001 | 0.000 | 0.000 | 0.000 | 0.000 | 0.000 | 0.000 | 98.1 | 3.03 |

The peaks at 1.5 keV are below. A peak's place in LAK is the energy that has the same share of the electrons above it.

| Phase | Binding energy (eV) | In LAK (eV) | Height (b/eV per atom) | Made of |
| --- | --- | --- | --- | --- |
| DyPbF7 | 0.8 ± <0.1 | 0.8 | 352 | F p 63%, Pb d 28% |
| DyPbF7 | 3.1 ± <0.1 | 3.1 | 190 | F p 42%, Pb p 34%, Dy d 11% |
| DyPbF7 | 6.1 ± 0.1 | 6.0 | 154 | Pb s 70%, F p 12%, F s 12% |
| DyPbF7 | 14.0 ± 0.1 | 14.1 | 5470 | Pb d 99% |
| DyPbF7 | 18.2 ± <0.1 | 18.2 | 598 | Dy p 76%, F s 22% |
| DyPbF7 | 18.9 ± 0.1 | 18.8 | 1090 | Dy p 87%, F s 10% |
| DyPbF7 | 21.5 ± 0.6 | 22.1 | 1610 | F s 86% |

### VF5, a competing phase

In r²SCAN, on a 5×4×2 mesh, the highest filled level is at -2.8319 eV. The settings and the last cycles are below, and then, as a sample of VASP's projections, those of the highest filled band at the first k-point. The atoms are 40 F, 8 V, in that order.

```
ENCUT = 500
ISMEAR = 0
SIGMA = 0.03
METAGGA = R2SCAN
LORBIT = 1
RWIGS = 0.85 1.45

       N       E                     dE             d eps       ncg     rms          rms(c)
DAV:   8    -0.393640977868E+03   -0.47688E-04   -0.49191E-04 10384   0.175E-01    0.236E-02
DAV:   9    -0.393640960748E+03    0.17120E-04   -0.77910E-05  5344   0.941E-02
   1 F= -.39364096E+03 E0= -.39364096E+03  d E =-.174955E-44

band   192 # energy   -2.85310071 # occ.  2.00000000
ion      s     py     pz     px    dxy    dyz    dz2    dxz  x2-y2  fy3x2   fxyz   fyz2    fz3   fxz2   fzx2    fx3    tot
    1  0.000  0.000  0.005  0.002  0.000  0.000  0.000  0.000  0.000  0.000  0.000  0.000  0.000  0.000  0.000  0.000  0.007
    2  0.000  0.000  0.005  0.002  0.000  0.000  0.000  0.000  0.000  0.000  0.000  0.000  0.000  0.000  0.000  0.000  0.007
    3  0.000  0.000  0.005  0.002  0.000  0.000  0.000  0.000  0.000  0.000  0.000  0.000  0.000  0.000  0.000  0.000  0.007
    4  0.000  0.000  0.005  0.002  0.000  0.000  0.000  0.000  0.000  0.000  0.000  0.000  0.000  0.000  0.000  0.000  0.007
    5  0.000  0.000  0.005  0.002  0.000  0.000  0.000  0.000  0.000  0.000  0.000  0.000  0.000  0.000  0.000  0.000  0.007
    6  0.000  0.000  0.005  0.002  0.000  0.000  0.000  0.000  0.000  0.000  0.000  0.000  0.000  0.000  0.000  0.000  0.007
    7  0.000  0.000  0.005  0.002  0.000  0.000  0.000  0.000  0.000  0.000  0.000  0.000  0.000  0.000  0.000  0.000  0.007
    8  0.000  0.000  0.005  0.002  0.000  0.000  0.000  0.000  0.000  0.000  0.000  0.000  0.000  0.000  0.000  0.000  0.007
    9  0.000  0.000  0.010  0.007  0.000  0.000  0.000  0.000  0.000  0.000  0.000  0.000  0.000  0.000  0.000  0.000  0.017
   10  0.000  0.000  0.010  0.007  0.000  0.000  0.000  0.000  0.000  0.000  0.000  0.000  0.000  0.000  0.000  0.000  0.017
   11  0.000  0.000  0.010  0.007  0.000  0.000  0.000  0.000  0.000  0.000  0.000  0.000  0.000  0.000  0.000  0.000  0.017
   12  0.000  0.000  0.010  0.007  0.000  0.000  0.000  0.000  0.000  0.000  0.000  0.000  0.000  0.000  0.000  0.000  0.017
   13  0.000  0.000  0.000  0.020  0.000  0.000  0.000  0.000  0.000  0.000  0.000  0.000  0.000  0.000  0.000  0.000  0.020
   14  0.000  0.000  0.000  0.020  0.000  0.000  0.000  0.000  0.000  0.000  0.000  0.000  0.000  0.000  0.000  0.000  0.020
   15  0.000  0.000  0.000  0.020  0.000  0.000  0.000  0.000  0.000  0.000  0.000  0.000  0.000  0.000  0.000  0.000  0.020
   16  0.000  0.000  0.000  0.020  0.000  0.000  0.000  0.000  0.000  0.000  0.000  0.000  0.000  0.000  0.000  0.000  0.020
   17  0.000  0.000  0.001  0.002  0.000  0.000  0.000  0.000  0.000  0.000  0.000  0.000  0.000  0.000  0.000  0.000  0.003
   18  0.000  0.000  0.001  0.002  0.000  0.000  0.000  0.000  0.000  0.000  0.000  0.000  0.000  0.000  0.000  0.000  0.003
   19  0.000  0.000  0.001  0.002  0.000  0.000  0.000  0.000  0.000  0.000  0.000  0.000  0.000  0.000  0.000  0.000  0.003
   20  0.000  0.000  0.001  0.002  0.000  0.000  0.000  0.000  0.000  0.000  0.000  0.000  0.000  0.000  0.000  0.000  0.003
   21  0.000  0.000  0.001  0.002  0.000  0.000  0.000  0.000  0.000  0.000  0.000  0.000  0.000  0.000  0.000  0.000  0.003
   22  0.000  0.000  0.001  0.002  0.000  0.000  0.000  0.000  0.000  0.000  0.000  0.000  0.000  0.000  0.000  0.000  0.003
   23  0.000  0.000  0.001  0.002  0.000  0.000  0.000  0.000  0.000  0.000  0.000  0.000  0.000  0.000  0.000  0.000  0.003
   24  0.000  0.000  0.001  0.002  0.000  0.000  0.000  0.000  0.000  0.000  0.000  0.000  0.000  0.000  0.000  0.000  0.003
   25  0.000  0.000  0.050  0.001  0.000  0.000  0.000  0.000  0.000  0.000  0.000  0.000  0.000  0.000  0.000  0.000  0.051
   26  0.000  0.000  0.050  0.001  0.000  0.000  0.000  0.000  0.000  0.000  0.000  0.000  0.000  0.000  0.000  0.000  0.051
   27  0.000  0.000  0.050  0.001  0.000  0.000  0.000  0.000  0.000  0.000  0.000  0.000  0.000  0.000  0.000  0.000  0.051
   28  0.000  0.000  0.050  0.001  0.000  0.000  0.000  0.000  0.000  0.000  0.000  0.000  0.000  0.000  0.000  0.000  0.051
   29  0.000  0.000  0.050  0.001  0.000  0.000  0.000  0.000  0.000  0.000  0.000  0.000  0.000  0.000  0.000  0.000  0.051
   30  0.000  0.000  0.050  0.001  0.000  0.000  0.000  0.000  0.000  0.000  0.000  0.000  0.000  0.000  0.000  0.000  0.051
   31  0.000  0.000  0.050  0.001  0.000  0.000  0.000  0.000  0.000  0.000  0.000  0.000  0.000  0.000  0.000  0.000  0.051
   32  0.000  0.000  0.050  0.001  0.000  0.000  0.000  0.000  0.000  0.000  0.000  0.000  0.000  0.000  0.000  0.000  0.051
   33  0.000  0.000  0.007  0.014  0.000  0.000  0.000  0.000  0.000  0.000  0.000  0.000  0.000  0.000  0.000  0.000  0.021
   34  0.000  0.000  0.007  0.014  0.000  0.000  0.000  0.000  0.000  0.000  0.000  0.000  0.000  0.000  0.000  0.000  0.021
   35  0.000  0.000  0.007  0.014  0.000  0.000  0.000  0.000  0.000  0.000  0.000  0.000  0.000  0.000  0.000  0.000  0.021
   36  0.000  0.000  0.007  0.014  0.000  0.000  0.000  0.000  0.000  0.000  0.000  0.000  0.000  0.000  0.000  0.000  0.021
   37  0.000  0.000  0.000  0.025  0.000  0.000  0.000  0.000  0.000  0.000  0.000  0.000  0.000  0.000  0.000  0.000  0.025
   38  0.000  0.000  0.000  0.025  0.000  0.000  0.000  0.000  0.000  0.000  0.000  0.000  0.000  0.000  0.000  0.000  0.025
   39  0.000  0.000  0.000  0.025  0.000  0.000  0.000  0.000  0.000  0.000  0.000  0.000  0.000  0.000  0.000  0.000  0.025
   40  0.000  0.000  0.000  0.025  0.000  0.000  0.000  0.000  0.000  0.000  0.000  0.000  0.000  0.000  0.000  0.000  0.025
   41  0.000  0.000  0.000  0.000  0.000  0.000  0.000  0.001  0.000  0.000  0.000  0.000  0.000  0.000  0.000  0.001  0.003
   42  0.000  0.000  0.000  0.000  0.000  0.000  0.000  0.001  0.000  0.000  0.000  0.000  0.000  0.000  0.000  0.001  0.003
   43  0.000  0.000  0.000  0.000  0.000  0.000  0.000  0.001  0.000  0.000  0.000  0.000  0.000  0.000  0.000  0.001  0.003
   44  0.000  0.000  0.000  0.000  0.000  0.000  0.000  0.001  0.000  0.000  0.000  0.000  0.000  0.000  0.000  0.001  0.003
   45  0.000  0.000  0.000  0.000  0.000  0.000  0.001  0.001  0.001  0.000  0.000  0.000  0.000  0.000  0.000  0.001  0.003
   46  0.000  0.000  0.000  0.000  0.000  0.000  0.001  0.001  0.001  0.000  0.000  0.000  0.000  0.000  0.000  0.001  0.003
   47  0.000  0.000  0.000  0.000  0.000  0.000  0.001  0.001  0.001  0.000  0.000  0.000  0.000  0.000  0.000  0.001  0.003
   48  0.000  0.000  0.000  0.000  0.000  0.000  0.001  0.001  0.001  0.000  0.000  0.000  0.000  0.000  0.000  0.001  0.003
tot    0.004  0.000  0.518  0.304  0.000  0.000  0.002  0.009  0.004  0.000  0.000  0.000  0.000  0.000  0.000  0.005  0.847
```

In LAK, on a 5×4×2 mesh, the highest filled level is at -2.8221 eV. The settings and the last cycles are below, and then, as a sample of VASP's projections, those of the highest filled band at the first k-point. The atoms are 40 F, 8 V, in that order.

```
ENCUT = 500
ISMEAR = 0
SIGMA = 0.03
METAGGA = LAK
LORBIT = 1
RWIGS = 0.85 1.45

       N       E                     dE             d eps       ncg     rms          rms(c)
DAV:   8    -0.222734911962E+03   -0.18960E-03   -0.22108E-04  6920   0.156E-01    0.336E-02
DAV:   9    -0.222734943952E+03   -0.31990E-04   -0.58055E-05  5160   0.119E-01
   1 F= -.22273494E+03 E0= -.22273494E+03  d E =-.287418E-16

band   192 # energy   -2.84290734 # occ.  2.00000000
ion      s     py     pz     px    dxy    dyz    dz2    dxz  x2-y2  fy3x2   fxyz   fyz2    fz3   fxz2   fzx2    fx3    tot
    1  0.000  0.000  0.005  0.002  0.000  0.000  0.000  0.000  0.000  0.000  0.000  0.000  0.000  0.000  0.000  0.000  0.007
    2  0.000  0.000  0.005  0.002  0.000  0.000  0.000  0.000  0.000  0.000  0.000  0.000  0.000  0.000  0.000  0.000  0.007
    3  0.000  0.000  0.005  0.002  0.000  0.000  0.000  0.000  0.000  0.000  0.000  0.000  0.000  0.000  0.000  0.000  0.007
    4  0.000  0.000  0.005  0.002  0.000  0.000  0.000  0.000  0.000  0.000  0.000  0.000  0.000  0.000  0.000  0.000  0.007
    5  0.000  0.000  0.005  0.002  0.000  0.000  0.000  0.000  0.000  0.000  0.000  0.000  0.000  0.000  0.000  0.000  0.007
    6  0.000  0.000  0.005  0.002  0.000  0.000  0.000  0.000  0.000  0.000  0.000  0.000  0.000  0.000  0.000  0.000  0.007
    7  0.000  0.000  0.005  0.002  0.000  0.000  0.000  0.000  0.000  0.000  0.000  0.000  0.000  0.000  0.000  0.000  0.007
    8  0.000  0.000  0.005  0.002  0.000  0.000  0.000  0.000  0.000  0.000  0.000  0.000  0.000  0.000  0.000  0.000  0.007
    9  0.000  0.000  0.010  0.007  0.000  0.000  0.000  0.000  0.000  0.000  0.000  0.000  0.000  0.000  0.000  0.000  0.017
   10  0.000  0.000  0.010  0.007  0.000  0.000  0.000  0.000  0.000  0.000  0.000  0.000  0.000  0.000  0.000  0.000  0.017
   11  0.000  0.000  0.010  0.007  0.000  0.000  0.000  0.000  0.000  0.000  0.000  0.000  0.000  0.000  0.000  0.000  0.017
   12  0.000  0.000  0.010  0.007  0.000  0.000  0.000  0.000  0.000  0.000  0.000  0.000  0.000  0.000  0.000  0.000  0.017
   13  0.000  0.000  0.000  0.020  0.000  0.000  0.000  0.000  0.000  0.000  0.000  0.000  0.000  0.000  0.000  0.000  0.021
   14  0.000  0.000  0.000  0.020  0.000  0.000  0.000  0.000  0.000  0.000  0.000  0.000  0.000  0.000  0.000  0.000  0.021
   15  0.000  0.000  0.000  0.020  0.000  0.000  0.000  0.000  0.000  0.000  0.000  0.000  0.000  0.000  0.000  0.000  0.021
   16  0.000  0.000  0.000  0.020  0.000  0.000  0.000  0.000  0.000  0.000  0.000  0.000  0.000  0.000  0.000  0.000  0.021
   17  0.000  0.000  0.001  0.002  0.000  0.000  0.000  0.000  0.000  0.000  0.000  0.000  0.000  0.000  0.000  0.000  0.003
   18  0.000  0.000  0.001  0.002  0.000  0.000  0.000  0.000  0.000  0.000  0.000  0.000  0.000  0.000  0.000  0.000  0.003
   19  0.000  0.000  0.001  0.002  0.000  0.000  0.000  0.000  0.000  0.000  0.000  0.000  0.000  0.000  0.000  0.000  0.003
   20  0.000  0.000  0.001  0.002  0.000  0.000  0.000  0.000  0.000  0.000  0.000  0.000  0.000  0.000  0.000  0.000  0.003
   21  0.000  0.000  0.001  0.002  0.000  0.000  0.000  0.000  0.000  0.000  0.000  0.000  0.000  0.000  0.000  0.000  0.003
   22  0.000  0.000  0.001  0.002  0.000  0.000  0.000  0.000  0.000  0.000  0.000  0.000  0.000  0.000  0.000  0.000  0.003
   23  0.000  0.000  0.001  0.002  0.000  0.000  0.000  0.000  0.000  0.000  0.000  0.000  0.000  0.000  0.000  0.000  0.003
   24  0.000  0.000  0.001  0.002  0.000  0.000  0.000  0.000  0.000  0.000  0.000  0.000  0.000  0.000  0.000  0.000  0.003
   25  0.000  0.000  0.049  0.001  0.000  0.000  0.000  0.000  0.000  0.000  0.000  0.000  0.000  0.000  0.000  0.000  0.050
   26  0.000  0.000  0.049  0.001  0.000  0.000  0.000  0.000  0.000  0.000  0.000  0.000  0.000  0.000  0.000  0.000  0.050
   27  0.000  0.000  0.049  0.001  0.000  0.000  0.000  0.000  0.000  0.000  0.000  0.000  0.000  0.000  0.000  0.000  0.050
   28  0.000  0.000  0.049  0.001  0.000  0.000  0.000  0.000  0.000  0.000  0.000  0.000  0.000  0.000  0.000  0.000  0.050
   29  0.000  0.000  0.049  0.001  0.000  0.000  0.000  0.000  0.000  0.000  0.000  0.000  0.000  0.000  0.000  0.000  0.050
   30  0.000  0.000  0.049  0.001  0.000  0.000  0.000  0.000  0.000  0.000  0.000  0.000  0.000  0.000  0.000  0.000  0.050
   31  0.000  0.000  0.049  0.001  0.000  0.000  0.000  0.000  0.000  0.000  0.000  0.000  0.000  0.000  0.000  0.000  0.050
   32  0.000  0.000  0.049  0.001  0.000  0.000  0.000  0.000  0.000  0.000  0.000  0.000  0.000  0.000  0.000  0.000  0.050
   33  0.000  0.000  0.007  0.014  0.000  0.000  0.000  0.000  0.000  0.000  0.000  0.000  0.000  0.000  0.000  0.000  0.021
   34  0.000  0.000  0.007  0.014  0.000  0.000  0.000  0.000  0.000  0.000  0.000  0.000  0.000  0.000  0.000  0.000  0.021
   35  0.000  0.000  0.007  0.014  0.000  0.000  0.000  0.000  0.000  0.000  0.000  0.000  0.000  0.000  0.000  0.000  0.021
   36  0.000  0.000  0.007  0.014  0.000  0.000  0.000  0.000  0.000  0.000  0.000  0.000  0.000  0.000  0.000  0.000  0.021
   37  0.000  0.000  0.000  0.025  0.000  0.000  0.000  0.000  0.000  0.000  0.000  0.000  0.000  0.000  0.000  0.000  0.026
   38  0.000  0.000  0.000  0.025  0.000  0.000  0.000  0.000  0.000  0.000  0.000  0.000  0.000  0.000  0.000  0.000  0.026
   39  0.000  0.000  0.000  0.025  0.000  0.000  0.000  0.000  0.000  0.000  0.000  0.000  0.000  0.000  0.000  0.000  0.026
   40  0.000  0.000  0.000  0.025  0.000  0.000  0.000  0.000  0.000  0.000  0.000  0.000  0.000  0.000  0.000  0.000  0.026
   41  0.000  0.000  0.000  0.000  0.000  0.000  0.000  0.001  0.000  0.000  0.000  0.000  0.000  0.000  0.000  0.001  0.003
   42  0.000  0.000  0.000  0.000  0.000  0.000  0.000  0.001  0.000  0.000  0.000  0.000  0.000  0.000  0.000  0.001  0.003
   43  0.000  0.000  0.000  0.000  0.000  0.000  0.000  0.001  0.000  0.000  0.000  0.000  0.000  0.000  0.000  0.001  0.003
   44  0.000  0.000  0.000  0.000  0.000  0.000  0.000  0.001  0.000  0.000  0.000  0.000  0.000  0.000  0.000  0.001  0.003
   45  0.000  0.000  0.000  0.000  0.000  0.000  0.001  0.001  0.001  0.000  0.000  0.000  0.000  0.000  0.000  0.001  0.003
   46  0.000  0.000  0.000  0.000  0.000  0.000  0.001  0.001  0.001  0.000  0.000  0.000  0.000  0.000  0.000  0.001  0.003
   47  0.000  0.000  0.000  0.000  0.000  0.000  0.001  0.001  0.001  0.000  0.000  0.000  0.000  0.000  0.000  0.001  0.003
   48  0.000  0.000  0.000  0.000  0.000  0.000  0.001  0.001  0.001  0.000  0.000  0.000  0.000  0.000  0.000  0.001  0.003
tot    0.004  0.000  0.512  0.309  0.000  0.000  0.002  0.009  0.004  0.000  0.000  0.000  0.000  0.000  0.000  0.005  0.846
```

The filled states of r²SCAN, per eV and atom, summed from VASP's projections with a Gaussian of standard deviation 0.15 eV, and the two spectra in barns per eV and atom, are below. Rows with next to no filled states are left out.

| Binding energy (eV) | F s | F p | V s | V p | V d | V f | At 1.5 keV | At 6 keV |
| --- | --- | --- | --- | --- | --- | --- | --- | --- |
| -0.4 | 0.000 | 0.004 | 0.000 | 0.000 | 0.000 | 0.000 | 10.4 | 0.0602 |
| -0.2 | 0.000 | 0.099 | 0.000 | 0.001 | 0.001 | 0.001 | 39.4 | 0.227 |
| 0.0 | 0.000 | 0.612 | 0.000 | 0.004 | 0.007 | 0.006 | 90.3 | 0.516 |
| 0.2 | 0.001 | 1.050 | 0.000 | 0.005 | 0.010 | 0.016 | 139 | 0.789 |
| 0.4 | 0.000 | 1.094 | 0.000 | 0.004 | 0.009 | 0.037 | 170 | 0.961 |
| 0.6 | 0.000 | 1.269 | 0.000 | 0.007 | 0.011 | 0.058 | 190 | 1.09 |
| 0.8 | 0.001 | 1.324 | 0.001 | 0.015 | 0.012 | 0.067 | 203 | 1.21 |
| 1.0 | 0.001 | 1.390 | 0.001 | 0.022 | 0.014 | 0.074 | 198 | 1.23 |
| 1.2 | 0.001 | 1.051 | 0.001 | 0.023 | 0.013 | 0.056 | 169 | 1.12 |
| 1.4 | 0.002 | 0.599 | 0.002 | 0.026 | 0.012 | 0.027 | 139 | 1.03 |
| 1.6 | 0.004 | 0.599 | 0.002 | 0.047 | 0.019 | 0.018 | 134 | 1.12 |
| 1.8 | 0.005 | 0.701 | 0.002 | 0.066 | 0.022 | 0.017 | 147 | 1.37 |
| 2.0 | 0.006 | 0.695 | 0.007 | 0.078 | 0.023 | 0.014 | 160 | 1.66 |
| 2.2 | 0.006 | 0.672 | 0.017 | 0.084 | 0.028 | 0.013 | 164 | 1.94 |
| 2.4 | 0.006 | 0.575 | 0.030 | 0.059 | 0.048 | 0.011 | 166 | 2.17 |
| 2.6 | 0.007 | 0.651 | 0.044 | 0.034 | 0.124 | 0.012 | 173 | 2.29 |
| 2.8 | 0.006 | 0.727 | 0.034 | 0.024 | 0.194 | 0.012 | 181 | 2.23 |
| 3.0 | 0.007 | 0.737 | 0.027 | 0.024 | 0.225 | 0.010 | 189 | 2.14 |
| 3.2 | 0.009 | 0.803 | 0.029 | 0.026 | 0.266 | 0.008 | 192 | 2.08 |
| 3.4 | 0.009 | 0.727 | 0.026 | 0.018 | 0.260 | 0.006 | 183 | 1.92 |
| 3.6 | 0.009 | 0.623 | 0.018 | 0.012 | 0.258 | 0.004 | 161 | 1.62 |
| 3.8 | 0.009 | 0.522 | 0.011 | 0.010 | 0.248 | 0.003 | 133 | 1.29 |
| 4.0 | 0.005 | 0.284 | 0.009 | 0.004 | 0.145 | 0.001 | 111 | 1.11 |
| 4.2 | 0.006 | 0.430 | 0.020 | 0.004 | 0.236 | 0.001 | 101 | 1.03 |
| 4.4 | 0.005 | 0.342 | 0.012 | 0.002 | 0.198 | 0.000 | 77.4 | 0.783 |
| 4.6 | 0.001 | 0.069 | 0.002 | 0.000 | 0.041 | 0.000 | 38.6 | 0.376 |
| 4.8 | 0.000 | 0.003 | 0.000 | 0.000 | 0.002 | 0.000 | 11.3 | 0.106 |
| 20.4 | 0.002 | 0.000 | 0.000 | 0.000 | 0.000 | 0.000 | 85.3 | 1.8 |
| 20.6 | 0.064 | 0.000 | 0.000 | 0.006 | 0.001 | 0.003 | 360 | 7.57 |
| 20.8 | 0.525 | 0.002 | 0.000 | 0.043 | 0.006 | 0.020 | 891 | 18.8 |
| 21.0 | 1.177 | 0.003 | 0.001 | 0.080 | 0.019 | 0.041 | 1360 | 28.7 |
| 21.2 | 0.910 | 0.002 | 0.002 | 0.047 | 0.025 | 0.026 | 1490 | 31.4 |
| 21.4 | 0.787 | 0.005 | 0.005 | 0.030 | 0.075 | 0.012 | 1560 | 32.8 |
| 21.6 | 1.314 | 0.009 | 0.013 | 0.055 | 0.134 | 0.021 | 1680 | 35.7 |
| 21.8 | 1.064 | 0.007 | 0.036 | 0.041 | 0.076 | 0.022 | 1530 | 32.7 |
| 22.0 | 0.654 | 0.004 | 0.053 | 0.013 | 0.017 | 0.013 | 1070 | 23.1 |
| 22.2 | 0.280 | 0.002 | 0.029 | 0.002 | 0.002 | 0.005 | 562 | 12.4 |
| 22.4 | 0.045 | 0.000 | 0.005 | 0.000 | 0.000 | 0.001 | 211 | 4.68 |
| 22.6 | 0.002 | 0.000 | 0.000 | 0.000 | 0.000 | 0.000 | 51.7 | 1.15 |

The peaks at 1.5 keV are below. A peak's place in LAK is the energy that has the same share of the electrons above it.

| Phase | Binding energy (eV) | In LAK (eV) | Height (b/eV per atom) | Made of |
| --- | --- | --- | --- | --- |
| VF5 | 0.9 ± <0.1 | 0.9 | 204 | F p 94% |
| VF5 | 3.2 ± <0.1 | 3.2 | 192 | F p 58%, V d 19%, V s 10% |
| VF5 | 21.6 ± 0.6 | 22.2 | 1680 | F s 97% |

### Wall times

Each is the whole time from the start to the converged result. Like runs can differ several times over from one machine to another.

```
VASP, r²SCAN, valence states, Dy3V3Pb2F32 (S1), 40 atoms, 500 eV, 6×4×2 k-points: 16.6 min on 16 virtual CPU cores (Intel(R) Xeon(R) Processor)
VASP, LAK, valence states, Dy3V3Pb2F32 (S1), 40 atoms, 500 eV, 6×4×2 k-points: 17.8 min on 16 virtual CPU cores (AMD EPYC)
VASP, r²SCAN, valence states, DyPbF7, 36 atoms, 500 eV, 5×3×3 k-points: 4.2 min on 16 virtual CPU cores (Intel(R) Xeon(R) Processor)
VASP, LAK, valence states, DyPbF7, 36 atoms, 500 eV, 5×3×3 k-points: 7.8 min on 16 virtual CPU cores (AMD EPYC)
VASP, r²SCAN, valence states, VF5, 48 atoms, 500 eV, 5×4×2 k-points: 32.9 min on 16 virtual CPU cores (AMD EPYC)
VASP, LAK, valence states, VF5, 48 atoms, 500 eV, 5×4×2 k-points: 14.7 min on 16 virtual CPU cores (AMD EPYC)
```

## Surface energies, cleavage and equilibrium shape of Dy₃V₃Pb₂F₃₂, polymorph S1

### Set-up

The slabs are cut from polymorph S1, as DFT relaxed it. Miller indices refer to the conventional P1 cell with a = 5.079, b = 7.440 and c = 14.669 Å, α = 76.1°, β = 80.5° and γ = 79.1°.

A face's energy γ is what it costs to make a unit of its area, found from a slab with two faces: γ = (E_slab − N e_crystal)/2A, where the slab has N atoms and A is the area of one side. It sets which faces a crystal shows, where it cleaves, and how much small particles or thin films pay for their surface.

The many faces and cuts are ranked first in PET-MAD, an open machine-learned potential trained on r²SCAN, with the D3 dispersion correction added. The faces tried are the lattice's densest planes and those whose planes of atoms lie furthest apart. Each is cut between every two planes of atoms, through a plane whose atoms can be shared between the two sides, and along the path that breaks the weakest bonds, which needn't be flat. Every slab has the crystal's own composition. The lowest cuts are relaxed with their middle held, first in their own symmetry and then after a random shake of 0.1 Å.

### The ranking in PET-MAD

| Face | Spacing of lattice planes (Å) | Widest empty space between planes of atoms (Å) | Faces of its kind, with their opposites |
| --- | --- | --- | --- |
| (001) | 14.13 | 1.06 | 2 |
| (010) | 7.13 | 0.62 | 2 |
| (011) | 7.01 | 0.73 | 2 |
| (0 1 −1) | 5.88 | 0.60 | 2 |
| (012) | 5.67 | 0.74 | 2 |
| (100) | 4.95 | 0.46 | 2 |
| (101) | 4.87 | 0.47 | 2 |
| (0 1 −2) | 4.55 | 0.66 | 2 |
| (111) | 4.53 | 0.44 | 2 |
| (1 0 −1) | 4.50 | 0.47 | 2 |

For the cuts that were relaxed the program returned the following, with energies in J/m². Each relaxation has at most 90 steps, and a shake is kept only if it gains over 0.02 J/m² and 4%. A result is rejected if an atom moves over 3 Å, atoms come too close, the slab swells by 2.4 Å or its surface energy falls below −0.03 J/m², which may also drop a real reconstruction. Broken bonds are counted for one surface cell, whose area is given. A bond's cutoff is put in the widest gap among that pair's distances in the crystal, between 1.15 and 1.4 times the shortest, which gives 2.67 Å for Dy–F, 2.57 Å for Pb–F and 2.17 Å for V–F.

| Face | Atoms | Area (Å²) | Like sides | Broken bonds | Largest move (Å) | As cut | Relaxed | Shaken |
| --- | --- | --- | --- | --- | --- | --- | --- | --- |
| (001) | 40 | 37.1 | no | none | 0.37 | 0.104 | 0.089 | 0.089 |
| (1 0 −1) | 120 | 116.6 | no | 5 Dy–F, 3 Pb–F | 2.60 | 0.999 | 0.447 | 0.446 |
| (010) | 80 | 73.5 | no | 4 Dy–F, 1 Pb–F | 1.98 | 0.863 | 0.453 | 0.439 |
| (011) | 80 | 74.8 | no | 4 Dy–F, 2 Pb–F | 2.39 | 1.169 | 0.456 | 0.452 |
| (1 0 −1) | 120 | 116.6 | no | 6 Dy–F, 2 Pb–F | 1.96 | 0.948 | 0.472 | 0.452 |
| (0 1 −1) | 80 | 89.2 | no | 4 Dy–F, 1 Pb–F | 1.99 | 0.754 | 0.507 | 0.507 |
| (010) | 80 | 73.5 | no | 2 Pb–F, 4 Dy–F | 1.95 | 1.171 | 0.515 | 0.509 |
| (111) | 80 | 115.8 | no | 6 Dy–F, 2 Pb–F | 1.45 | 0.913 | 0.524 | 0.524 |
| (1 0 −1) | 120 | 116.6 | no | 8 Dy–F | 2.15 | 1.026 | 0.527 | 0.521 |
| (011) | 80 | 74.8 | no | 4 Dy–F, 1 Pb–F | 0.93 | 0.871 | 0.543 | 0.543 |
| (011) | 80 | 74.8 | no | 5 Pb–F | 2.38 | 1.131 | 0.593 | 0.571 |
| (101) | 160 | 215.5 | no | 18 Dy–F, 6 V–F | 2.62 | 1.847 | 0.629 | 0.629 |
| (101) | 80 | 107.8 | no | 9 Dy–F, 3 V–F | 2.62 | 1.847 | 0.629 | 0.629 |
| (101) | 80 | 107.8 | no | 10 Dy–F | 1.64 | 1.259 | 0.633 | 0.633 |
| (1 0 −1) | 120 | 116.6 | no | 2 Dy–F, 1 V–F, 5 Pb–F | 1.61 | 1.032 | 0.649 | 0.648 |
| (012) | 80 | 92.5 | no | 5 Pb–F | 1.70 | 0.949 | 0.656 | 0.656 |
| (100) | 80 | 105.9 | no | 10 Dy–F | 1.53 | 1.324 | 0.689 | 0.689 |
| (011) | 80 | 74.8 | no | 2 Pb–F, 2 Dy–F, 1 V–F | 1.39 | 1.155 | 0.709 | 0.689 |
| (001) | 40 | 37.1 | no | 1 Pb–F, 3 Dy–F | 2.21 | 1.147 | 0.727 | 0.727 |
| (0 1 −1) | 80 | 89.2 | no | 5 Dy–F, 3 Pb–F, 1 V–F | 2.99 | 1.424 | 0.730 | rejected |
| (011) | 160 | 149.7 | no | 5 Pb–F, 3 Dy–F, 2 V–F | 1.53 | 1.207 | 0.752 | 0.745 |
| (012) | 160 | 185.0 | no | 6 Dy–F, 8 Pb–F, 2 V–F | 2.73 | 1.415 | 0.754 | 0.739 |
| (111) | 160 | 231.6 | no | 4 V–F, 10 Dy–F, 6 Pb–F | 2.79 | 1.398 | 0.756 | 0.756 |
| (111) | 80 | 115.8 | no | 2 Dy–F, 5 Pb–F, 1 V–F | 1.07 | 0.971 | 0.761 | 0.761 |
| (0 1 −1) | 80 | 89.2 | no | 7 Dy–F | 1.30 | 1.173 | 0.764 | 0.764 |
| (0 1 −2) | 80 | 115.2 | no | 8 Dy–F, 2 Pb–F | 2.36 | 1.311 | 0.768 | 0.768 |
| (012) | 160 | 185.0 | no | 6 Dy–F, 8 Pb–F, 2 V–F | 2.39 | 1.340 | 0.768 | rejected |
| (012) | 80 | 92.5 | no | 3 Dy–F, 4 Pb–F, 1 V–F | 2.39 | 1.340 | 0.768 | 0.768 |
| (100) | 80 | 105.9 | no | 4 Pb–F, 6 Dy–F, 1 V–F | 2.51 | 1.643 | 0.772 | 0.764 |
| (0 1 −1) | 160 | 178.4 | no | 9 Dy–F, 1 V–F, 8 Pb–F | 2.08 | 1.365 | 0.780 | 0.768 |
| (111) | 80 | 115.8 | no | 1 V–F, 2 Dy–F, 5 Pb–F | 1.41 | 0.995 | 0.781 | 0.780 |
| (100) | 80 | 105.9 | no | 1 V–F, 2 Dy–F, 5 Pb–F | 2.77 | 1.129 | 0.781 | 0.780 |
| (012) | 80 | 92.5 | no | 3 Dy–F, 2 Pb–F | 2.41 | 1.072 | 0.822 | 0.822 |
| (0 1 −1) | 80 | 89.2 | no | 4 Dy–F, 1 V–F, 4 Pb–F | 2.34 | 1.333 | 0.823 | 0.823 |
| (101) | 80 | 107.8 | no | 2 V–F, 9 Dy–F | 2.18 | 1.620 | 0.826 | 0.826 |
| (011) | 160 | 149.7 | no | 5 Pb–F, 3 Dy–F, 2 V–F | 1.24 | 1.210 | 0.849 | 0.821 |
| (010) | 160 | 147.0 | no | 4 Dy–F, 4 Pb–F, 2 V–F | 1.44 | 1.357 | 0.855 | 0.854 |
| (010) | 80 | 73.5 | no | 2 Dy–F, 2 Pb–F, 1 V–F | 1.44 | 1.357 | 0.855 | 0.855 |
| (0 1 −1) | 160 | 178.4 | no | 9 Dy–F, 1 V–F, 8 Pb–F | 2.39 | 1.397 | 0.869 | 0.869 |
| (0 1 −2) | 160 | 230.3 | no | 18 Dy–F, 2 Pb–F | 2.05 | 1.319 | 0.896 | 0.896 |
| (0 1 −2) | 80 | 115.2 | no | 9 Dy–F, 1 Pb–F | 2.06 | 1.319 | 0.896 | 0.896 |
| (101) | 80 | 107.8 | no | 1 V–F, 2 Dy–F, 5 Pb–F | 1.30 | 1.109 | 0.905 | 0.905 |
| (111) | 80 | 115.8 | no | 3 Pb–F, 5 Dy–F, 2 V–F |  | 1.297 | rejected | rejected |
| (0 1 −2) | 80 | 115.2 | no | 8 Dy–F |  | 1.324 | rejected | rejected |
| (100) | 80 | 105.9 | no | 9 Dy–F, 1 Pb–F, 1 V–F |  | 1.656 | rejected | rejected |
| (100) | 80 | 105.9 | no | 2 Pb–F, 10 Dy–F |  | 1.713 | rejected | rejected |

A face's best cut is its lowest, though a tie within 5% goes to one with like sides, and then to the one with fewest atoms. The whole ranking took 15.6 core-hours.

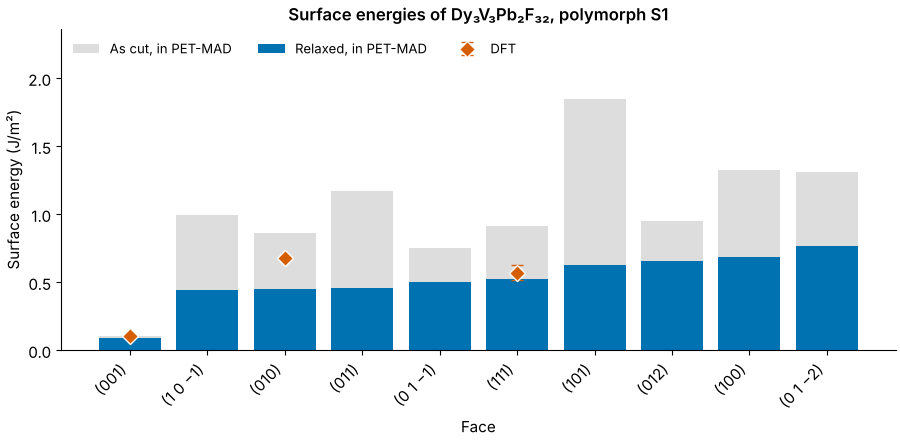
The energy of each face's best cut, before and after relaxing in PET-MAD, and in DFT for the faces that were run there, with their numerical errors where those are larger than the markers.

### The equilibrium shape

By Wulff's construction, the shape of least surface energy for its volume has each face at a distance from the centre in proportion to its γ. A face whose plane lies outside the others' doesn't appear. Where a slab's sides differ, both get their mean energy.

| Face | γ (J/m²) | Share of the area |
| --- | --- | --- |
| (001) | 0.089 | 72% |
| (1 0 −1) | 0.447 | 10% |
| (010) | 0.453 | 8% |
| (011) | 0.456 | 4% |
| (0 1 −1) | 0.507 | none |
| (111) | 0.524 | 6% |
| (101) | 0.629 | none |
| (012) | 0.656 | none |
| (100) | 0.689 | none |
| (0 1 −2) | 0.768 | none |

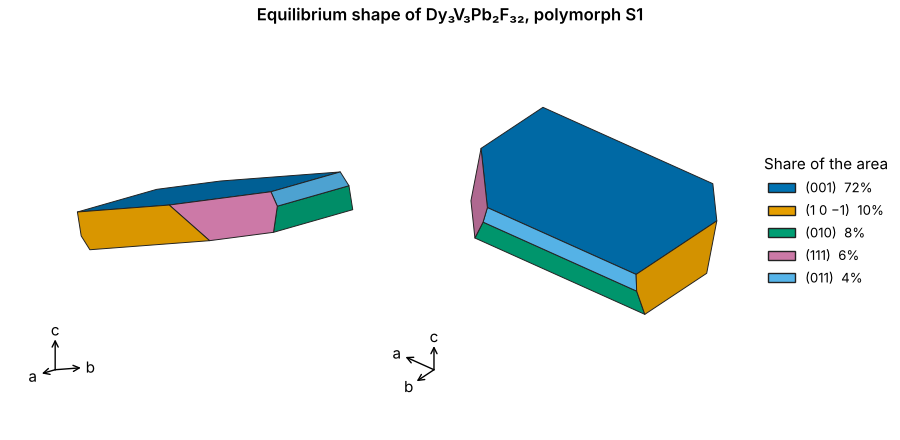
The equilibrium shape by Wulff's construction from PET-MAD's surface energies, seen from two directions. Faces that symmetry makes equal share a colour with their opposites, and the arrows are the cell's edges.

The mean over the area is Σ share × γ = 0.196 J/m², and the faces' spread about it is 87% of that. With the distances in units of γ, the shape has an area of 2.299 and a volume of 0.1499, so its shape factor A/V^(2/3) is 8.15, against (36π)^(1/3) = 4.84 for a sphere. The crystal has 13.11 Å³ an atom, so a particle whose volume is that of a cube of side L has a surface energy per atom of 12.20 meV/Å² × 8.15 × 13.11 Å³/L, which is 26 meV for 5 nm, 7 meV for 20 nm and 1 meV for 100 nm.

### Slabs in DFT

The faces (001), (111) and (010) are calculated in r²SCAN+rVV10, in VASP with a 600 eV cutoff. Each run starts from PET-MAD's slab. After each DFT point, the next geometry is the least of PET-MAD's energy with its slope corrected to DFT's forces, within 0.2 Å.

#### The (001) face

The slab has 40 atoms in 1 repeat of the crystal, and as cut is 14.2 Å thick between its outermost atoms, with 15.3 Å of vacuum. Its surface cell is 5.079 by 7.440 Å at 100.9°, with an area of 37.11 Å², and its k-mesh is 4×3×1. The cut breaks no bond of the crystal's first shells. Its two sides differ, so a dipole correction is applied, and the energy is the mean of the two. The 15 atoms nearest the middle are held.

The crystal itself is calculated first, in a cell with the same surface vectors and a 4×3×2 mesh, so that errors of the mesh cancel. VASP printed:

```
  FREE ENERGIE OF THE ION-ELECTRON SYSTEM (eV)
  ---------------------------------------------------
  free  energy   TOTEN  =      -471.42321848 eV

  energy  without entropy=     -471.42321848  energy(sigma->0) =     -471.42321848

 POSITION                                       TOTAL-FORCE (eV/Angst)
 -----------------------------------------------------------------------------------
      1.74444      2.19006      6.83600         0.000161      0.003209     -0.006350
      1.90878      6.59519      1.15447        -0.006497      0.005620     -0.000287
     -0.80909      4.80237      9.15254        -0.001878     -0.000779      0.001776
      1.61851      1.55594      0.52992         0.002467     -0.000259      0.004991
      4.17544      2.01146      1.01554        -0.000818     -0.005248      0.003113
     -0.53630      7.03971      6.97296        -0.000216      0.002715     -0.006818
      2.57859      4.40557     12.37905        -0.002247     -0.001239      0.008080
      0.86696      6.47801     13.08842        -0.006852     -0.004596      0.005404
     -1.00034      7.31032      2.32745         0.006267      0.002263      0.003939
      1.02266      6.06344      3.55175        -0.006090      0.008384     -0.006365
      1.95423      5.26306     10.10958         0.010964      0.002200     -0.001420
     -2.32423      9.50274     13.27746         0.001064     -0.000719      0.005797
      3.98125      4.90390      0.80223         0.002271      0.003854      0.003300
      2.53437      1.70360      3.28905        -0.001265      0.002814     -0.002000
      0.37516      9.02395     12.89450         0.000638      0.003743      0.004848
      0.73596      2.62764      9.11757         0.014909     -0.019551     -0.011935
      0.16744      1.64245      4.40564         0.003675     -0.007179      0.011088
     -1.77866      7.09741     13.46042        -0.007660     -0.002486      0.005457
     -1.26301      6.03944      4.67645        -0.002977     -0.001351     -0.004163
      2.05884      7.88997     11.39624        -0.005570     -0.004412      0.001019
      1.80733      5.27803      7.12515         0.001627     -0.003131     -0.007220
      1.56894      3.87946      1.89097        -0.004921     -0.015021      0.010176
     -0.65496      1.71240      7.18751        -0.004456     -0.002098      0.002726
     -1.02248      6.15897     11.24874        -0.013691     -0.014360     -0.000736
     -0.48537      4.01155      6.10458         0.003292      0.011555     -0.012989
     -1.57579      7.58396      9.17811         0.002838      0.003941     -0.010793
      1.99707      4.07176      4.62841        -0.001142     -0.002724      0.001126
     -0.09046      3.97686     11.59306         0.003937     -0.000769      0.013639
      3.09603      2.96524     10.38676        -0.006238     -0.019862     -0.003227
      1.62969      7.57250      5.52594         0.000352     -0.000341     -0.005269
      0.90680      7.97755      8.77116        -0.009650      0.009942     -0.014253
     -0.76454      3.63782      3.26013        -0.005856      0.009594     -0.004356
     -0.59324      8.52584      8.15947         0.006642     -0.006739      0.017629
      1.85312      7.92318     13.08312         0.008185     -0.001766     -0.007600
     -1.62466      4.64575     10.64784         0.010816      0.032677      0.006147
      0.83680      3.73463     13.59626        -0.000012      0.005717     -0.004460
      3.33891      2.41698      5.26961        -0.001315      0.006598     -0.002174
      2.95612      5.43429      2.69750         0.005541     -0.001774      0.002657
      0.66220      2.07996      2.37843         0.018528      0.006274     -0.011892
      0.62085      5.72578      5.59274        -0.014827     -0.004698      0.011398
 -----------------------------------------------------------------------------------
    total drift:                                0.003898     -0.012787     -0.012031
```

Its 40 atoms have −471.4232 eV, or −11.78558 eV each, and its largest force is 0.035 eV/Å. Those leftover forces are taken off the slab's, and the work that they do is added back to its energy, so that only the face moves the atoms.

The slab's point 1:

```
       N       E                     dE             d eps       ncg     rms          rms(c)
DAV:   1    -0.470969602166E+03   -0.47097E+03   -0.57737E+00  4210   0.195E+01    0.491E+00
DAV:   2    -0.470913583613E+03    0.56019E-01   -0.93514E-01  5480   0.786E+00    0.238E+00
DAV:   3    -0.470904533286E+03    0.90503E-02   -0.80315E-02  5840   0.241E+00    0.191E+00
DAV:   4    -0.470901482743E+03    0.30505E-02   -0.56853E-02  5730   0.195E+00    0.950E-01
DAV:   5    -0.470900011836E+03    0.14709E-02   -0.13220E-02  5360   0.972E-01    0.711E-01
DAV:   6    -0.470899767921E+03    0.24392E-03   -0.97075E-03  5600   0.923E-01    0.190E-01
DAV:   7    -0.470899589133E+03    0.17879E-03   -0.25806E-03  4770   0.540E-01    0.117E-01
DAV:   8    -0.470899618553E+03   -0.29420E-04   -0.88773E-04  5380   0.171E-01    0.106E-01
DAV:   9    -0.470899577551E+03    0.41003E-04   -0.20830E-04  4630   0.168E-01    0.531E-02
DAV:  10    -0.470899628539E+03   -0.50989E-04   -0.53755E-05  3570   0.163E-01    0.165E-02
DAV:  11    -0.470899621983E+03    0.65559E-05   -0.13066E-04  4220   0.797E-02    0.132E-02
DAV:  12    -0.470899611889E+03    0.10094E-04   -0.19096E-05  2260   0.405E-02
   1 F= -.47089961E+03 E0= -.47089961E+03  d E =-.933844-147

  FREE ENERGIE OF THE ION-ELECTRON SYSTEM (eV)
  ---------------------------------------------------
  free  energy   TOTEN  =      -470.89961189 eV

  energy  without entropy=     -470.89961189  energy(sigma->0) =     -470.89961189

 dipolmoment           0.000000      0.000000     -0.097100 electrons x Angstroem

 POSITION                                       TOTAL-FORCE (eV/Angst)
 -----------------------------------------------------------------------------------
      1.47902      1.36086      7.66627         0.020720      0.024217      0.157307
      4.29039      2.12942      8.61881         0.082258     -0.000587     -0.009826
     -1.26302      7.13993      9.12792         0.053051     -0.112806     -0.050606
      1.33483      3.05065      9.56999         0.008975     -0.013649      0.019281
     -0.61713      4.76275      9.90119         0.001089      0.011056      0.116899
      2.23304      0.87149     10.13910         0.098440     -0.054935      0.057480
     -0.10665      1.42305     10.95236        -0.097393     -0.013721      0.140194
      2.80996      5.92383     11.42358        -0.045565      0.020026      0.024771
      3.24778      3.37877     11.59810        -0.027940      0.009739      0.032308
      0.10864      6.36580     11.79414        -0.008077     -0.002094      0.018936
      0.63214      3.95336     11.94811        -0.034850     -0.003201      0.001968
      1.61851      1.55594     13.17356         0.000888     -0.000937      0.081584
      3.98125      4.90390     13.44587         0.029975     -0.027467      0.022725
      4.17544      2.01146     13.65917        -0.007517      0.012837      0.061588
      1.90878      6.59519     13.79811         0.004439      0.000195      0.080028
      1.56894      3.87946     14.53460        -0.011425     -0.013976      0.026159
      0.40683      0.00438     14.97109         0.004939      0.001383      0.040705
      4.31487      3.63782     15.90377        -0.014522      0.009753      0.052249
      2.53437      1.70360     15.93268         0.033195      0.010389      0.085412
      1.02266      6.06344     16.19539        -0.026585      0.004491      0.047904
      0.16744      1.64245     17.04927        -0.059374      0.001317      0.109551
      1.99707      4.07176     17.27204         0.015999     -0.065604      0.032434
      3.81640      6.03944     17.32009         0.034235      0.019615      0.139788
      3.01979      0.25968     18.17981         0.011755      0.047061     -0.012470
     -0.48435      3.99415     18.75645        -0.044018     -0.022043      0.001280
      1.73951      2.18986     19.51175         0.068950      0.077784     -0.117409
     -0.50389      7.02711     19.68145         0.028648     -0.080296     -0.092316
      1.81160      5.26626     19.75661        -0.009696     -0.008484     -0.004501
      4.43473      1.66937     19.86141        -0.081394      0.029996     -0.062534
      2.35752      0.75902     21.44518        -0.010630      0.008853     -0.022422
      0.67535      2.62533     21.80960         0.045744     -0.094928     -0.216970
      5.00084      0.23835     21.91612         0.064188      0.086516     -0.134394
      0.69734      1.47989      9.18091        -0.034474      0.126207     -0.236856
     -0.81119      4.79627     11.59084         0.058395     -0.012013     -0.217617
      0.82057      1.21944     20.84043        -0.062033     -0.074786      0.418738
      3.26043      0.60980     12.11371        -0.114237      0.034423     -0.138858
      2.95612      5.43429     15.34114         0.030024     -0.022535     -0.245945
      3.32949      2.40584     17.91927         0.016305     -0.030706      0.001449
      0.66220      2.07996     15.02207        -0.013884      0.018929     -0.208235
      0.61598      5.70955     18.23284        -0.008599      0.099979      0.000222
 -----------------------------------------------------------------------------------
    total drift:                               -0.009414      0.007107      0.081197
```

The slab's point 2:

```
       N       E                     dE             d eps       ncg     rms          rms(c)
DAV:   1    -0.447946330876E+03   -0.44795E+03   -0.15657E+03  4040   0.251E+02    0.687E+00
DAV:   2    -0.470352273226E+03   -0.22406E+02   -0.22173E+02  5390   0.962E+01    0.273E+00
DAV:   3    -0.470966787009E+03   -0.61451E+00   -0.68059E+00  5470   0.177E+01    0.254E+00
DAV:   4    -0.470969185700E+03   -0.23987E-02   -0.46272E-01  5460   0.447E+00    0.222E+00
DAV:   5    -0.470929424980E+03    0.39761E-01   -0.96726E-02  5760   0.235E+00    0.132E+00
DAV:   6    -0.470926081705E+03    0.33433E-02   -0.93773E-02  5790   0.179E+00    0.724E-01
DAV:   7    -0.470928374447E+03   -0.22927E-02   -0.22595E-02  5690   0.937E-01    0.500E-01
DAV:   8    -0.470927317871E+03    0.10566E-02   -0.65890E-03  5730   0.539E-01    0.362E-01
DAV:   9    -0.470926927037E+03    0.39083E-03   -0.23276E-03  5500   0.490E-01    0.177E-01
DAV:  10    -0.470927040298E+03   -0.11326E-03   -0.13613E-03  5640   0.321E-01    0.894E-02
DAV:  11    -0.470927038512E+03    0.17857E-05   -0.43527E-04  5310   0.159E-01    0.724E-02
DAV:  12    -0.470927142231E+03   -0.10372E-03   -0.10914E-04  4590   0.966E-02    0.326E-02
DAV:  13    -0.470927230168E+03   -0.87938E-04   -0.32647E-05  3180   0.517E-02    0.168E-02
DAV:  14    -0.470927362064E+03   -0.13190E-03   -0.22596E-05  2700   0.494E-02    0.781E-03
DAV:  15    -0.470927444955E+03   -0.82891E-04   -0.47456E-05  3470   0.417E-02    0.812E-03
DAV:  16    -0.470927510721E+03   -0.65766E-04   -0.22677E-05  2740   0.362E-02    0.900E-03
DAV:  17    -0.470927542002E+03   -0.31280E-04   -0.12724E-05  2390   0.293E-02    0.808E-03
DAV:  18    -0.470927570624E+03   -0.28622E-04   -0.98508E-06  2460   0.347E-02    0.476E-03
DAV:  19    -0.470927582627E+03   -0.12003E-04   -0.15968E-05  2440   0.306E-02    0.243E-03
DAV:  20    -0.470927595479E+03   -0.12853E-04   -0.68844E-06  2090   0.296E-02    0.200E-03
DAV:  21    -0.470927580332E+03    0.15148E-04   -0.51199E-06  2080   0.206E-02    0.137E-03
DAV:  22    -0.470927576386E+03    0.39454E-05   -0.42810E-06  2080   0.219E-02
   1 F= -.47092758E+03 E0= -.47092758E+03  d E =-.710553E-99

  FREE ENERGIE OF THE ION-ELECTRON SYSTEM (eV)
  ---------------------------------------------------
  free  energy   TOTEN  =      -470.92757639 eV

  energy  without entropy=     -470.92757639  energy(sigma->0) =     -470.92757639

 dipolmoment           0.000000      0.000000     -0.091038 electrons x Angstroem
```

The slab's point 3, which is its lowest:

```
       N       E                     dE             d eps       ncg     rms          rms(c)
DAV:   1    -0.469166091713E+03   -0.46917E+03   -0.15117E+02  3310   0.795E+01    0.176E+00
DAV:   2    -0.470875838668E+03   -0.17097E+01   -0.17362E+01  5220   0.306E+01    0.796E-01
DAV:   3    -0.470929740202E+03   -0.53902E-01   -0.54505E-01  4960   0.521E+00    0.728E-01
DAV:   4    -0.470931441534E+03   -0.17013E-02   -0.52322E-02  5720   0.139E+00    0.647E-01
DAV:   5    -0.470928737314E+03    0.27042E-02   -0.15107E-02  5500   0.769E-01    0.238E-01
DAV:   6    -0.470930126182E+03   -0.13889E-02   -0.79276E-03  5320   0.338E-01    0.193E-01
DAV:   7    -0.470930098148E+03    0.28034E-04   -0.11684E-03  5400   0.238E-01    0.141E-01
DAV:   8    -0.470930108398E+03   -0.10250E-04   -0.13036E-04  5020   0.943E-02    0.104E-01
DAV:   9    -0.470929999150E+03    0.10925E-03   -0.17522E-04  4490   0.114E-01    0.432E-02
DAV:  10    -0.470930021287E+03   -0.22137E-04   -0.11465E-04  4670   0.582E-02    0.219E-02
DAV:  11    -0.470930021110E+03    0.17735E-06   -0.10572E-05  2070   0.323E-02
   1 F= -.47093002E+03 E0= -.47093002E+03  d E =-.614794E-96

  FREE ENERGIE OF THE ION-ELECTRON SYSTEM (eV)
  ---------------------------------------------------
  free  energy   TOTEN  =      -470.93002111 eV

  energy  without entropy=     -470.93002111  energy(sigma->0) =     -470.93002111

 dipolmoment           0.000000      0.000000     -0.095387 electrons x Angstroem

 POSITION                                       TOTAL-FORCE (eV/Angst)
 -----------------------------------------------------------------------------------
      1.61473      1.45414      7.69207        -0.006472      0.000527      0.009899
      4.36606      2.12273      8.55957         0.013585      0.001963     -0.003707
     -1.12564      7.13288      9.04634        -0.003371     -0.025502     -0.005256
      1.36208      3.05263      9.63687        -0.015009     -0.010630     -0.001681
     -0.61203      4.75588      9.90222        -0.006552     -0.006176     -0.000051
      2.28876      0.86904     10.13931         0.005618     -0.003796      0.024330
     -0.10638      1.37729     10.91773         0.002283      0.010078      0.008469
      2.79919      5.91839     11.41393        -0.000001      0.000471      0.005116
      3.24531      3.37852     11.60659        -0.005592     -0.005290      0.004121
      0.09754      6.36926     11.79290         0.000781     -0.004394      0.002357
      0.62413      3.95221     11.95298        -0.009302     -0.001092      0.008269
      1.61851      1.55594     13.17356        -0.014363      0.001053      0.059514
      3.98125      4.90390     13.44587         0.012215     -0.003509     -0.004786
      4.17544      2.01146     13.65917         0.000256      0.013612      0.041879
      1.90878      6.59519     13.79811        -0.001688     -0.018592      0.069528
      1.56894      3.87946     14.53460        -0.014136     -0.018109      0.019618
      0.40683      0.00438     14.97109         0.005970      0.005941      0.034649
      4.31487      3.63782     15.90377        -0.011249      0.008516      0.040329
      2.53437      1.70360     15.93268         0.013097      0.000183      0.027413
      1.02266      6.06344     16.19539        -0.028614      0.010227     -0.003721
      0.16744      1.64245     17.04927        -0.000708     -0.017570      0.048009
      1.99707      4.07176     17.27204        -0.003412     -0.012178      0.015510
      3.81640      6.03944     17.32009         0.017223      0.028131      0.091384
      3.03294      0.26258     18.16916        -0.000076      0.005199     -0.002525
     -0.49484      4.00814     18.75918         0.008043      0.012426     -0.008146
      1.73872      2.19661     19.46881         0.005897      0.005122     -0.008458
     -0.50840      7.04273     19.65717        -0.002617     -0.015852     -0.001629
      1.79908      5.28020     19.76623         0.000435     -0.007337      0.001553
      4.42769      1.67823     19.84357        -0.006751      0.005678      0.005263
      2.35764      0.76507     21.42160        -0.015948      0.005576     -0.015253
      0.70774      2.67264     21.73303         0.022984     -0.023234     -0.016865
      4.99738      0.28563     21.90460         0.002682      0.000550     -0.006111
      0.75819      1.49184      9.16578         0.020925      0.022025     -0.019187
     -0.81491      4.79730     11.58742         0.011680      0.002614     -0.019312
      0.82418      1.23554     20.81712         0.004009      0.008859      0.043433
      3.26043      0.60980     12.11371        -0.025973      0.021631     -0.046680
      2.95612      5.43429     15.34114         0.033112     -0.021418     -0.221134
      3.33807      2.41096     17.90865        -0.000890      0.018231      0.003396
      0.66220      2.07996     15.02207         0.004189      0.013905     -0.186233
      0.61804      5.71965     18.23067        -0.012258     -0.007838      0.006696
 -----------------------------------------------------------------------------------
    total drift:                                0.003249      0.029071      0.027351
```

The whole job in r²SCAN+rVV10, with the crystal's run, took 24 minutes on a machine with 60 CPU cores. For each point the relaxation's driver returned the following. Its force is the largest on a free atom, after the crystal's are taken off.

| Point | Energy (eV) | Work added back (eV) | Largest force (eV/Å) | Surface energy (J/m²) | Expected further fall (J/m²) | Electronic cycles |
| --- | --- | --- | --- | --- | --- | --- |
| 1 | −470.8996 | −0.0028 | 0.413 | 0.1124 | 0.0065 | 12 |
| 2 | −470.9276 | −0.0013 | 0.086 | 0.1067 | 0.0006 | 22 |
| 3 | −470.9300 | −0.0007 | 0.030 | 0.1063 | 0.0001 | 11 |

At the lowest point, γ = (E_slab + W − N e_crystal)/2A = (−470.9300 + (−0.0007) − 40 × (−11.78558))/(2 × 37.11) = 0.00664 eV/Å², or 0.106 J/m². PET-MAD gave 0.089. The largest force on a held atom is 0.22 eV/Å. The relaxation ends here, since the forces on free atoms are under 0.04 eV/Å.

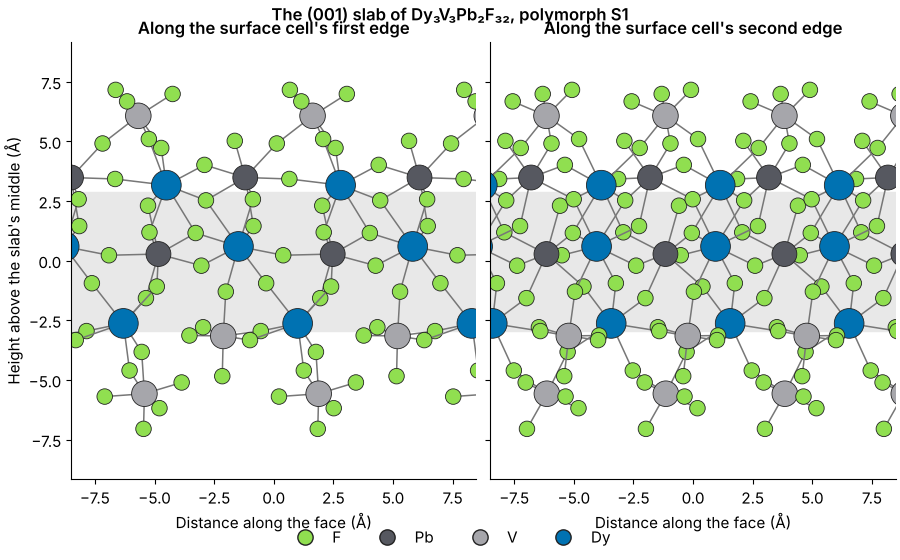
The (001) slab at its lowest point in DFT, seen edge on from two directions, with vacuum above and below. The grey band spans the atoms that were held where the crystal has them.

To test the thickness, the same cut is relaxed in PET-MAD with more repeats and a deeper skin of free atoms, in the cut's own symmetry. It returned:

| Atoms | Thickness (Å) | Energy (eV) | Crystal's energy per atom (eV) | γ (J/m²) |
| --- | --- | --- | --- | --- |
| 40 | 14.15 | −237.2297 | −5.941028 | 0.0888 |
| 80 | 28.28 | −474.8746 | −5.941028 | 0.0880 |

To test the mesh, the first point is run again on 5×4×1, with the crystal on 5×4×2. The crystal's energy and then the slab's:

```
  FREE ENERGIE OF THE ION-ELECTRON SYSTEM (eV)
  ---------------------------------------------------
  free  energy   TOTEN  =      -471.42301940 eV

  energy  without entropy=     -471.42301940  energy(sigma->0) =     -471.42301940

  FREE ENERGIE OF THE ION-ELECTRON SYSTEM (eV)
  ---------------------------------------------------
  free  energy   TOTEN  =      -470.89980543 eV

  energy  without entropy=     -470.89980543  energy(sigma->0) =     -470.89980543
```

With −0.0028 eV of work added back, they give 0.1123 J/m² against 0.1124, a change of −0.0001.

Once relaxed it has F outermost. The atom that moved most is F 1, by 0.22 Å. The atoms are numbered in the order of VASP's output. In the table x and y lie in the face and z is the height above the slab's middle, all in Å. The move is from the atom's place in the crystal, and a positive outward move is away from the middle. Neighbours are counted out to the bonds' cutoffs.

| Atom | x | y | z | Move | Outward | Neighbours in the crystal, as cut and relaxed |
| --- | --- | --- | --- | --- | --- | --- |
| F 1 | 1.615 | 1.454 | −7.054 | 0.224 | −0.022 | 1, 1, 1 |
| F 2 | 4.366 | 2.123 | −6.186 | 0.070 | +0.067 | 1, 1, 1 |
| F 3 | −1.126 | 7.133 | −5.700 | 0.213 | −0.142 | 1, 1, 1 |
| F 4 | 1.362 | 3.053 | −5.109 | 0.136 | +0.129 | 1, 1, 1 |
| F 5 | −0.612 | 4.756 | −4.844 | 0.021 | +0.011 | 1, 1, 1 |
| F 6 | 2.289 | 0.869 | −4.607 | 0.056 | −0.029 | 2, 2, 2 |
| F 7 | −0.106 | 1.377 | −3.828 | 0.103 | −0.021 | 2, 2, 2 |
| F 8 | 2.799 | 5.918 | −3.332 | 0.019 | −0.002 | 2, 2, 2 |
| F 9 | 3.245 | 3.379 | −3.139 | 0.052 | −0.001 | 1, 1, 1 |
| F 10 | 0.098 | 6.369 | −2.953 | 0.009 | +0.002 | 2, 2, 2 |
| F 11 | 0.624 | 3.952 | −2.793 | 0.038 | +0.025 | 1, 1, 1 |
| F 12 | 1.619 | 1.556 | −1.572 | held |  | 2, 2, 2 |
| F 13 | 3.981 | 4.904 | −1.300 | held |  | 2, 2, 2 |
| F 14 | 4.175 | 2.011 | −1.087 | held |  | 2, 2, 2 |
| F 15 | 1.909 | 6.595 | −0.948 | held |  | 2, 2, 2 |
| F 16 | 1.569 | 3.879 | −0.211 | held |  | 2, 2, 2 |
| F 17 | 0.407 | 0.004 | 0.225 | held |  | 2, 2, 2 |
| F 18 | 4.315 | 3.638 | 1.158 | held |  | 3, 3, 3 |
| F 19 | 2.534 | 1.704 | 1.187 | held |  | 2, 2, 2 |
| F 20 | 1.023 | 6.063 | 1.450 | held |  | 2, 2, 2 |
| F 21 | 0.167 | 1.642 | 2.303 | held |  | 2, 2, 2 |
| F 22 | 1.997 | 4.072 | 2.526 | held |  | 3, 3, 3 |
| F 23 | 3.816 | 6.039 | 2.574 | held |  | 2, 2, 2 |
| F 24 | 3.033 | 0.263 | 3.423 | 0.006 | 0.000 | 2, 2, 2 |
| F 25 | −0.495 | 4.008 | 4.013 | 0.015 | +0.011 | 2, 2, 2 |
| F 26 | 1.739 | 2.197 | 4.723 | 0.014 | −0.011 | 2, 2, 2 |
| F 27 | −0.508 | 7.043 | 4.911 | 0.049 | +0.041 | 2, 2, 2 |
| F 28 | 1.799 | 5.280 | 5.020 | 0.009 | −0.003 | 1, 1, 1 |
| F 29 | 4.428 | 1.678 | 5.098 | 0.037 | +0.012 | 2, 2, 2 |
| F 30 | 2.358 | 0.765 | 6.676 | 0.103 | +0.007 | 1, 1, 1 |
| F 31 | 0.708 | 2.673 | 6.987 | 0.060 | −0.028 | 1, 1, 1 |
| F 32 | 4.997 | 0.286 | 7.159 | 0.120 | +0.083 | 1, 1, 1 |
| V 33 | 0.758 | 1.492 | −5.580 | 0.050 | 0.000 | 6, 6, 6 |
| V 34 | −0.815 | 4.797 | −3.158 | 0.018 | +0.013 | 6, 6, 6 |
| V 35 | 0.824 | 1.236 | 6.071 | 0.023 | +0.014 | 6, 6, 6 |
| Dy 36 | 3.260 | 0.610 | −2.632 | held |  | 7, 7, 7 |
| Dy 37 | 2.956 | 5.434 | 0.595 | held |  | 8, 8, 8 |
| Dy 38 | 3.338 | 2.411 | 3.163 | 0.008 | −0.005 | 8, 8, 8 |
| Pb 39 | 0.662 | 2.080 | 0.276 | held |  | 7, 7, 7 |
| Pb 40 | 0.618 | 5.720 | 3.485 | 0.009 | −0.006 | 7, 7, 7 |

These are the cut slab's bonds that have an atom within 2 Å of the outermost ones, with the same pairs of atoms after relaxing.

| Bond | Count | Mean and range as cut (Å) | Relaxed (Å) |
| --- | --- | --- | --- |
| V–F | 12 | 1.792 (1.70 to 1.96) | 1.792 (1.70 to 1.96) |

The surface stress f is the face's pull on the crystal along it. VASP printed these stresses for the slab's lowest point and then for the crystal, where a negative one is tension. x and y are those of the coordinates above, in which the surface cell's edges are (5.079, 0.000) and (−1.407, 7.306) Å.

```
  Direction    XX          YY          ZZ          XY          YZ          ZX
  in kB      -2.16317    -2.72719    -2.31105    -0.18861    -0.05662    -0.04474

  Direction    XX          YY          ZZ          XY          YZ          ZX
  in kB      -4.18102    -4.81462    -4.72008    -0.10635    -0.04914    -0.11349
```

With the slab's cell of 1094.4 Å³, and the 524.2 Å³ that its atoms fill in the crystal, f = −0.01 (σ_slab V_slab − σ_crystal V_crystal)/2A in N/m. So f_xx = −0.01 × (−2.163 × 1094.4 − (−4.181) × 524.2)/(2 × 37.11) = 0.02 N/m, and likewise f_yy = 0.06 and f_xy = 0.02. Its principal values are 0.01 and 0.07 N/m. A positive value means that the face would shrink, and each is the mean of the slab's two sides.

At point 2, one step from the lowest, the slab's stress was:

```
  Direction    XX          YY          ZZ          XY          YZ          ZX
  in kB      -2.32046    -3.09238    -2.76541    -0.20085     0.07284     0.07185
```

That step changes a principal value by at most 0.05 N/m.

At the starting geometry the slab's stress on the usual mesh, and then the slab's and the crystal's on the finer mesh, were:

```
  Direction    XX          YY          ZZ          XY          YZ          ZX
  in kB      -3.10012    -2.80742    -3.90555    -0.08743    -0.23757    -0.43902

  Direction    XX          YY          ZZ          XY          YZ          ZX
  in kB      -3.12292    -2.82868    -3.94945    -0.08758    -0.23767    -0.44017

  Direction    XX          YY          ZZ          XY          YZ          ZX
  in kB      -4.18642    -4.81807    -4.73092    -0.10367    -0.04770    -0.11777
```

There f_xx, f_yy and f_xy are 0.16, 0.07 and 0.01 N/m on the usual mesh, and 0.16, 0.08 and 0.01 on the finer. The largest change of a principal value is 0.00 N/m.

The error bar of this face's principal stresses, in N/m, is 0.052 for the last step and 0.003 for the mesh, which combine as √(0.052² + 0.003²) = 0.052. It leaves out the thickness and the held atoms.

By Tersoff and Hamann's rule, an STM's current follows the density of the states between the Fermi level and the bias, at the tip. The tip is set to follow the density that those states have on average 2.5 Å above the outermost atom, or 8 times their largest near 5 Å if that is more. From VASP's partial densities the program returned:

| States | Window on the slab's zero (eV) | Levels in it | Density followed (e/Å³) | Lowest and highest tip (Å) | Corrugation (Å) |
| --- | --- | --- | --- | --- | --- |
| empty | −3.25 to −2.74 | 42 | 1.48e−04 | −1.83 and 2.09 | at least 3.92 |

The tip is kept between −2.0 and 5 Å. An image that rests on few levels depends on the k-mesh. A crystal with a gap would have to be doped, or be a thin film on a conductor, to be imaged.

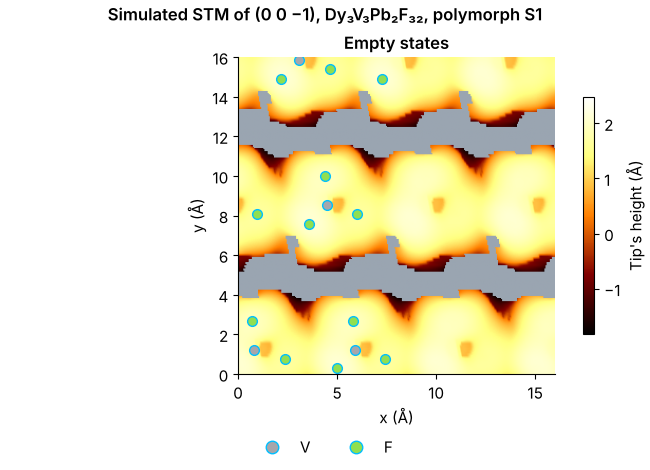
The (001) slab's upper side, which is (0 0 −1), in a simulated constant-current STM, from its empty states within 0.5 eV of the gap. Heights are from the outermost atom, and the atoms within 1.2 Å of that are marked in the left half. In the grey areas the tip came within 1.5 Å of an atom, or within 0.15 Å of its lowest allowed height, before it reached that current, and gaps of under about 1 Å between such areas are grey too.

#### The (111) face

The slab has 80 atoms in 2 repeats of the crystal, and as cut is 9.8 Å thick between its outermost atoms, with 15.3 Å of vacuum. Its surface cell is 8.177 by 14.709 Å at 74.3°, with an area of 115.78 Å², and its k-mesh is 3×2×1. The cut breaks 6 Dy–F bonds and 2 Pb–F bonds in each surface cell. For speed the projectors are applied in real space, here and in the crystal's run. Its two sides differ, so a dipole correction is applied, and the energy is the mean of the two. The 37 atoms nearest the middle are held.

The crystal itself is calculated first, in a cell with the same surface vectors and a 3×2×4 mesh, so that errors of the mesh cancel. VASP printed:

```
  FREE ENERGIE OF THE ION-ELECTRON SYSTEM (eV)
  ---------------------------------------------------
  free  energy   TOTEN  =      -471.42272469 eV

  energy  without entropy=     -471.42272469  energy(sigma->0) =     -471.42272469

 POSITION                                       TOTAL-FORCE (eV/Angst)
 -----------------------------------------------------------------------------------
      9.21359      7.44120      1.66018         0.002122     -0.006621     -0.001026
      5.04638      1.64759      0.22201         0.002212     -0.000648     -0.003164
      4.50510      9.82650      2.58266        -0.002173      0.000752     -0.003892
      8.59046      1.16171      2.26384         0.000538      0.005398      0.004124
     10.14578      1.78861      4.30570        -0.004950      0.003323      0.002451
      6.62663      7.59992      1.97263         0.002346     -0.007451     -0.005140
     11.56773     12.95413      1.03153        -0.002235      0.009941     -0.000244
      6.75496     13.80415      3.05640        -0.009311      0.004803     -0.003484
      6.66001      2.92860      1.75585         0.002102      0.005173      0.003607
      6.45447      4.31214      4.03395         0.003889     -0.006336     -0.004148
      3.87656     10.62542      0.24619         0.004676     -0.000248      0.009454
     10.30549     14.01525      3.37138        -0.002704      0.004968      0.000710
      4.46598      1.47498      2.85127         0.003470      0.001610      0.002715
      9.13371      3.96585      2.82513         0.002901     -0.000429     -0.003304
      8.80885     13.50230      1.49060         0.003468      0.005376     -0.001719
      9.15167      9.64225      0.40896        -0.013164     -0.010602      0.017081
      8.01609      4.93689      0.66623        -0.007528      0.012546      0.005945
      6.12023     13.99437      0.39515        -0.006647      0.004535     -0.004653
      5.40654      5.29510      1.93027        -0.001807     -0.003679     -0.000212
      8.55179     12.14545      3.60208        -0.002975      0.005747      0.001313
      3.82396      7.63856      0.31289        -0.003759     -0.009210      0.004943
      2.46731      2.44508      1.08541        -0.015786      0.007943      0.002197
      9.99040      7.97052      4.23904        -0.003544      0.000849     -0.001268
      5.62136     11.86300      1.64110        -0.019577     -0.002436     -0.005411
      3.94389      6.82981      3.43425         0.010920     -0.011814     -0.003163
      6.64607      9.71956      0.65122         0.004657     -0.010803      0.000245
      2.83139      5.19637      1.19345        -0.004087      0.000598      0.000210
     12.26718     12.33064      3.42600         0.000686      0.014911      0.001652
     10.51320     11.04247      2.27452        -0.018686     -0.004249      0.006738
      8.07541      6.27243      3.76373         0.000795     -0.005606      0.001109
      8.11266      9.45335      2.71568         0.004747     -0.016256     -0.014132
      3.48459      3.98645      3.54762         0.006787     -0.008537     -0.008884
      7.92889      8.73446      1.17479         0.001797      0.016347      0.008728
      8.48908     13.81476      3.28832         0.006597     -0.000935      0.003647
     12.17581     11.27321      1.82346         0.036235      0.008410     -0.005079
     12.46717     14.39331      4.22390         0.003677     -0.000100     -0.003349
     10.13242      5.96905      3.08706         0.010221     -0.004006     -0.013862
      4.47950      3.28677      1.57007         0.002696      0.000353      0.003712
      8.62920      2.93126      1.05004         0.013362     -0.012056      0.016251
      5.97233      6.33414      3.68731        -0.011967      0.008438     -0.010699
 -----------------------------------------------------------------------------------
    total drift:                                0.013598      0.003169     -0.011909
```

Its 40 atoms have −471.4227 eV, or −11.78557 eV each, and its largest force is 0.038 eV/Å. Those leftover forces are taken off the slab's, and the work that they do is added back to its energy, so that only the face moves the atoms.

The slab's point 1:

```
       N       E                     dE             d eps       ncg     rms          rms(c)
DAV:   1    -0.934084535365E+03   -0.93408E+03   -0.15149E-05  2145   0.354E-02    0.202E-01
DAV:   2    -0.934084536371E+03   -0.10059E-05   -0.27345E-03  4380   0.147E-01    0.392E-01
DAV:   3    -0.934084178023E+03    0.35835E-03   -0.14419E-03  5145   0.984E-02    0.947E-02
DAV:   4    -0.934084361039E+03   -0.18302E-03   -0.22176E-04  3315   0.463E-02    0.138E-01
DAV:   5    -0.934084295428E+03    0.65611E-04   -0.85872E-05  3135   0.578E-02    0.146E-01
DAV:   6    -0.934084141130E+03    0.15430E-03   -0.81397E-05  2985   0.681E-02    0.630E-02
DAV:   7    -0.934084150361E+03   -0.92306E-05   -0.11547E-04  3510   0.311E-02
   1 F= -.93408415E+03 E0= -.93408311E+03  d E =-.207964E-02

  FREE ENERGIE OF THE ION-ELECTRON SYSTEM (eV)
  ---------------------------------------------------
  free  energy   TOTEN  =      -934.08415036 eV

  energy  without entropy=     -934.08207072  energy(sigma->0) =     -934.08311054

 dipolmoment           0.000000      0.000000      1.901343 electrons x Angstroem

 POSITION                                       TOTAL-FORCE (eV/Angst)
 -----------------------------------------------------------------------------------
      7.65121      7.61828      7.78951         0.045125      0.069760      0.023993
      8.00185      1.82005      7.52035        -0.325964     -0.243774      0.376005
      4.98971      1.81670      7.98043         0.175705      0.041988      0.429601
      3.92906     10.45887      8.30525         0.010563     -0.095770     -0.155503
      9.15051      9.63471      8.33150         0.043291     -0.004907     -0.031598
      6.66563      9.78351      8.62130         0.014355     -0.045496     -0.063166
      8.16607      4.88990      8.11373        -0.009099     -0.194165     -0.047749
     11.48467     12.84625      8.74138        -0.257163      0.802014      0.155040
      2.42361      2.35898      8.60922         0.202631      0.040924      0.160920
      2.64895      4.86116      9.18196         0.372739     -0.249420     -0.169049
      8.73606     13.55762      9.43053         0.655607      0.348687     -0.478585
      5.54128     12.04733      9.47760         0.034295      0.059098     -0.138325
      9.27416      7.46844      9.64689        -0.016919     -0.124628     -0.072950
      6.61887      2.86672      9.58588         0.016579     -0.369079     -0.113570
      5.42260      5.25127      9.85178        -0.357846     -0.482215     -0.307472
      6.57958      7.62420      9.99487         0.068690      0.070217     -0.150110
      8.48967      1.18707     10.09119        -0.492359      0.005599     -0.651983
     10.57347     11.06019     10.22054        -0.054798     -0.016856     -0.018555
      4.66920      9.86717     10.64414        -0.023319      0.126647     -0.106459
      8.11266      9.45335     10.68949        -0.050275     -0.385384     -0.706162
      9.13371      3.96585     10.79894        -0.504745     -0.328132      0.289215
      4.46598      1.47498     10.82508         0.438339      1.148077     -1.187364
      6.75496     13.80415     11.03021         0.158232      0.082397     -0.207260
     10.30549     14.01525     11.34519         0.859817      0.429045     -1.379026
      4.09025     12.33064     11.39981        -0.044248     -0.091823     -0.870465
      3.94389      6.82981     11.40806        -0.116346     -0.141672     -0.410199
      3.48459      3.98645     11.52143         0.245820     -0.090883     -0.996330
      8.55179     12.14545     11.57589         0.160489      0.512417     -0.318351
      8.07541      6.27243     11.73754         0.272531     -0.163493     -0.289101
      6.45447      4.31214     12.00776        -0.081559      0.210256     -0.860939
      9.99040      7.97052     12.21285         0.000153     -0.415789     -0.428532
      1.96885      1.78861     12.27951        -0.528408     -0.631797     -1.060247
      7.32753      1.95834     12.72353         0.168654     -0.435736     -0.945709
      6.15771     10.93618     12.74772         0.110898     -0.371306     -1.827925
      6.10511      7.94931     12.81441        -0.034917     -0.092927     -0.110452
      4.41670      0.14572     12.89667         0.101615     -0.225812     -1.002112
      3.25590      9.95300     12.91048        -0.121687     -0.108531     -0.229404
      8.92723     10.03032     13.15274         0.101400     -0.088783      0.010440
      2.12032      5.24765     13.16776        -0.101712      0.317502     -0.838019
      5.67196     13.26489     13.53305        -0.449699      0.805377     -1.109483
      4.74846      2.75583     13.58694         0.373198      0.184749     -0.505630
      5.11254      5.50713     13.69497        -0.126769      0.425207     -1.140014
     11.09000     13.81306     13.99213         0.490386      0.137646     -0.825235
      7.90252     12.17376     14.14262         0.616596      0.100085     -0.489708
      3.31782      7.75195     14.16170         0.201234     -0.326898      0.136402
      8.94117      3.23936     14.25737        -0.429203      0.345763     -0.270658
      7.68769      5.60586     14.43179         0.176770      0.312661     -0.168421
      8.90778      7.91067     14.47416         0.047665     -0.074080     -0.265723
      2.75324      1.69115     14.87775         0.055467      0.229645     -0.584400
      4.56634     11.26645     14.58682        -0.066406     -0.014754     -0.039674
      6.76919     10.07548     15.02619         0.023873      0.052760     -0.059202
     10.42155      9.72023     15.22297        -0.037218      0.035020     -0.089907
      3.06514      4.39409     15.34723         0.259462      0.289132     -0.195913
      6.80307      1.89168     15.42823         0.001538     -0.106417     -0.098584
      5.17127      0.08203     15.52030         0.162726     -0.014847     -0.037627
      0.39740      0.25120     15.87595        -0.244462     -0.001876     -0.081361
      6.24094     12.50966     15.82801         0.010884     -0.409138     -0.303448
      6.16091      7.08232     16.30318        -0.264546     -0.095326     -0.246429
      5.69758      4.48559     15.85136        -0.291899      0.257758     -0.121409
     10.85775     12.47454     16.19100         0.030251     -0.110542     -0.051800
      2.32349      6.74724     16.47189         0.254771     -0.139358     -0.222991
      8.44636      4.84892     16.96225        -0.091498      0.154369     -0.024231
      8.37990      8.29794     17.28134         0.005121     -0.136863     -0.124534
      6.68829      0.41851     17.56198        -0.024560      0.029821     -0.136956
      7.92692      8.72400      9.11115        -0.048359      0.137024      0.582649
      4.06903     11.21655      9.82849         0.078701     -0.067497      0.622315
      8.48908     13.81476     11.26213        -2.544050     -1.453028      3.272627
     10.21004      9.04522     13.67631         0.213853      0.606149      0.744302
      6.28004     11.58396     14.32499        -0.589555      0.322781      3.251316
     10.84178     14.15510     15.91458         0.024535      0.359093      0.138656
      6.57889      0.61707      8.88759         0.013203     -0.415019      0.229441
      4.31219      3.36563      9.49682        -0.014695      0.465177      1.118827
      1.95549      5.96905     11.06087         0.150266      0.847212      1.091253
      0.30556      0.23390     12.19771         0.711295     -0.284983      3.403822
      6.76065      3.59753     14.07159        -0.244224     -0.279924      2.180519
      4.27124      6.19001     15.57410         0.332293     -0.590051      0.349895
      8.73438      3.18534      8.95894         0.087272      0.127439      0.201612
      5.97233      6.33414     11.66112         0.074925      0.051285      1.049876
      2.73343      3.24202     13.55156         0.049609     -0.624430      2.899157
      8.31641      6.66534     16.15551        -0.114916      0.002620      0.648126
 -----------------------------------------------------------------------------------
    total drift:                                0.009664     -0.010993      0.122209
```

The slab's point 2:

```
       N       E                     dE             d eps       ncg     rms          rms(c)
DAV:   1    -0.875342150982E+03   -0.87534E+03   -0.77941E+03  4740   0.338E+02    0.410E+01
DAV:   2    -0.945721884711E+03   -0.70380E+02   -0.11369E+03  6435   0.124E+02    0.218E+01
DAV:   3    -0.941682177067E+03    0.40397E+01   -0.35222E+01  6495   0.302E+01    0.177E+01
DAV:   4    -0.937958694471E+03    0.37235E+01   -0.40864E+00  6660   0.123E+01    0.128E+01
DAV:   5    -0.935495168474E+03    0.24635E+01   -0.28870E+00  6495   0.118E+01    0.764E+00
DAV:   6    -0.934534017990E+03    0.96115E+00   -0.42321E+00  6375   0.140E+01    0.355E+00
DAV:   7    -0.934560340664E+03   -0.26323E-01   -0.86279E-01  6180   0.333E+00    0.231E+00
DAV:   8    -0.934549077714E+03    0.11263E-01   -0.14234E-01  6600   0.216E+00    0.137E+00
DAV:   9    -0.934553151382E+03   -0.40737E-02   -0.85629E-02  6555   0.209E+00    0.117E+00
DAV:  10    -0.934538508445E+03    0.14643E-01   -0.97322E-02  6255   0.166E+00    0.641E-01
DAV:  11    -0.934537040903E+03    0.14675E-02   -0.29791E-02  5715   0.841E-01    0.275E-01
DAV:  12    -0.934538407027E+03   -0.13661E-02   -0.83938E-03  6510   0.308E-01    0.281E-01
DAV:  13    -0.934537779851E+03    0.62718E-03   -0.91328E-03  6000   0.496E-01    0.102E-01
DAV:  14    -0.934538227804E+03   -0.44795E-03   -0.18051E-03  6390   0.149E-01    0.668E-02
DAV:  15    -0.934538577935E+03   -0.35013E-03   -0.32938E-04  5895   0.952E-02    0.576E-02
DAV:  16    -0.934539008243E+03   -0.43031E-03   -0.15723E-04  3840   0.955E-02    0.316E-02
DAV:  17    -0.934539338394E+03   -0.33015E-03   -0.27635E-04  5580   0.615E-02    0.203E-02
DAV:  18    -0.934539450226E+03   -0.11183E-03   -0.32457E-05  3090   0.409E-02    0.154E-02
DAV:  19    -0.934539687159E+03   -0.23693E-03   -0.14075E-04  4440   0.718E-02    0.234E-02
DAV:  20    -0.934539782742E+03   -0.95582E-04   -0.10300E-04  3450   0.457E-02    0.183E-02
DAV:  21    -0.934539850235E+03   -0.67493E-04   -0.46317E-05  3075   0.385E-02    0.103E-02
DAV:  22    -0.934539898036E+03   -0.47801E-04   -0.26134E-05  2745   0.391E-02    0.539E-03
DAV:  23    -0.934539966649E+03   -0.68613E-04   -0.53529E-05  3165   0.344E-02    0.744E-03
DAV:  24    -0.934539981714E+03   -0.15064E-04   -0.16824E-05  2550   0.322E-02
   1 F= -.93453998E+03 E0= -.93453998E+03  d E =-.579814E-31

  FREE ENERGIE OF THE ION-ELECTRON SYSTEM (eV)
  ---------------------------------------------------
  free  energy   TOTEN  =      -934.53998171 eV

  energy  without entropy=     -934.53998171  energy(sigma->0) =     -934.53998171

 dipolmoment           0.000000      0.000000      1.480899 electrons x Angstroem
```

The slab's point 3, which is its lowest:

```
       N       E                     dE             d eps       ncg     rms          rms(c)
DAV:   1    -0.928920159923E+03   -0.92892E+03   -0.68754E+02  4065   0.102E+02    0.452E+00
DAV:   2    -0.934257021605E+03   -0.53369E+01   -0.56472E+01  5640   0.407E+01    0.254E+00
DAV:   3    -0.934587658281E+03   -0.33064E+00   -0.33113E+00  6210   0.904E+00    0.218E+00
DAV:   4    -0.934588243315E+03   -0.58503E-03   -0.22852E-01  6240   0.232E+00    0.190E+00
DAV:   5    -0.934568619266E+03    0.19624E-01   -0.12166E-01  6390   0.172E+00    0.634E-01
DAV:   6    -0.934575598107E+03   -0.69788E-02   -0.44349E-02  5985   0.611E-01    0.626E-01
DAV:   7    -0.934572361709E+03    0.32364E-02   -0.87845E-03  6405   0.523E-01    0.390E-01
DAV:   8    -0.934571747797E+03    0.61391E-03   -0.43099E-03  6255   0.307E-01    0.202E-01
DAV:   9    -0.934571724506E+03    0.23291E-04   -0.76023E-04  6000   0.142E-01    0.163E-01
DAV:  10    -0.934571704479E+03    0.20027E-04   -0.48930E-04  5625   0.132E-01    0.724E-02
DAV:  11    -0.934571814127E+03   -0.10965E-03   -0.49482E-04  6195   0.117E-01    0.398E-02
DAV:  12    -0.934571865186E+03   -0.51059E-04   -0.18033E-04  5040   0.548E-02    0.325E-02
DAV:  13    -0.934572022156E+03   -0.15697E-03   -0.18010E-05  2745   0.617E-02    0.190E-02
DAV:  14    -0.934572219178E+03   -0.19702E-03   -0.18055E-04  4425   0.699E-02    0.179E-02
DAV:  15    -0.934572320863E+03   -0.10169E-03   -0.68873E-05  3255   0.527E-02    0.187E-02
DAV:  16    -0.934572384861E+03   -0.63999E-04   -0.92604E-05  3600   0.429E-02    0.984E-03
DAV:  17    -0.934572447278E+03   -0.62416E-04   -0.22350E-05  2670   0.336E-02    0.835E-03
DAV:  18    -0.934572546037E+03   -0.98759E-04   -0.18791E-05  2730   0.343E-02    0.606E-03
DAV:  19    -0.934572600363E+03   -0.54327E-04   -0.22489E-05  2550   0.311E-02    0.470E-03
DAV:  20    -0.934572611631E+03   -0.11268E-04   -0.15872E-05  2505   0.331E-02
   1 F= -.93457261E+03 E0= -.93457261E+03  d E =-.252490E-24

  FREE ENERGIE OF THE ION-ELECTRON SYSTEM (eV)
  ---------------------------------------------------
  free  energy   TOTEN  =      -934.57261163 eV

  energy  without entropy=     -934.57261163  energy(sigma->0) =     -934.57261163

 dipolmoment           0.000000      0.000000      1.614467 electrons x Angstroem

 POSITION                                       TOTAL-FORCE (eV/Angst)
 -----------------------------------------------------------------------------------
      7.66588      7.63937      7.78713        -0.004564     -0.006855     -0.011400
      8.00835      1.69701      7.58828        -0.062668     -0.030717      0.032487
      5.00625      1.89095      8.10262         0.051910     -0.017227      0.003702
      3.91837     10.48001      8.33132        -0.003346     -0.001136     -0.007943
      9.20164      9.59984      8.36776        -0.003285     -0.001400      0.012177
      6.70271      9.80144      8.60142        -0.000879     -0.001427     -0.014649
      8.24897      4.65017      7.95216         0.004202     -0.006766     -0.029992
     11.44646     12.87064      8.89120        -0.036360      0.105384     -0.059207
      2.51187      2.26101      8.86222        -0.000065      0.013349      0.019723
      2.74331      4.82292      9.19160         0.019747     -0.031473     -0.010867
      8.77106     13.58308      9.41588         0.047883     -0.006835     -0.096269
      5.53338     12.06612      9.44858        -0.019427      0.000740     -0.018659
      9.24966      7.40731      9.63929        -0.000401     -0.001003     -0.007089
      6.70315      2.80326      9.66718         0.021749     -0.029696     -0.021480
      5.46384      5.25164      9.83683        -0.021013     -0.005428     -0.049229
      6.57710      7.63591      9.98318         0.016785      0.005164     -0.024780
      8.47304      1.09866     10.05738        -0.028042     -0.032686     -0.057014
     10.59761     10.97402     10.28340        -0.012200     -0.003099     -0.009890
      4.75124      9.88130     10.65290        -0.012402      0.029730     -0.022793
      8.11266      9.45335     10.68949         0.017178     -0.319844     -0.377138
      9.13371      3.96585     10.79894        -0.458189     -0.189816      0.269678
      4.46598      1.47498     10.82508         0.510054      0.804168     -0.746411
      6.75496     13.80415     11.03021         0.237763      0.057502     -0.236202
     10.30549     14.01525     11.34519         0.806925      0.415895     -1.204325
      4.09025     12.33064     11.39981         0.035440     -0.057483     -0.558885
      3.94389      6.82981     11.40806        -0.052202     -0.196800     -0.426011
      3.48459      3.98645     11.52143         0.128363      0.073249     -0.292315
      8.55179     12.14545     11.57589         0.169941      0.527108     -0.375445
      8.07541      6.27243     11.73754         0.193135     -0.177793     -0.235926
      6.45447      4.31214     12.00776        -0.165097      0.138247     -0.878790
      9.99040      7.97052     12.21285        -0.022347     -0.449419     -0.489822
      1.96885      1.78861     12.27951        -0.673126     -0.604502     -1.317427
      7.32753      1.95834     12.72353         0.168253     -0.377894     -0.930899
      6.15771     10.93618     12.74772         0.142561     -0.399037     -1.915893
      6.10511      7.94931     12.81441        -0.028137     -0.126678     -0.146288
      4.41670      0.14572     12.89667         0.120927     -0.257093     -1.060919
      3.25590      9.95300     12.91048        -0.136067     -0.143402     -0.258341
      8.92723     10.03032     13.15274         0.073706     -0.091021     -0.046395
      2.12032      5.24765     13.16776        -0.069668      0.242996     -0.767441
      5.67196     13.26489     13.53305        -0.381977      0.768342     -0.972144
      4.74846      2.75583     13.58694         0.534842      0.289202     -0.548680
      5.11254      5.50713     13.69497        -0.096912      0.361075     -1.202409
     11.09000     13.81306     13.99213         0.487493      0.121328     -0.873457
      7.90252     12.17376     14.14262         0.536082      0.180814     -0.434077
      3.31782      7.75195     14.16170         0.125509     -0.253614      0.193419
      8.94117      3.23936     14.25737        -0.471272      0.355775     -0.145940
      7.68769      5.60586     14.43179         0.237478      0.287295      0.097206
      8.90778      7.91067     14.47416        -0.012920     -0.122952     -0.163642
      2.77028      1.61133     14.72375        -0.000726     -0.001652     -0.034714
      4.55461     11.27379     14.54699        -0.015528     -0.007469      0.000629
      6.77630     10.06098     14.99054        -0.004429      0.001571     -0.013342
     10.40513      9.74738     15.21354         0.001742     -0.020224     -0.025243
      3.09509      4.35960     15.32805         0.037031     -0.026163     -0.043809
      6.76317      1.89594     15.39330        -0.001560     -0.024659      0.001420
      5.19003      0.03742     15.50524        -0.005187      0.001523     -0.008030
      0.39689      0.31567     15.82600        -0.007227      0.005178     -0.001474
      6.22564     12.41311     15.86144         0.004859      0.001564     -0.009899
      6.11470      7.15020     16.16548         0.030310      0.013764      0.012394
      5.65999      4.49845     15.85634         0.012857      0.008421     -0.008866
     10.93815     12.50190     16.21757        -0.002141     -0.011478     -0.001688
      2.28241      6.63092     16.38935        -0.042257     -0.008433      0.007943
      8.19959      4.96624     17.13370         0.004755      0.004869      0.006490
      8.39809      8.33646     17.27226        -0.010173     -0.003677     -0.000972
      6.68906      0.48955     17.53350        -0.005096      0.000229     -0.005148
      7.93434      8.72751      9.12352        -0.005231     -0.000374      0.057304
      4.08214     11.21493      9.87104         0.059279     -0.071051      0.114656
      8.48908     13.81476     11.26213        -2.538726     -1.367693      3.112167
     10.21004      9.04522     13.67631         0.344453      0.547511      0.740237
      6.28004     11.58396     14.32499        -0.653516     -0.055687      2.800449
      6.87018      0.01600     15.90342         0.010353      0.067932      0.032058
      6.56177      0.60821      8.92116        -0.016520     -0.005927      0.069278
      4.39037      3.39526      9.63911         0.006846      0.023071      0.111733
      1.95549      5.96905     11.06087         0.156469      0.722487      0.838113
      0.30556      0.23390     12.19771         0.766306     -0.253254      3.326303
      6.76065      3.59753     14.07159        -0.270048     -0.197221      1.937771
      4.27364      6.14146     15.58330         0.009738     -0.012763      0.010769
      8.80731      3.06971      8.99750         0.044498      0.026625      0.083586
      5.97233      6.33414     11.66112         0.202104      0.343318      0.989984
      2.73343      3.24202     13.55156        -0.031940     -0.534820      2.315923
      8.26328      6.70125     16.17313         0.003341      0.000219      0.002070
 -----------------------------------------------------------------------------------
    total drift:                                0.017789      0.021218      0.225244
```

The whole job in r²SCAN+rVV10, with the crystal's run, took 262 minutes on a machine with 60 CPU cores. For each point the relaxation's driver returned the following. Its force is the largest on a free atom, after the crystal's are taken off.

| Point | Energy (eV) | Work added back (eV) | Largest force (eV/Å) | Surface energy (J/m²) | Expected further fall (J/m²) | Electronic cycles |
| --- | --- | --- | --- | --- | --- | --- |
| 1 | −934.0831 | −0.0102 | 1.209 | 0.6056 | 0.0374 | 7 |
| 2 | −934.5400 | −0.0104 | 0.324 | 0.5739 | 0.0031 | 24 |
| 3 | −934.5726 | −0.0097 | 0.146 | 0.5717 | 0.0008 | 20 |

At the lowest point, γ = (E_slab + W − N e_crystal)/2A = (−934.5726 + (−0.0097) − 80 × (−11.78557))/(2 × 115.78) = 0.03568 eV/Å², or 0.572 J/m². PET-MAD gave 0.524. The largest force on a held atom is 4.24 eV/Å. The relaxation ends here, since a further step is expected to gain under 0.004 J/m².

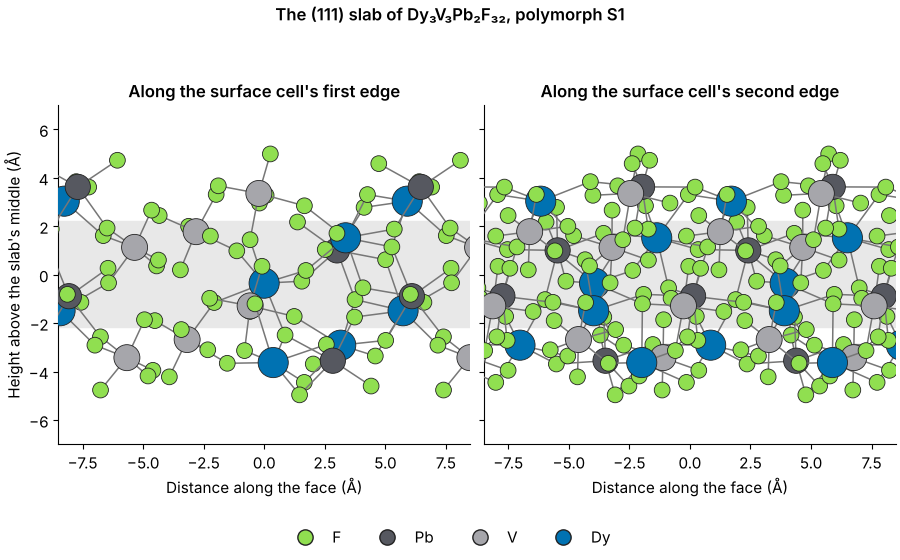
The (111) slab at its lowest point in DFT, seen edge on from two directions, with vacuum above and below. The grey band spans the atoms that were held where the crystal has them.

To test the thickness, the same cut is relaxed in PET-MAD with more repeats and a deeper skin of free atoms, in the cut's own symmetry. It returned:

| Atoms | Thickness (Å) | Energy (eV) | Crystal's energy per atom (eV) | γ (J/m²) |
| --- | --- | --- | --- | --- |
| 80 | 9.75 | −467.6526 | −5.940362 | 0.5242 |
| 120 | 14.28 | −706.0952 | −5.940362 | 0.4669 |

Once relaxed it has F outermost. The atom that moved most is Dy 71, by 1.47 Å. The atoms are numbered in the order of VASP's output. In the table x and y lie in the face and z is the height above the slab's middle, all in Å. The move is from the atom's place in the crystal, and a positive outward move is away from the middle. Neighbours are counted out to the bonds' cutoffs.

| Atom | x | y | z | Move | Outward | Neighbours in the crystal, as cut and relaxed |
| --- | --- | --- | --- | --- | --- | --- |
| F 1 | 7.666 | 7.639 | −4.760 | 0.113 | −0.102 | 2, 1, 1 |
| F 2 | 8.008 | 1.697 | −4.959 | 0.309 | +0.164 | 2, 2, 2 |
| F 3 | 5.006 | 1.891 | −4.445 | 0.264 | +0.093 | 2, 2, 2 |
| F 4 | 3.918 | 10.480 | −4.216 | 0.188 | −0.111 | 1, 1, 1 |
| F 5 | 9.202 | 9.600 | −4.179 | 0.067 | +0.015 | 1, 1, 1 |
| F 6 | 6.703 | 9.801 | −3.946 | 0.102 | +0.024 | 1, 1, 1 |
| F 7 | 8.249 | 4.650 | −4.595 | 0.781 | +0.688 | 2, 1, 1 |
| F 8 | 11.446 | 12.871 | −3.656 | 0.186 | +0.114 | 2, 2, 2 |
| F 9 | 2.512 | 2.261 | −3.685 | 0.273 | +0.197 | 2, 2, 2 |
| F 10 | 2.743 | 4.823 | −3.356 | 0.384 | −0.024 | 3, 2, 2 |
| F 11 | 8.771 | 13.583 | −3.131 | 0.102 | +0.049 | 2, 2, 2 |
| F 12 | 5.533 | 12.066 | −3.099 | 0.277 | +0.166 | 1, 1, 1 |
| F 13 | 9.250 | 7.407 | −2.908 | 0.050 | −0.005 | 2, 2, 2 |
| F 14 | 6.703 | 2.803 | −2.880 | 0.147 | +0.062 | 2, 2, 3 |
| F 15 | 5.464 | 5.252 | −2.710 | 0.098 | +0.067 | 2, 2, 2 |
| F 16 | 6.577 | 7.636 | −2.564 | 0.071 | −0.037 | 2, 2, 2 |
| F 17 | 0.296 | 1.099 | −2.490 | 0.224 | +0.180 | 2, 2, 3 |
| F 18 | 10.598 | 10.974 | −2.264 | 0.114 | −0.035 | 1, 1, 1 |
| F 19 | 4.751 | 9.881 | −1.894 | 0.270 | −0.096 | 1, 1, 1 |
| F 20 | 8.113 | 9.453 | −1.858 | held |  | 1, 1, 1 |
| F 21 | 9.134 | 3.966 | −1.748 | held |  | 2, 2, 2 |
| F 22 | 4.466 | 1.475 | −1.722 | held |  | 2, 2, 2 |
| F 23 | 6.755 | 13.804 | −1.517 | held |  | 1, 1, 1 |
| F 24 | 10.305 | 14.015 | −1.202 | held |  | 2, 2, 3 |
| F 25 | 4.090 | 12.331 | −1.147 | held |  | 2, 2, 2 |
| F 26 | 3.944 | 6.830 | −1.139 | held |  | 2, 2, 2 |
| F 27 | 3.485 | 3.986 | −1.026 | held |  | 3, 3, 3 |
| F 28 | 8.552 | 12.145 | −0.971 | held |  | 1, 1, 1 |
| F 29 | 8.075 | 6.272 | −0.810 | held |  | 2, 2, 2 |
| F 30 | 6.454 | 4.312 | −0.539 | held |  | 2, 2, 2 |
| F 31 | 9.990 | 7.971 | −0.334 | held |  | 2, 2, 2 |
| F 32 | 1.969 | 1.789 | −0.268 | held |  | 2, 2, 2 |
| F 33 | 7.328 | 1.958 | 0.176 | held |  | 2, 2, 2 |
| F 34 | 6.158 | 10.936 | 0.201 | held |  | 1, 1, 1 |
| F 35 | 6.105 | 7.949 | 0.267 | held |  | 1, 1, 1 |
| F 36 | 4.417 | 0.146 | 0.349 | held |  | 1, 1, 1 |
| F 37 | 3.256 | 9.953 | 0.363 | held |  | 1, 1, 1 |
| F 38 | 8.927 | 10.030 | 0.606 | held |  | 1, 1, 1 |
| F 39 | 2.120 | 5.248 | 0.621 | held |  | 2, 2, 2 |
| F 40 | 5.672 | 13.265 | 0.986 | held |  | 2, 2, 2 |
| F 41 | 4.748 | 2.756 | 1.040 | held |  | 2, 2, 2 |
| F 42 | 5.113 | 5.507 | 1.148 | held |  | 3, 3, 3 |
| F 43 | 11.090 | 13.813 | 1.445 | held |  | 2, 2, 2 |
| F 44 | 7.903 | 12.174 | 1.595 | held |  | 1, 1, 1 |
| F 45 | 3.318 | 7.752 | 1.615 | held |  | 2, 2, 2 |
| F 46 | 8.941 | 3.239 | 1.710 | held |  | 2, 2, 2 |
| F 47 | 7.688 | 5.606 | 1.885 | held |  | 2, 2, 2 |
| F 48 | 8.908 | 7.911 | 1.927 | held |  | 2, 2, 2 |
| F 49 | 2.770 | 1.611 | 2.177 | 0.163 | −0.042 | 2, 1, 1 |
| F 50 | 4.555 | 11.274 | 2.000 | 0.250 | −0.229 | 1, 1, 1 |
| F 51 | 6.776 | 10.061 | 2.443 | 0.121 | −0.094 | 1, 1, 1 |
| F 52 | 10.405 | 9.747 | 2.666 | 0.021 | −0.004 | 1, 1, 1 |
| F 53 | 3.095 | 4.360 | 2.781 | 0.165 | +0.001 | 2, 2, 2 |
| F 54 | 6.763 | 1.896 | 2.846 | 0.119 | +0.041 | 2, 2, 2 |
| F 55 | 9.175 | 14.197 | 2.958 | 0.169 | −0.053 | 1, 1, 1 |
| F 56 | 0.397 | 0.316 | 3.279 | 0.159 | −0.047 | 2, 1, 1 |
| F 57 | 6.226 | 12.413 | 3.314 | 0.279 | −0.066 | 2, 1, 1 |
| F 58 | 6.115 | 7.150 | 3.618 | 0.255 | +0.230 | 2, 2, 2 |
| F 59 | 5.660 | 4.498 | 3.309 | 0.298 | −0.193 | 3, 2, 2 |
| F 60 | 10.938 | 12.502 | 3.670 | 0.162 | +0.114 | 1, 1, 1 |
| F 61 | 2.282 | 6.631 | 3.842 | 0.168 | +0.124 | 2, 2, 2 |
| F 62 | 8.200 | 4.966 | 4.587 | 0.874 | +0.598 | 2, 1, 1 |
| F 63 | 8.398 | 8.336 | 4.725 | 0.104 | −0.070 | 1, 1, 1 |
| F 64 | 6.689 | 0.490 | 4.986 | 0.114 | +0.109 | 1, 1, 1 |
| V 65 | 7.934 | 8.728 | −3.424 | 0.027 | +0.025 | 6, 6, 6 |
| V 66 | 4.082 | 11.215 | −2.676 | 0.126 | −0.074 | 6, 6, 6 |
| V 67 | 8.489 | 13.815 | −1.285 | held |  | 6, 6, 6 |
| V 68 | 10.210 | 9.045 | 1.129 | held |  | 6, 6, 6 |
| V 69 | 6.280 | 11.584 | 1.778 | held |  | 6, 6, 6 |
| V 70 | 10.855 | 14.175 | 3.356 | 0.150 | +0.114 | 6, 6, 6 |
| Dy 71 | 10.546 | 14.768 | −3.626 | 1.471 | −1.251 | 7, 4, 7 |
| Dy 72 | 4.390 | 3.395 | −2.908 | 0.170 | −0.095 | 8, 7, 7 |
| Dy 73 | 1.955 | 5.969 | −1.486 | held |  | 8, 8, 8 |
| Dy 74 | 0.306 | 0.234 | −0.349 | held |  | 7, 7, 7 |
| Dy 75 | 6.761 | 3.598 | 1.524 | held |  | 8, 8, 8 |
| Dy 76 | 4.274 | 6.141 | 3.036 | 0.143 | −0.005 | 8, 6, 6 |
| Pb 77 | 8.807 | 3.070 | −3.550 | 0.227 | +0.026 | 7, 6, 6 |
| Pb 78 | 5.972 | 6.334 | −0.886 | held |  | 7, 7, 7 |
| Pb 79 | 2.733 | 3.242 | 1.004 | held |  | 7, 7, 7 |
| Pb 80 | 8.263 | 6.701 | 3.626 | 0.059 | −0.016 | 7, 6, 6 |

These are the cut slab's bonds that have an atom within 2 Å of the outermost ones, with the same pairs of atoms after relaxing.

| Bond | Count | Mean and range as cut (Å) | Relaxed (Å) |
| --- | --- | --- | --- |
| Dy–F | 15 | 2.278 (2.14 to 2.55) | 2.222 (2.10 to 2.35) |
| Pb–F | 12 | 2.107 (1.99 to 2.23) | 2.113 (1.97 to 2.26) |
| V–F | 17 | 1.801 (1.70 to 1.96) | 1.808 (1.70 to 2.09) |

No surface stress is taken from this slab, since a held atom is under more than 0.5 eV/Å or has lost a neighbour.

#### The (010) face

The slab has 80 atoms in 2 repeats of the crystal, and as cut is 15.3 Å thick between its outermost atoms, with 15.3 Å of vacuum. Its surface cell is 5.079 by 14.669 Å at 80.5°, with an area of 73.49 Å², and its k-mesh is 4×2×1. The cut breaks 4 Dy–F bonds and 1 Pb–F bond in each surface cell. For speed the projectors are applied in real space, here and in the crystal's run. Its two sides differ, so a dipole correction is applied, and the energy is the mean of the two. The 32 atoms nearest the middle are held.

The crystal itself is calculated first, in a cell with the same surface vectors and a 4×2×3 mesh, so that errors of the mesh cancel. VASP printed:

```
  FREE ENERGIE OF THE ION-ELECTRON SYSTEM (eV)
  ---------------------------------------------------
  free  energy   TOTEN  =      -471.42978421 eV

  energy  without entropy=     -471.42978421  energy(sigma->0) =     -471.42978421

 POSITION                                       TOTAL-FORCE (eV/Angst)
 -----------------------------------------------------------------------------------
      5.18453      6.08663      0.85130        -0.000704      0.008004      0.006780
      5.34888     10.68261      6.37959         0.000881      0.000764      0.005426
      2.63101      3.26054      2.90161        -0.003937     -0.002746     -0.002844
      5.05861     12.38083      1.59418         0.004834     -0.006099     -0.001615
      2.53612     11.80829      1.93406        -0.000390      0.000710     -0.007060
      2.90379      4.90545      5.55691        -0.006740      0.007716      0.004750
      0.93927      0.19590      1.81730        -0.000013     -0.007304     -0.004334
      6.73069     13.52332      3.68760        -0.008169     -0.002490     -0.005099
      2.43976      9.38285      6.82449         0.001182     -0.001298     -0.000764
      4.46276      8.45676      5.34261        -0.002999      0.005195      0.009985
      0.31492      2.22660      3.14472         0.009352      0.003196      0.000047
      3.53950     12.68545      6.60010         0.000092     -0.004317     -0.003059
      2.34193     11.39183      4.80430         0.004632     -0.002856      0.001735
      5.97446      9.65493      1.14242        -0.001425      0.000917      0.001850
      3.81525     -1.30489      6.21534         0.000515     -0.005536      0.001742
      4.17606      3.76441      0.78577         0.003482      0.016789     -0.016069
      3.60754      8.57791      0.84155         0.002527     -0.008340     -0.010127
      4.08506     13.02632      4.21203        -0.006634     -0.005509     -0.001430
      2.17708      7.36379      5.07626        -0.002962      0.005954      0.001113
      0.41952      0.40292      5.43172         0.004734     -0.007149     -0.003078
      5.24742      5.13735      3.80393         0.002759      0.005547     -0.001111
      5.00903     10.55006      3.56890        -0.005187     -0.005123     -0.018020
      2.78513      5.84659      0.30900        -0.002284     -0.002930     -0.003308
      2.41761      0.92082      3.77344        -0.017340      0.006071     -0.016569
      2.95473      6.40737      2.78778         0.000686      0.011246      0.012621
      1.86431      2.63479      5.61202         0.000786      0.010141      0.005780
      5.43716      7.83570      3.16540        -0.000583      0.000048     -0.001409
      3.34964      1.05593      1.56847         0.003945     -0.012801     -0.004432
      1.45671      2.45226      0.84127        -0.004661      0.008421     -0.017959
      5.06978      6.20323      6.38966        -0.002620      0.006626      0.000917
      4.34690      2.94712      6.08421        -0.009969      0.010799      0.012020
      2.67556      9.26540      3.03723        -0.004475      0.003658      0.010142
      2.84686      3.42595      6.75168         0.008682     -0.017989     -0.005998
      2.63744     13.21636      5.09981         0.005826     -0.002884     -0.000919
      1.81544      1.83437      2.42572         0.011593     -0.016272      0.032357
      6.70052     13.62001      0.89929        -0.001669      0.002381      0.007530
      1.69960      7.56704      1.41119         0.004532     -0.001185      0.006812
      1.31681      9.42674      4.91282         0.008317     -0.000821      0.002850
      4.10230     10.46277      1.70658         0.017401      0.009968      0.008209
      4.06094      6.53687      4.57210        -0.013998     -0.010500     -0.007463
 -----------------------------------------------------------------------------------
    total drift:                               -0.006067     -0.026600      0.001846
```

Its 40 atoms have −471.4298 eV, or −11.78574 eV each, and its largest force is 0.038 eV/Å. Those leftover forces are taken off the slab's, and the work that they do is added back to its energy, so that only the face moves the atoms.

The slab's point 1:

```
       N       E                     dE             d eps       ncg     rms          rms(c)
DAV:   1    -0.936613038913E+03   -0.93661E+03   -0.12995E-05  3570   0.389E-02    0.262E-01
DAV:   2    -0.936644673423E+03   -0.31635E-01   -0.17597E-01  7605   0.384E-01    0.779E+00
DAV:   3    -0.936604542657E+03    0.40131E-01   -0.26232E-01  6075   0.432E-01    0.583E-01
DAV:   4    -0.936608904509E+03   -0.43619E-02   -0.21448E-02  7425   0.450E-01    0.262E-01
DAV:   5    -0.936612954924E+03   -0.40504E-02   -0.28067E-03  8010   0.167E-01    0.165E-01
DAV:   6    -0.936612927937E+03    0.26987E-04   -0.29684E-04  6660   0.664E-02    0.185E-01
DAV:   7    -0.936612750643E+03    0.17729E-03   -0.41381E-05  4185   0.328E-02    0.137E-01
DAV:   8    -0.936612794905E+03   -0.44263E-04   -0.32902E-05  3390   0.264E-02    0.885E-02
DAV:   9    -0.936612881225E+03   -0.86319E-04   -0.39893E-05  3930   0.252E-02    0.338E-02
DAV:  10    -0.936612965621E+03   -0.84396E-04   -0.21767E-05  3810   0.249E-02    0.247E-02
DAV:  11    -0.936612983480E+03   -0.17859E-04   -0.17997E-05  3885   0.255E-02
   1 F= -.93661298E+03 E0= -.93660695E+03  d E =-.120642E-01

  FREE ENERGIE OF THE ION-ELECTRON SYSTEM (eV)
  ---------------------------------------------------
  free  energy   TOTEN  =      -936.61298348 eV

  energy  without entropy=     -936.60091929  energy(sigma->0) =     -936.60695138

 dipolmoment           0.000000      0.000000      1.509228 electrons x Angstroem

 POSITION                                       TOTAL-FORCE (eV/Angst)
 -----------------------------------------------------------------------------------
      4.19167      7.96459      7.42545         0.163044     -0.152615      0.220343
      0.62117      0.22085      8.44322        -0.071129     -0.149452      0.071278
      1.60168      6.33720      8.72577         0.023737      0.237443      0.003667
      5.40061     13.86625      9.02437         0.182000     -0.115408     -0.097723
      3.41406     12.53660      9.67870        -0.422679     -0.988236     -0.043504
      4.25507      9.42633      9.74339        -0.498678      0.380520      0.235854
      6.61340      9.53340      8.45465         0.264730      0.358710      0.368360
      1.94096      1.52133     10.03838         0.034306     -0.145696      0.006759
      4.39082      6.57675     10.44713         0.031144      0.466959     -0.299209
      3.35384      4.20806     10.43029        -0.083561     -0.009203     -0.121660
      5.78040      4.55894     10.96037         0.095167      0.011852     -0.019052
      0.05453      0.03944     10.95009        -0.195801     -0.147459      0.169931
      6.45112     12.01535     11.42674         0.412178     -0.762531     -0.699209
      1.48198      8.41088     10.84927         0.212773      0.416927      0.014736
      4.79826     13.97105     11.43684         0.121799     -0.120663      0.098698
      3.93220     10.98906     11.72141        -0.511618     -0.235831     -0.632158
      2.78934      5.91011     12.19253        -0.223947      0.222033      0.034211
      4.17606      3.76441     12.80148        -0.078753      0.291082     -0.242968
      1.45671      2.45226     12.85698        -0.066559      0.149195     -0.606941
      3.60754      8.57791     12.85726        -0.242480     -0.124577     -0.665618
      5.18453      6.08663     12.86701         0.246024      0.340838     -0.192085
      5.97446      9.65493     13.15814         0.511363     -0.310561     -0.638649
      3.34964      1.05593     13.58418         0.265173     -0.421582     -0.547608
      5.05860     12.38083     13.60989         0.002571     -0.003084      0.000433
      0.93927      0.19590     13.83301        -0.179566     -0.172254     -0.390549
      2.53612     11.80829     13.94978        -0.044528     -0.030415     -0.449509
      2.95473      6.40737     14.80349        -0.558360      0.280425     -1.042236
      2.63101      3.26054     14.91733         0.001695     -0.025626     -0.146816
      2.67556      9.26540     15.05294         0.133334     -0.138869     -0.750040
      5.39433      2.22660     15.16043         0.177259     -0.020099     -0.207178
      5.43716      7.83570     15.18111         0.366316     -0.039216     -0.923740
      5.00903     10.55006     15.58461        -0.375293     -0.011945     -1.160190
      6.73069     13.52332     15.70332        -0.579003      0.194969     -1.127518
      2.41761      0.92082     15.78915        -0.171271      0.297591     -0.544057
      5.24742      5.13735     15.81964         0.007658     -0.043597     -0.462141
      4.08506     13.02632     16.22774         0.271128     -0.061869     -0.477484
      2.34193     11.39183     16.82001        -0.126268     -0.302609     -0.649374
      2.17708      7.36379     17.09197         0.117867      0.018467     -0.360265
      4.46276      8.45676     17.35832        -0.312031     -0.539226     -0.271445
      0.41952      0.40292     17.44743        -0.141389      0.324372     -0.001356
      2.90379      4.90545     17.57262         0.055198      0.156523     -0.202596
      1.86431      2.63479     17.62773         0.141768      0.447981      0.319495
      4.35822      2.85981     17.91064         0.101183      0.009469     -0.140135
      6.21872     13.08738     18.22992         0.306517      0.109904     -0.390887
      4.99233     10.74350     18.02479         0.329479     -0.206898     -0.174693
      5.17992      6.10045     18.30011         0.042493      0.136449     -0.166045
      3.48796     12.70702     18.59290        -0.298057      0.194681     -0.492069
      2.07970      9.91396     18.92126        -0.117455     -0.048504     -0.382334
      1.62541      4.25487     19.68337        -0.050627      0.088661     -0.082607
      2.89579      2.08571     19.85246         0.068063      0.153113     -0.153682
      0.33387      0.41234     20.67368         0.026836      0.028676     -0.045256
      2.29218      7.42701     19.68632        -0.255811     -0.399418     -0.009377
      4.04876      4.38447     19.84470        -0.111238     -0.174375     -0.167731
      4.81015      8.20398     20.06306         0.074676     -0.405124     -0.033242
      4.67528     13.31565     20.76617         0.303189     -0.295112     -0.128467
      3.98158     10.52653     20.73638         0.248024     -0.035349     -0.001067
      2.23160     12.52382     21.09739        -0.151153     -0.158485     -0.309819
      6.56436      9.92756     21.43496        -0.160964      0.170930     -0.153529
      1.83619      0.59575     22.68110         0.016636     -0.139120     -0.116093
      1.46276      7.28180     22.09105        -0.068741     -0.166289     -0.379495
      7.03032     14.09689     22.99018        -0.064107      0.059838      0.022431
      3.83978      6.41776     21.62146         0.472006      0.017058     -0.306239
      3.83455      8.83078     23.11082         0.125444      0.120189      0.209469
      3.93182     12.52766     22.93541         0.027248     -0.052235      0.041673
      3.96879     14.32829      9.85435         0.051319      1.011559     -0.040926
      4.27298      4.98919     11.63080         0.007492     -0.492544      0.413519
      1.81544      1.83437     14.44143        -0.106596     -0.205093      1.687149
      2.63744     13.21636     17.11552         0.453783     -0.491481      2.592417
      2.96135      3.37205     18.74064         0.102042     -0.306382      0.675537
      3.30261     13.82189     21.97178         0.109016      0.420371      0.182585
      2.35342     10.52630     10.29091         0.407707      0.350435      0.107768
      6.70052     13.62001     12.91500        -0.233862      0.516511      1.359252
      1.69960      7.56704     13.42690         0.030454     -0.309487      1.287983
      6.39622      9.42674     16.92854         0.207007      0.817664      1.910053
      5.80164     11.46788     19.90086        -0.553780     -0.336891      0.721063
      5.63213      6.14683     20.42787        -0.275760      0.864922      0.705724
      5.41633      7.84820      9.00573        -0.081355     -0.820619     -0.094181
      4.10230     10.46277     13.72230         0.229091      0.636503      2.957439
      4.06094      6.53687     16.58781        -0.079986     -0.081229      1.540850
      3.08556      8.58210     21.30069        -0.085532     -0.105563     -0.217927
 -----------------------------------------------------------------------------------
    total drift:                               -0.012779      0.018760      0.143373
```

For each point the relaxation's driver returned the following. Its force is the largest on a free atom, after the crystal's are taken off.

| Point | Energy (eV) | Work added back (eV) | Largest force (eV/Å) | Surface energy (J/m²) | Expected further fall (J/m²) | Electronic cycles |
| --- | --- | --- | --- | --- | --- | --- |
| 1 | −936.6070 | 0.0025 | 1.148 | 0.6819 | 0.0597 | 11 |

At the lowest point, γ = (E_slab + W − N e_crystal)/2A = (−936.6070 + (0.0025) − 80 × (−11.78574))/(2 × 73.49) = 0.04256 eV/Å², or 0.682 J/m². PET-MAD gave 0.453. The largest force on a held atom is 3.03 eV/Å. No step was taken in DFT, so this is its energy at PET-MAD's geometry, and a step is expected to gain 0.0597 J/m².

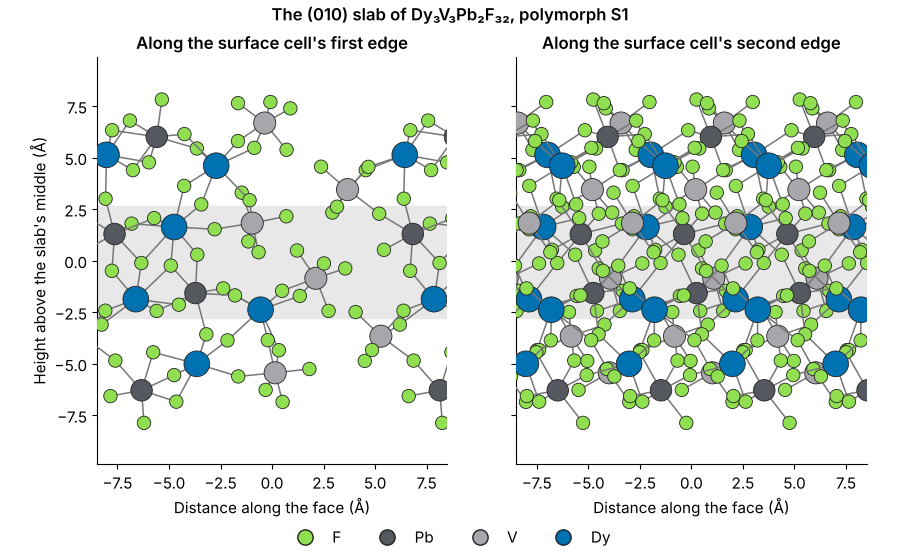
The (010) slab as PET-MAD relaxed it, seen edge on from two directions, with vacuum above and below. The grey band spans the atoms that were held where the crystal has them.

The crystal has a gap of 3.02 eV, but this slab has only 0.03 eV, from −4.559 to −4.529 eV. The vacuum levels of its two sides differ by 3.72 eV, so it is polar, and charge can cross it by an amount that depends on the thickness. PET-MAD has no long-range field and can't test that, so this γ is rough and has no error bar.

Once relaxed it has F outermost. The atom that moved most is F 7, by 1.98 Å. The atoms are numbered in the order of VASP's output. In the table x and y lie in the face and z is the height above the slab's middle, all in Å. The move is from the atom's place in the crystal, and a positive outward move is away from the middle. Neighbours are counted out to the bonds' cutoffs.

| Atom | x | y | z | Move | Outward | Neighbours in the crystal, as cut and relaxed |
| --- | --- | --- | --- | --- | --- | --- |
| F 1 | 4.192 | 7.965 | −7.871 | 0.299 | +0.245 | 2, 1, 1 |
| F 2 | 0.621 | 0.221 | −6.853 | 0.432 | +0.127 | 1, 1, 1 |
| F 3 | 1.602 | 6.337 | −6.571 | 0.381 | −0.040 | 1, 1, 1 |
| F 4 | 2.977 | −0.601 | −6.272 | 0.747 | +0.070 | 1, 1, 1 |
| F 5 | 3.414 | 12.537 | −5.618 | 0.548 | +0.008 | 2, 2, 2 |
| F 6 | 4.255 | 9.426 | −5.553 | 0.855 | +0.215 | 2, 2, 2 |
| F 7 | 6.613 | 9.533 | −6.842 | 1.984 | +1.770 | 2, 2, 2 |
| F 8 | 1.941 | 1.521 | −5.258 | 0.548 | +0.276 | 1, 1, 1 |
| F 9 | 4.391 | 6.577 | −4.849 | 0.123 | −0.008 | 2, 2, 2 |
| F 10 | 3.354 | 4.208 | −4.866 | 0.104 | +0.064 | 1, 1, 1 |
| F 11 | 5.780 | 4.559 | −4.336 | 0.043 | +0.006 | 1, 1, 1 |
| F 12 | 0.055 | 0.039 | −4.346 | 0.290 | +0.147 | 2, 2, 2 |
| F 13 | 6.451 | 12.015 | −3.870 | 0.425 | −0.165 | 2, 2, 2 |
| F 14 | 1.482 | 8.411 | −4.447 | 0.763 | +0.423 | 2, 2, 2 |
| F 15 | 4.798 | 13.971 | −3.859 | 0.331 | +0.045 | 2, 2, 2 |
| F 16 | 3.932 | 10.989 | −3.575 | 0.091 | −0.015 | 2, 2, 2 |
| F 17 | 2.789 | 5.910 | −3.104 | 0.147 | +0.132 | 2, 2, 2 |
| F 18 | 4.176 | 3.764 | −2.495 | held |  | 1, 1, 1 |
| F 19 | 1.457 | 2.452 | −2.439 | held |  | 1, 1, 1 |
| F 20 | 3.608 | 8.578 | −2.439 | held |  | 2, 2, 2 |
| F 21 | 5.185 | 6.087 | −2.429 | held |  | 2, 2, 2 |
| F 22 | 5.974 | 9.655 | −2.138 | held |  | 2, 2, 2 |
| F 23 | 3.350 | 1.056 | −1.712 | held |  | 2, 2, 2 |
| F 24 | 5.059 | 12.381 | −1.686 | held |  | 2, 2, 2 |
| F 25 | 0.939 | 0.196 | −1.463 | held |  | 2, 2, 2 |
| F 26 | 2.536 | 11.808 | −1.347 | held |  | 2, 2, 2 |
| F 27 | 2.955 | 6.407 | −0.493 | held |  | 2, 2, 2 |
| F 28 | 2.631 | 3.261 | −0.379 | held |  | 1, 1, 1 |
| F 29 | 2.676 | 9.265 | −0.243 | held |  | 3, 3, 3 |
| F 30 | 5.394 | 2.227 | −0.136 | held |  | 1, 1, 1 |
| F 31 | 5.437 | 7.836 | −0.115 | held |  | 3, 3, 3 |
| F 32 | 5.009 | 10.550 | 0.288 | held |  | 2, 2, 2 |
| F 33 | 6.731 | 13.523 | 0.407 | held |  | 1, 1, 1 |
| F 34 | 2.418 | 0.921 | 0.493 | held |  | 1, 1, 1 |
| F 35 | 5.247 | 5.137 | 0.523 | held |  | 1, 1, 1 |
| F 36 | 4.085 | 13.026 | 0.931 | held |  | 1, 1, 1 |
| F 37 | 2.342 | 11.392 | 1.524 | held |  | 2, 2, 2 |
| F 38 | 2.177 | 7.364 | 1.796 | held |  | 2, 2, 2 |
| F 39 | 4.463 | 8.457 | 2.062 | held |  | 2, 2, 2 |
| F 40 | 0.420 | 0.403 | 2.151 | held |  | 1, 1, 1 |
| F 41 | 2.904 | 4.905 | 2.276 | held |  | 2, 2, 2 |
| F 42 | 1.864 | 2.635 | 2.331 | held |  | 1, 1, 1 |
| F 43 | 4.358 | 2.860 | 2.614 | 0.209 | −0.189 | 1, 1, 1 |
| F 44 | 6.219 | 13.087 | 2.934 | 0.078 | −0.001 | 2, 2, 2 |
| F 45 | 4.992 | 10.743 | 2.728 | 0.518 | −0.371 | 2, 2, 2 |
| F 46 | 5.180 | 6.100 | 3.004 | 0.184 | −0.105 | 2, 2, 2 |
| F 47 | 3.488 | 12.707 | 3.297 | 0.060 | −0.023 | 2, 2, 1 |
| F 48 | 2.080 | 9.914 | 3.625 | 0.647 | +0.081 | 2, 2, 2 |
| F 49 | 1.625 | 4.255 | 4.387 | 0.335 | +0.225 | 2, 2, 2 |
| F 50 | 2.896 | 2.086 | 4.556 | 0.182 | −0.083 | 1, 1, 1 |
| F 51 | 5.413 | 0.412 | 5.377 | 0.872 | +0.683 | 1, 1, 1 |
| F 52 | 2.292 | 7.427 | 4.390 | 0.532 | −0.304 | 2, 2, 2 |
| F 53 | 4.049 | 4.384 | 4.548 | 0.337 | −0.156 | 2, 2, 2 |
| F 54 | 4.810 | 8.204 | 4.767 | 0.357 | −0.229 | 2, 2, 2 |
| F 55 | 4.675 | 13.316 | 5.470 | 0.703 | +0.049 | 2, 2, 2 |
| F 56 | 3.982 | 10.527 | 5.440 | 0.431 | −0.007 | 2, 2, 2 |
| F 57 | 7.311 | 12.524 | 5.801 | 0.639 | +0.131 | 2, 2, 2 |
| F 58 | 6.564 | 9.928 | 6.139 | 0.585 | +0.352 | 2, 2, 2 |
| F 59 | 1.836 | 0.596 | 7.385 | 1.398 | +0.630 | 1, 1, 1 |
| F 60 | 6.542 | 7.282 | 6.795 | 0.460 | −0.095 | 3, 2, 2 |
| F 61 | 4.607 | −0.371 | 7.694 | 1.381 | +0.696 | 1, 1, 1 |
| F 62 | 3.840 | 6.418 | 6.325 | 0.736 | −0.693 | 3, 1, 2 |
| F 63 | 3.835 | 8.831 | 7.814 | 0.478 | +0.393 | 2, 1, 1 |
| F 64 | 3.932 | 12.528 | 7.639 | 1.376 | +0.013 | 1, 1, 1 |
| V 65 | 1.545 | −0.139 | −5.442 | 0.489 | +0.128 | 6, 6, 6 |
| V 66 | 4.273 | 4.989 | −3.666 | 0.024 | +0.003 | 6, 6, 6 |
| V 67 | 1.815 | 1.834 | −0.855 | held |  | 6, 6, 6 |
| V 68 | 2.637 | 13.216 | 1.819 | held |  | 6, 6, 6 |
| V 69 | 2.961 | 3.372 | 3.444 | 0.129 | −0.027 | 6, 6, 6 |
| V 70 | 0.879 | −0.646 | 6.675 | 1.092 | +0.397 | 6, 6, 6 |
| Dy 71 | 2.353 | 10.526 | −5.005 | 0.782 | −0.496 | 8, 5, 6 |
| Dy 72 | 6.701 | 13.620 | −2.381 | held |  | 7, 7, 7 |
| Dy 73 | 1.700 | 7.567 | −1.869 | held |  | 8, 8, 7 |
| Dy 74 | 6.396 | 9.427 | 1.632 | held |  | 8, 8, 8 |
| Dy 75 | 5.802 | 11.468 | 4.605 | 0.781 | −0.148 | 7, 7, 7 |
| Dy 76 | 5.632 | 6.147 | 5.132 | 0.332 | −0.133 | 8, 7, 7 |
| Pb 77 | 5.416 | 7.848 | −6.291 | 0.524 | +0.449 | 7, 6, 6 |
| Pb 78 | 4.102 | 10.463 | −1.574 | held |  | 7, 7, 7 |
| Pb 79 | 4.061 | 6.537 | 1.291 | held |  | 7, 7, 7 |
| Pb 80 | 3.086 | 8.582 | 6.004 | 0.665 | +0.445 | 7, 7, 7 |

These are the cut slab's bonds that have an atom within 2 Å of the outermost ones, with the same pairs of atoms after relaxing.

| Bond | Count | Mean and range as cut (Å) | Relaxed (Å) |
| --- | --- | --- | --- |
| Dy–F | 4 | 2.314 (2.21 to 2.55) | 2.232 (2.17 to 2.30) |
| Pb–F | 13 | 2.121 (1.99 to 2.29) | 2.181 (1.97 to 2.91) |
| V–F | 8 | 1.779 (1.71 to 1.96) | 1.770 (1.71 to 1.90) |

No surface stress is taken from this slab, since a held atom is under more than 0.5 eV/Å or has lost a neighbour.

### What the slabs give

| Face | DFT (J/m²) | PET-MAD (J/m²) | Ratio | 2γ in DFT (meV/Å²) |
| --- | --- | --- | --- | --- |
| (001) | 0.106 | 0.089 | 1.20 | 13.3 |
| (111) | 0.572 | 0.524 | 1.09 | 71.4 |
| (010) | 0.682 | 0.453 | 1.50 | 85.1 |

The errors of (001) in J/m² are 0.000 for further relaxation, 0.001 for the thickness and 0.000 for the mesh, which combine as √(0.000² + 0.001² + 0.000²) = 0.001 (rounded up to 0.01). The errors of (111) in J/m² are 0.001 for further relaxation, 0.057 for the thickness and 0.000 for the mesh, which combine as √(0.001² + 0.057² + 0.000²) = 0.057. The mesh's was found on (001), and is taken for every face. The error bars cover further relaxation, the thickness and the mesh. They don't cover the functional's own error.

The least work that parts the crystal along (001) is that of making two faces, 2γ = 0.213 J/m². A real crack takes more. Since that cut breaks no bond of the first shells, it is also the energy of peeling thick flakes apart there.

### Result

Of the 3 faces calculated in r²SCAN+rVV10, the lowest is (001) at 0.11 ± 0.01 J/m², with F outermost. Its cut breaks no bond of the crystal's first shells. Making two such faces takes 2γ = 0.21 J/m², or 13 meV/Å². Next come (111) at 0.57 ± 0.06 and (010) at roughly 0.68 J/m². PET-MAD gives 0.09, 0.52 and 0.45 for these. The error bars cover further relaxation, the thickness and the mesh. They don't cover the functional's own error. In PET-MAD the 10 faces run from 0.09 to 0.77 J/m².

By PET-MAD's energies the equilibrium crystal has the most area on (001) (72% of its area), (1 0 −1) (10%) and (010) (8%), with a mean of 0.20 J/m².

### Limits

The faces are clean, in vacuum and at 0 K, and have the crystal's own composition. A rearrangement that one shake missed, a reconstruction in a larger cell, another termination or adsorbed molecules could lower them. The relaxation of (010) ended with forces of up to 1.15 eV/Å. Its next step was expected to gain 0.060 J/m², and later ones could gain more. (010) has one DFT point, at PET-MAD's geometry. The two sides of (001) differ, so its energy is their mean. The two sides of (111) differ, so its energy is their mean. The two sides of (010) differ, so its energy is their mean. The 4f shell of Dy is frozen in the core, without spin. In PET-MAD an atom moves over 2 Å on (1 0 −1), (011), (101) and (0 1 −2), which may be a reaction. DFT didn't check that, and the ranking depends on it. On the crystal as DFT relaxed it, the largest force was 0.60 eV/Å in PET-MAD and 1.42 in PET-OMat. So the potential that was used describes it poorly. PET-MAD's γ is far from DFT's, so its ranking, its choice of cuts and the shape are unreliable, and no error bar covers that. The (010) slab is polar and has lost the crystal's gap, so its γ may change with the thickness, and a real face would probably reconstruct or take up ions. Spin–orbit coupling is left out, though it is strong in Pb.

On (111) the slab's unlike sides leave an electric field in its middle, so γ in DFT may change with the thickness by more than PET-MAD's test and the ± show. On (001) the ± may be too small, as one slab in PET-MAD's test of the thickness ran away and is left out.

## Band edges against the vacuum of Dy₃V₃Pb₂F₃₂, polymorph S1

### Set-up

The slabs are cut from polymorph S1, as DFT relaxed it. The slabs are those of the surface energies, with the same indices.

A crystal's levels have no zero of their own, so a slab ties them to the vacuum. A thin slab's own levels are moved by its faces and by confinement, so the crystal's edges are carried into it instead, by the potential at the cores of the atoms in its middle. The ionisation energy runs from the valence top to the vacuum, and the electron affinity from the conduction bottom. Both depend on the face, through its dipole.

### The crystal

In r²SCAN+rVV10 on a 5×4×2 mesh, VASP printed the potential at each atom's core, and the levels at the k-points of the two edges:

```
 average (electrostatic) potential at core
       1-121.2993       2-120.0249       3-121.7186       4-120.7152       5-121.1084
       6-121.2840       7-120.7366       8-121.9231       9-120.8753      10-121.0185
      11-121.7088      12-121.5075      13-121.3855      14-121.0305      15-121.4647
      16-122.0530      17-121.1399      18-122.0112      19-120.9197      20-122.1250
      21-120.2576      22-121.1994      23-121.4471      24-121.2188      25-121.0442
      26-122.0377      27-120.9128      28-120.8482      29-121.2286      30-120.7979
      31-121.9070      32-121.0063      33-109.4052      34-109.5086      35-108.9802
      36 -40.2702      37 -40.2497      38 -40.0988      39 -60.4026      40 -60.2156

 k-point    12 :       0.0000    0.0000    0.5000
  band No.  band energies     occupation 
    159      -2.0297      2.00000
    160      -1.9996      2.00000
    161      -1.9670      2.00000
    162       1.0576      0.00000
    163       1.1497      0.00000
    164       1.2038      0.00000

 k-point    20 :       0.0000    0.5000    0.5000
  band No.  band energies     occupation 
    159      -2.0399      2.00000
    160      -2.0088      2.00000
    161      -1.9848      2.00000
    162       1.0565      0.00000
    163       1.1352      0.00000
    164       1.2083      0.00000
```

The highest filled level is −1.967 eV and the lowest empty one 1.056, on the crystal's own zero. The band structure of this state, which has more k-points and is given with its DFT results, found its top 0.000 eV above the mesh's, so at −1.967 eV, and a gap of 3.022.

### The (001) face

The slab has 40 atoms in 1 repeat of the crystal, and as cut is 14.2 Å thick. No thicker one was run in DFT.

This is VASP's electrostatic energy of an electron, averaged over planes, on the slab's own zero. Each pair is a height above the slab's middle in Å and the energy in eV.

```
−14.25 4.193; −13.75 4.193; −13.25 4.192; −12.75 4.192; −12.25 4.192; −11.75 4.192; −11.25 4.192; −10.75 4.192; −10.25 4.192; −9.75 4.191; −9.25 4.191; −8.75 4.188; −8.25 4.162; −7.75 3.936; −7.25 2.027; −6.75 1.681; −6.25 −0.874; −5.75 −3.993; −5.25 −4.045; −4.75 −3.411; −4.25 −0.299; −3.75 −4.003; −3.25 −10.790; −2.75 −8.955; −2.25 −1.796; −1.75 −1.675; −1.25 −4.473; −0.75 −2.557; −0.25 −4.896; 0.25 −6.856; 0.75 −5.708; 1.25 −7.396; 1.75 −1.832; 2.25 −5.155; 2.75 −6.951; 3.25 −6.481; 3.75 −6.089; 4.25 −3.113; 4.75 −5.183; 5.25 −3.472; 5.75 −1.058; 6.25 −2.108; 6.75 −3.245; 7.25 −1.026; 7.75 3.091; 8.25 3.655; 8.75 3.719; 9.25 3.726; 9.75 3.727; 10.25 3.727; 10.75 3.727; 11.25 3.727; 11.75 3.727; 12.25 3.727; 12.75 3.728; 13.25 3.728; 13.75 3.728; 14.25 3.728
```

The vacuum level, read 1.5 Å from the cell's edge, is 4.193 eV below the slab and 3.728 above it. It changes by 0.001 eV over the next 0.7 Å inward.

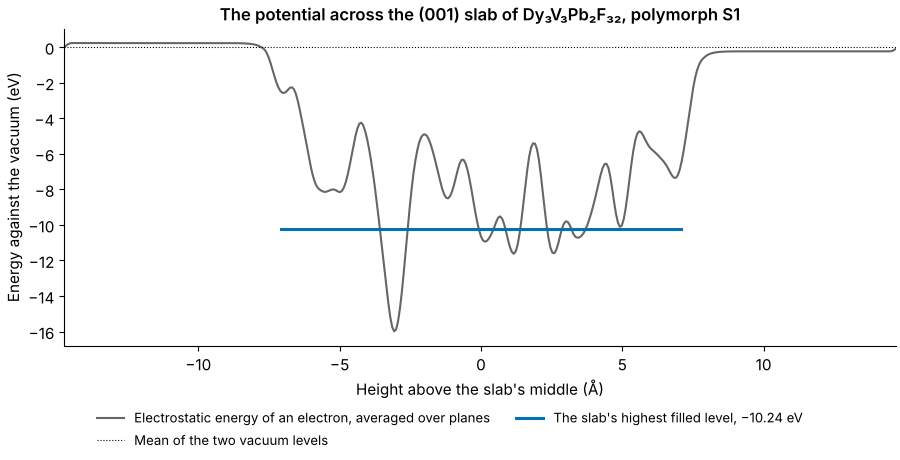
The potential across the (001) slab in r²SCAN+rVV10, with the slab's own highest filled level. The step at the cell's edge is the dipole correction.

VASP printed the potential at each atom's core, and the levels at the k-points of the slab's highest filled one and its lowest empty one:

```
 average (electrostatic) potential at core
       1-125.9214       2-125.8730       3-125.3570       4-125.3545       5-126.3492
       6-125.0997       7-124.9417       8-125.6898       9-126.1443      10-125.7206
      11-126.2374      12-124.9920      13-125.5472      14-125.3954      15-124.3006
      16-125.5194      17-125.2064      18-125.3665      19-125.4073      20-125.4223
      21-125.5291      22-125.3210      23-125.3745      24-125.2061      25-125.4586
      26-125.6701      27-125.7274      28-124.6823      29-125.9230      30-126.3093
      31-126.4313      32-126.4347      33-113.1703      34-113.7228      35-113.8668
      36 -44.5009      37 -44.4369      38 -44.6678      39 -64.7369      40 -64.6481

 k-point     7 :      -0.2500    0.3333    0.0000
  band No.  band energies     occupation 
    159      -6.3939      2.00000
    160      -6.3587      2.00000
    161      -6.2777      2.00000
    162      -3.2276      0.00000
    163      -3.1705      0.00000
    164      -3.1202      0.00000

 k-point     1 :       0.0000    0.0000    0.0000
  band No.  band energies     occupation 
    159      -6.3917      2.00000
    160      -6.3476      2.00000
    161      -6.2800      2.00000
    162      -3.2358      0.00000
    163      -3.1873      0.00000
    164      -3.1558      0.00000
```

The potential at each atom's core, in eV, is compared with that at the same site of the crystal. The atoms marked as inner give the shift between the two zeros, and the others show how far the face's influence reaches.

| Atom | Height (Å) | In the slab | In the crystal | Shift | Inner |
| --- | --- | --- | --- | --- | --- |
| F 1 | −7.05 | −125.921 | −121.719 | −4.203 |  |
| F 2 | −6.19 | −125.873 | −121.709 | −4.164 |  |
| F 3 | −5.70 | −125.357 | −121.229 | −4.128 |  |
| V 33 | −5.58 | −113.170 | −108.980 | −4.190 |  |
| F 4 | −5.11 | −125.355 | −121.219 | −4.136 |  |
| F 5 | −4.84 | −126.349 | −122.125 | −4.224 |  |
| F 6 | −4.61 | −125.100 | −120.848 | −4.251 |  |
| F 7 | −3.83 | −124.942 | −120.737 | −4.205 |  |
| F 8 | −3.33 | −125.690 | −121.465 | −4.225 |  |
| V 34 | −3.16 | −113.723 | −109.509 | −4.214 |  |
| F 9 | −3.14 | −126.144 | −121.923 | −4.221 |  |
| F 10 | −2.95 | −125.721 | −121.507 | −4.213 |  |
| F 11 | −2.79 | −126.237 | −122.011 | −4.226 |  |
| Dy 36 | −2.63 | −44.501 | −40.270 | −4.231 | yes |
| F 12 | −1.57 | −124.992 | −120.715 | −4.277 | yes |
| F 13 | −1.30 | −125.547 | −121.385 | −4.162 | yes |
| F 14 | −1.09 | −125.395 | −121.108 | −4.287 | yes |
| F 15 | −0.95 | −124.301 | −120.025 | −4.276 | yes |
| F 16 | −0.21 | −125.519 | −121.199 | −4.320 | yes |
| F 17 | 0.23 | −125.206 | −120.875 | −4.331 | yes |
| Pb 39 | 0.28 | −64.737 | −60.403 | −4.334 | yes |
| Dy 37 | 0.60 | −44.437 | −40.099 | −4.338 | yes |
| F 18 | 1.16 | −125.367 | −121.006 | −4.360 | yes |
| F 19 | 1.19 | −125.407 | −121.031 | −4.377 | yes |
| F 20 | 1.45 | −125.422 | −121.019 | −4.404 | yes |
| F 21 | 2.30 | −125.529 | −121.140 | −4.389 | yes |
| F 22 | 2.53 | −125.321 | −120.913 | −4.408 | yes |
| F 23 | 2.57 | −125.374 | −120.920 | −4.455 | yes |
| Dy 38 | 3.16 | −44.668 | −40.250 | −4.418 |  |
| F 24 | 3.42 | −125.206 | −120.798 | −4.408 |  |
| Pb 40 | 3.48 | −64.648 | −60.216 | −4.432 |  |
| F 25 | 4.01 | −125.459 | −121.044 | −4.414 |  |
| F 26 | 4.72 | −125.670 | −121.299 | −4.371 |  |
| F 27 | 4.91 | −125.727 | −121.284 | −4.443 |  |
| F 28 | 5.02 | −124.682 | −120.258 | −4.425 |  |
| F 29 | 5.10 | −125.923 | −121.447 | −4.476 |  |
| V 35 | 6.07 | −113.867 | −109.405 | −4.462 |  |
| F 30 | 6.68 | −126.309 | −121.907 | −4.402 |  |
| F 31 | 6.99 | −126.431 | −122.053 | −4.378 |  |
| F 32 | 7.16 | −126.435 | −122.038 | −4.397 |  |

The 15 inner atoms' mean shift is −4.330 eV, with a scatter of 0.031 about a slope that, if it went on, would drop 0.30 eV from the middle to a side.

No band edges are taken from this face, since its two sides differ, and its middle holds a field of about 0.04 V/Å, in a slab 14 Å thick. Its own highest filled level lies 10.47 and 10.01 eV under the vacuum below and above.

### The (111) face

The slab has 80 atoms in 2 repeats of the crystal, and as cut is 9.8 Å thick. No thicker one was run in DFT.

This is VASP's electrostatic energy of an electron, averaged over planes, on the slab's own zero. Each pair is a height above the slab's middle in Å and the energy in eV.

```
−12.05 1.598; −11.55 1.598; −11.05 1.598; −10.55 1.598; −10.05 1.598; −9.55 1.597; −9.05 1.597; −8.55 1.596; −8.05 1.596; −7.55 1.595; −7.05 1.593; −6.55 1.588; −6.05 1.556; −5.55 1.311; −5.05 −0.416; −4.55 −2.990; −4.05 −4.869; −3.55 −6.657; −3.05 −8.140; −2.55 −6.905; −2.05 −5.526; −1.55 −6.544; −1.05 −7.078; −0.55 −4.305; −0.05 −3.624; 0.45 −4.862; 0.95 −4.612; 1.45 −5.529; 1.95 −4.830; 2.45 −2.508; 2.95 −3.505; 3.45 −3.538; 3.95 −0.314; 4.45 1.529; 4.95 2.110; 5.45 3.745; 5.95 4.086; 6.45 4.123; 6.95 4.128; 7.45 4.128; 7.95 4.127; 8.45 4.127; 8.95 4.127; 9.45 4.127; 9.95 4.126; 10.45 4.126; 10.95 4.126; 11.45 4.126; 11.95 4.126
```

The vacuum level, read 1.5 Å from the cell's edge, is 1.598 eV below the slab and 4.126 above it. It changes by 0.000 eV over the next 0.7 Å inward.

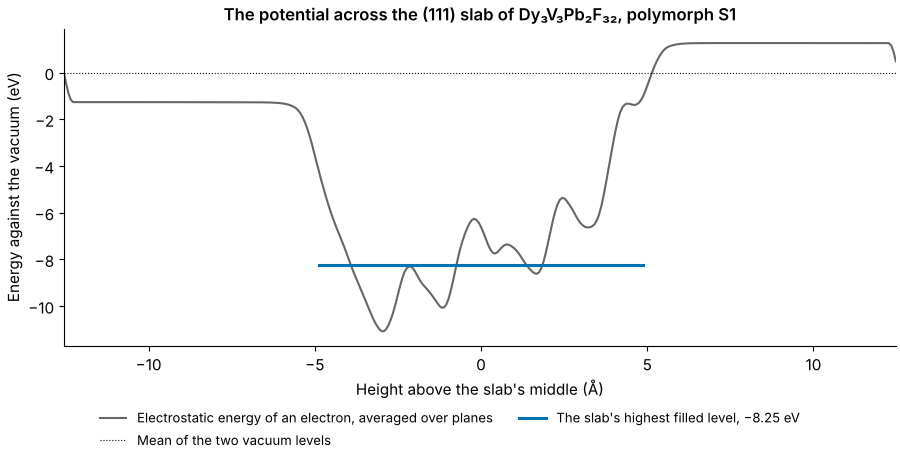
The potential across the (111) slab in r²SCAN+rVV10, with the slab's own highest filled level. The step at the cell's edge is the dipole correction.

VASP printed the potential at each atom's core, and the levels at the k-points of the slab's highest filled one and its lowest empty one:

```
 average (electrostatic) potential at core
       1-126.8355       2-127.9500       3-126.7989       4-127.5822       5-127.5196
       6-127.4829       7-127.3304       8-126.8661       9-128.0843      10-126.7495
      11-127.9479      12-127.2402      13-126.7133      14-127.9209      15-127.0318
      16-126.7026      17-128.1572      18-127.2724      19-128.0237      20-126.9684
      21-127.9625      22-127.9393      23-127.8867      24-128.4481      25-126.9056
      26-126.8036      27-127.0899      28-128.0632      29-126.3366      30-126.5675
      31-126.4194      32-126.0572      33-125.1241      34-125.1853      35-125.4513
      36-127.8027      37-126.8001      38-126.7568      39-126.1785      40-124.7716
      41-125.4823      42-125.9366      43-124.5869      44-124.9225      45-125.9101
      46-125.0426      47-125.4879      48-126.1943      49-123.6433      50-124.3830
      51-125.0649      52-126.6104      53-125.1871      54-124.5472      55-124.9671
      56-124.9405      57-124.3283      58-125.3377      59-123.9978      60-125.5170
      61-125.1217      62-124.7329      63-124.6887      64-125.4845      65-114.8019
      66-114.9257      67-115.3697      68-114.1051      69-112.4036      70-112.6935
      71 -47.2776      72 -46.8950      73 -46.0662      74 -45.7566      75 -44.2575
      76 -44.9890      77 -67.2260      78 -65.7468      79 -64.6256      80 -64.5893

 k-point     1 :       0.0000    0.0000    0.0000
  band No.  band energies     occupation 
    320      -5.5469      2.00000
    321      -5.4528      2.00000
    322      -5.3855      2.00000
    323      -4.9213      0.00000
    324      -4.8892      0.00000
    325      -4.8307      0.00000

 k-point     2 :       0.3333    0.0000    0.0000
  band No.  band energies     occupation 
    320      -5.5487      2.00000
    321      -5.4513      2.00000
    322      -5.4225      2.00000
    323      -4.9369      0.00000
    324      -4.8537      0.00000
    325      -4.8282      0.00000
```

The potential at each atom's core, in eV, is compared with that at the same site of the crystal. The atoms marked as inner give the shift between the two zeros, and the others show how far the face's influence reaches.

| Atom | Height (Å) | In the slab | In the crystal | Shift | Inner |
| --- | --- | --- | --- | --- | --- |
| F 2 | −4.96 | −127.950 | −121.108 | −6.842 |  |
| F 1 | −4.76 | −126.835 | −121.447 | −5.388 |  |
| F 7 | −4.60 | −127.330 | −121.140 | −6.191 |  |
| F 3 | −4.44 | −126.799 | −120.025 | −6.774 |  |
| F 4 | −4.22 | −127.582 | −121.709 | −5.873 |  |
| F 5 | −4.18 | −127.520 | −122.053 | −5.467 |  |
| F 6 | −3.95 | −127.483 | −122.038 | −5.445 |  |
| F 9 | −3.68 | −128.084 | −121.199 | −6.885 |  |
| F 8 | −3.66 | −126.866 | −120.737 | −6.130 |  |
| Dy 71 | −3.63 | −47.278 | −40.270 | −7.007 |  |
| Pb 77 | −3.55 | −67.226 | −60.403 | −6.823 |  |
| V 65 | −3.42 | −114.802 | −109.405 | −5.397 |  |
| F 10 | −3.36 | −126.749 | −120.913 | −5.837 |  |
| F 11 | −3.13 | −127.948 | −121.465 | −6.483 |  |
| F 12 | −3.10 | −127.240 | −121.219 | −6.021 |  |
| Dy 72 | −2.91 | −46.895 | −40.099 | −6.796 |  |
| F 13 | −2.91 | −126.713 | −121.299 | −5.414 |  |
| F 14 | −2.88 | −127.921 | −120.875 | −7.046 |  |
| F 15 | −2.71 | −127.032 | −120.920 | −6.112 |  |
| V 66 | −2.68 | −114.926 | −108.980 | −5.946 |  |
| F 16 | −2.56 | −126.703 | −121.284 | −5.419 |  |
| F 17 | −2.49 | −128.157 | −120.715 | −7.442 |  |
| F 18 | −2.26 | −127.272 | −121.229 | −6.044 |  |
| F 19 | −1.89 | −128.024 | −121.719 | −6.305 |  |
| F 20 | −1.86 | −126.968 | −121.907 | −5.061 | yes |
| F 21 | −1.75 | −127.963 | −121.031 | −6.932 | yes |
| F 22 | −1.72 | −127.939 | −121.385 | −6.554 | yes |
| F 23 | −1.52 | −127.887 | −121.923 | −5.964 | yes |
| Dy 73 | −1.49 | −46.066 | −40.250 | −5.817 | yes |
| V 67 | −1.29 | −115.370 | −109.509 | −5.861 | yes |
| F 24 | −1.20 | −128.448 | −121.507 | −6.941 | yes |
| F 25 | −1.15 | −126.906 | −120.848 | −6.057 | yes |
| F 26 | −1.14 | −126.804 | −121.044 | −5.759 | yes |
| F 27 | −1.03 | −127.090 | −121.006 | −6.084 | yes |
| F 28 | −0.97 | −128.063 | −122.125 | −5.938 | yes |
| Pb 78 | −0.89 | −65.747 | −60.216 | −5.531 | yes |
| F 29 | −0.81 | −126.337 | −120.798 | −5.539 | yes |
| F 30 | −0.54 | −126.567 | −121.019 | −5.549 | yes |
| Dy 74 | −0.35 | −45.757 | −40.270 | −5.486 | yes |
| F 31 | −0.33 | −126.419 | −121.447 | −4.972 | yes |
| F 32 | −0.27 | −126.057 | −121.108 | −4.949 | yes |
| F 33 | 0.18 | −125.124 | −120.025 | −5.099 | yes |
| F 34 | 0.20 | −125.185 | −121.709 | −3.477 | yes |
| F 35 | 0.27 | −125.451 | −120.258 | −5.194 | yes |
| F 36 | 0.35 | −127.803 | −122.011 | −5.791 | yes |
| F 37 | 0.36 | −126.800 | −122.053 | −4.747 | yes |
| F 38 | 0.61 | −126.757 | −122.038 | −4.719 | yes |
| F 39 | 0.62 | −126.178 | −121.140 | −5.039 | yes |
| F 40 | 0.99 | −124.772 | −120.737 | −4.035 | yes |
| Pb 79 | 1.00 | −64.626 | −60.403 | −4.223 | yes |
| F 41 | 1.04 | −125.482 | −121.199 | −4.283 | yes |
| V 68 | 1.13 | −114.105 | −109.405 | −4.700 | yes |
| F 42 | 1.15 | −125.937 | −120.913 | −5.024 | yes |
| F 43 | 1.44 | −124.587 | −121.465 | −3.122 | yes |
| Dy 75 | 1.52 | −44.258 | −40.099 | −4.159 | yes |
| F 44 | 1.60 | −124.922 | −121.219 | −3.704 | yes |
| F 45 | 1.61 | −125.910 | −121.299 | −4.611 | yes |
| F 46 | 1.71 | −125.043 | −120.875 | −4.167 | yes |
| V 69 | 1.78 | −112.404 | −108.980 | −3.423 | yes |
| F 47 | 1.88 | −125.488 | −120.920 | −4.568 | yes |
| F 48 | 1.93 | −126.194 | −121.284 | −4.910 | yes |
| F 50 | 2.00 | −124.383 | −121.229 | −3.154 |  |
| F 49 | 2.18 | −123.643 | −120.715 | −2.928 |  |
| F 51 | 2.44 | −125.065 | −121.719 | −3.346 |  |
| F 52 | 2.67 | −126.610 | −121.907 | −4.703 |  |
| F 53 | 2.78 | −125.187 | −121.031 | −4.157 |  |
| F 54 | 2.85 | −124.547 | −121.385 | −3.162 |  |
| F 55 | 2.96 | −124.967 | −121.923 | −3.044 |  |
| Dy 76 | 3.04 | −44.989 | −40.250 | −4.739 |  |
| F 56 | 3.28 | −124.941 | −121.507 | −3.433 |  |
| F 59 | 3.31 | −123.998 | −121.006 | −2.992 |  |
| F 57 | 3.31 | −124.328 | −120.848 | −3.480 |  |
| V 70 | 3.36 | −112.694 | −109.509 | −3.185 |  |
| F 58 | 3.62 | −125.338 | −121.044 | −4.293 |  |
| Pb 80 | 3.63 | −64.589 | −60.216 | −4.374 |  |
| F 60 | 3.67 | −125.517 | −122.125 | −3.392 |  |
| F 61 | 3.84 | −125.122 | −120.798 | −4.324 |  |
| F 62 | 4.59 | −124.733 | −121.019 | −3.714 |  |
| F 63 | 4.73 | −124.689 | −120.258 | −4.431 |  |
| F 64 | 4.99 | −125.484 | −122.011 | −3.473 |  |

The 37 inner atoms' mean shift is −5.081 eV, with a scatter of 0.552 about a slope that, if it went on, would drop 3.01 eV from the middle to a side.

No band edges are taken from this face, since its two sides differ, and its middle holds a field of about 0.6 V/Å, in a slab 10 Å thick. Its own highest filled level lies 6.98 and 9.51 eV under the vacuum below and above.

### The (010) face

The slab has 80 atoms in 2 repeats of the crystal, and as cut is 15.3 Å thick. No thicker one was run in DFT.

This is VASP's electrostatic energy of an electron, averaged over planes, on the slab's own zero. Each pair is a height above the slab's middle in Å and the energy in eV.

```
−14.80 2.196; −14.30 2.196; −13.80 2.196; −13.30 2.196; −12.80 2.196; −12.30 2.196; −11.80 2.196; −11.30 2.196; −10.80 2.196; −10.30 2.196; −9.80 2.195; −9.30 2.189; −8.80 2.139; −8.30 1.676; −7.80 0.641; −7.30 0.127; −6.80 −3.641; −6.30 −4.030; −5.80 −5.638; −5.30 −6.822; −4.80 −5.810; −4.30 −5.692; −3.80 −5.528; −3.30 −3.990; −2.80 −5.018; −2.30 −8.225; −1.80 −7.474; −1.30 −6.394; −0.80 −3.656; −0.30 −4.648; 0.20 −3.497; 0.70 −3.327; 1.20 −2.794; 1.70 −5.299; 2.20 −5.859; 2.70 −3.443; 3.20 −2.339; 3.70 −0.959; 4.20 −2.180; 4.70 −3.804; 5.20 −2.896; 5.70 −3.380; 6.20 −2.461; 6.70 −0.912; 7.20 1.200; 7.70 1.000; 8.20 4.695; 8.70 5.783; 9.20 5.898; 9.70 5.912; 10.20 5.913; 10.70 5.914; 11.20 5.914; 11.70 5.913; 12.20 5.913; 12.70 5.913; 13.20 5.913; 13.70 5.913; 14.20 5.913; 14.70 5.913
```

The vacuum level, read 1.5 Å from the cell's edge, is 2.196 eV below the slab and 5.913 above it. It changes by 0.000 eV over the next 0.7 Å inward.

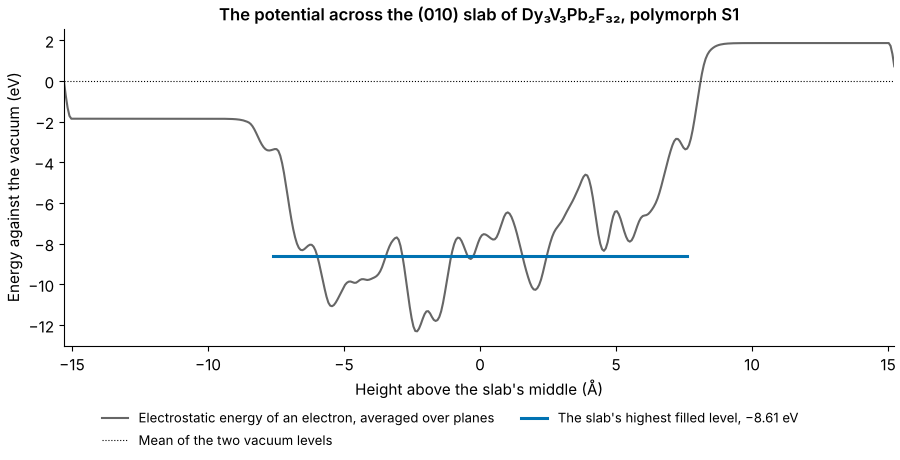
The potential across the (010) slab in r²SCAN+rVV10, with the slab's own highest filled level. The step at the cell's edge is the dipole correction.

VASP printed the potential at each atom's core, and the levels at the k-points of the slab's highest filled one and its lowest empty one:

```
 average (electrostatic) potential at core
       1-126.4816       2-127.4535       3-126.6863       4-127.6933       5-127.2760
       6-127.7056       7-127.4673       8-127.5311       9-127.3530      10-127.7978
      11-127.7878      12-127.1884      13-126.6729      14-127.5312      15-127.0843
      16-127.4435      17-127.4117      18-127.9128      19-126.1911      20-127.1940
      21-127.1860      22-126.9961      23-125.9528      24-125.8593      25-125.7092
      26-126.4037      27-126.0692      28-126.5200      29-126.0057      30-126.4626
      31-125.8322      32-125.8652      33-125.4802      34-125.8741      35-124.6086
      36-125.4411      37-124.8147      38-125.0630      39-125.0704      40-125.5033
      41-125.0868      42-125.4909      43-125.6801      44-124.4591      45-123.0195
      46-124.7302      47-124.5323      48-123.1515      49-125.1028      50-125.6845
      51-123.5009      52-123.7986      53-124.7478      54-123.5252      55-123.3591
      56-123.1121      57-123.5288      58-123.3268      59-124.0654      60-123.0518
      61-124.0425      62-123.0623      63-122.9471      64-123.6877      65-115.0829
      66-115.0309      67-113.7746      68-112.7632      69-113.0862      70-111.4608
      71 -47.5098      72 -45.8941      73 -46.4149      74 -43.8787      75 -43.0535
      76 -43.5823      77 -66.4624      78 -65.8334      79 -64.4791      80 -62.6608

 k-point     4 :       0.0000    0.5000    0.0000
  band No.  band energies     occupation 
    320      -4.6228      1.99956
    321      -4.5919      1.96070
    322      -4.5591      1.39221
    323      -4.5284      0.35048
    324      -4.5140      0.10650
    325      -4.4940      0.01067

 k-point     1 :       0.0000    0.0000    0.0000
  band No.  band energies     occupation 
    320      -4.6231      1.99959
    321      -4.5915      1.95852
    322      -4.5592      1.39515
    323      -4.5290      0.36548
    324      -4.5116      0.08413
    325      -4.4936      0.01010
```

The potential at each atom's core, in eV, is compared with that at the same site of the crystal. The atoms marked as inner give the shift between the two zeros, and the others show how far the face's influence reaches.

| Atom | Height (Å) | In the slab | In the crystal | Shift | Inner |
| --- | --- | --- | --- | --- | --- |
| F 1 | −7.87 | −126.482 | −121.044 | −5.437 |  |
| F 2 | −6.85 | −127.454 | −121.923 | −5.530 |  |
| F 7 | −6.84 | −127.467 | −121.019 | −6.449 |  |
| F 3 | −6.57 | −126.686 | −120.258 | −6.429 |  |
| Pb 77 | −6.29 | −66.462 | −60.216 | −6.247 |  |
| F 4 | −6.27 | −127.693 | −122.011 | −5.682 |  |
| F 5 | −5.62 | −127.276 | −121.385 | −5.891 |  |
| F 6 | −5.55 | −127.706 | −120.920 | −6.786 |  |
| V 65 | −5.44 | −115.083 | −109.509 | −5.574 |  |
| F 8 | −5.26 | −127.531 | −122.125 | −5.406 |  |
| Dy 71 | −5.01 | −47.510 | −40.099 | −7.411 |  |
| F 10 | −4.87 | −127.798 | −122.038 | −5.760 |  |
| F 9 | −4.85 | −127.353 | −121.284 | −6.069 |  |
| F 14 | −4.45 | −127.531 | −120.798 | −6.733 |  |
| F 12 | −4.35 | −127.188 | −121.465 | −5.724 |  |
| F 11 | −4.34 | −127.788 | −121.907 | −5.881 |  |
| F 13 | −3.87 | −126.673 | −120.025 | −6.648 |  |
| F 15 | −3.86 | −127.084 | −121.507 | −5.577 |  |
| V 66 | −3.67 | −115.031 | −109.405 | −5.626 |  |
| F 16 | −3.57 | −127.444 | −120.875 | −6.568 |  |
| F 17 | −3.10 | −127.412 | −121.447 | −5.965 |  |
| F 18 | −2.49 | −127.913 | −122.053 | −5.860 | yes |
| F 19 | −2.44 | −126.191 | −121.229 | −4.963 | yes |
| F 20 | −2.44 | −127.194 | −121.140 | −6.054 | yes |
| F 21 | −2.43 | −127.186 | −121.299 | −5.887 | yes |
| Dy 72 | −2.38 | −45.894 | −40.270 | −5.624 | yes |
| F 22 | −2.14 | −126.996 | −121.031 | −5.966 | yes |
| Dy 73 | −1.87 | −46.415 | −40.250 | −6.165 | yes |
| F 23 | −1.71 | −125.953 | −120.848 | −5.105 | yes |
| F 24 | −1.69 | −125.859 | −120.715 | −5.144 | yes |
| Pb 78 | −1.57 | −65.833 | −60.403 | −5.431 | yes |
| F 25 | −1.46 | −125.709 | −120.737 | −4.973 | yes |
| F 26 | −1.35 | −126.404 | −121.108 | −5.295 | yes |
| V 67 | −0.85 | −113.775 | −108.980 | −4.794 | yes |
| F 27 | −0.49 | −126.069 | −121.044 | −5.025 | yes |
| F 28 | −0.38 | −126.520 | −121.719 | −4.801 | yes |
| F 29 | −0.24 | −126.006 | −121.006 | −4.999 | yes |
| F 30 | −0.14 | −126.463 | −121.709 | −4.754 | yes |
| F 31 | −0.12 | −125.832 | −120.913 | −4.919 | yes |
| F 32 | 0.29 | −125.865 | −121.199 | −4.666 | yes |
| F 33 | 0.41 | −125.480 | −121.923 | −3.557 | yes |
| F 34 | 0.49 | −125.874 | −121.219 | −4.655 | yes |
| F 35 | 0.52 | −124.609 | −120.258 | −4.351 | yes |
| F 36 | 0.93 | −125.441 | −122.011 | −3.430 | yes |
| Pb 79 | 1.29 | −64.479 | −60.216 | −4.264 | yes |
| F 37 | 1.52 | −124.815 | −121.385 | −3.429 | yes |
| Dy 74 | 1.63 | −43.879 | −40.099 | −3.780 | yes |
| F 38 | 1.80 | −125.063 | −120.920 | −4.143 | yes |
| V 68 | 1.82 | −112.763 | −109.509 | −3.255 | yes |
| F 39 | 2.06 | −125.070 | −121.019 | −4.052 | yes |
| F 40 | 2.15 | −125.503 | −122.125 | −3.378 | yes |
| F 41 | 2.28 | −125.087 | −121.284 | −3.803 | yes |
| F 42 | 2.33 | −125.491 | −122.038 | −3.453 | yes |
| F 43 | 2.61 | −125.680 | −121.907 | −3.773 |  |
| F 45 | 2.73 | −123.019 | −120.025 | −2.995 |  |
| F 44 | 2.93 | −124.459 | −121.465 | −2.994 |  |
| F 46 | 3.00 | −124.730 | −120.798 | −3.932 |  |
| F 47 | 3.30 | −124.532 | −121.507 | −3.025 |  |
| V 69 | 3.44 | −113.086 | −109.405 | −3.681 |  |
| F 48 | 3.62 | −123.151 | −120.875 | −2.276 |  |
| F 49 | 4.39 | −125.103 | −121.447 | −3.656 |  |
| F 52 | 4.39 | −123.799 | −121.140 | −2.659 |  |
| F 53 | 4.55 | −124.748 | −121.299 | −3.448 |  |
| F 50 | 4.56 | −125.684 | −122.053 | −3.632 |  |
| Dy 75 | 4.60 | −43.053 | −40.270 | −2.783 |  |
| F 54 | 4.77 | −123.525 | −121.031 | −2.495 |  |
| Dy 76 | 5.13 | −43.582 | −40.250 | −3.333 |  |
| F 51 | 5.38 | −123.501 | −121.229 | −2.272 |  |
| F 56 | 5.44 | −123.112 | −120.715 | −2.397 |  |
| F 55 | 5.47 | −123.359 | −120.848 | −2.511 |  |
| F 57 | 5.80 | −123.529 | −120.737 | −2.792 |  |
| Pb 80 | 6.00 | −62.661 | −60.403 | −2.258 |  |
| F 58 | 6.14 | −123.327 | −121.108 | −2.218 |  |
| F 62 | 6.33 | −123.062 | −120.913 | −2.149 |  |
| V 70 | 6.68 | −111.461 | −108.980 | −2.481 |  |
| F 60 | 6.79 | −123.052 | −121.006 | −2.046 |  |
| F 59 | 7.38 | −124.065 | −121.719 | −2.347 |  |
| F 64 | 7.64 | −123.688 | −121.219 | −2.469 |  |
| F 61 | 7.69 | −124.043 | −121.709 | −2.334 |  |
| F 63 | 7.81 | −122.947 | −121.199 | −1.748 |  |

The 32 inner atoms' mean shift is −4.687 eV, with a scatter of 0.362 about a slope that, if it went on, would drop 3.65 eV from the middle to a side.

No band edges are taken from this face, since its two sides differ, and its middle holds a field of about 0.5 V/Å, in a slab 15 Å thick. Its own highest filled level lies 6.76 and 10.47 eV under the vacuum below and above.

### Limits

The faces are clean and in vacuum. Water, adsorbates or another termination add dipoles, which would move these levels. Spin–orbit coupling is left out, and would move an edge that lies on a heavy element. The 4f shell of Dy is frozen in the core, so its levels are missing, though they could lie in the gap and set an edge. (001) gives no band edges, since its two sides differ, and its middle holds a field of about 0.04 V/Å, in a slab 14 Å thick. (111) gives no band edges, since its two sides differ, and its middle holds a field of about 0.6 V/Å, in a slab 10 Å thick. (010) gives no band edges, since its two sides differ, and its middle holds a field of about 0.5 V/Å, in a slab 15 Å thick.

## Native point defects in polymorph S1 of Dy₃V₃Pb₂F₃₂

### The set-up

The host is state S1. Its space group is P1, with 40 atoms in its smallest cell.

Each defect is put in a supercell of 120 atoms, whose edges are 9.78, 11.41 and 14.68 Å and whose angles are 90.5°, 74.4° and 88.2°. A defect lies 9.78 Å from its nearest image. The supercell's vectors are the rows (−1, −1, 0), (−2, 1, 0) and (0, 0, −1) in the small cell's. The cell is held at the perfect crystal's size and shape, as suits a dilute defect, and all the atoms move, with no symmetry imposed.

The energies are from VASP in r²SCAN+rVV10, with plane waves to 420 eV and lighter PAW datasets than the crystal's own relaxation had, as is usual for supercells. The supercell has one k-point, (0.230, −0.230, 0.292), chosen so that the waves of the shortest lattice vectors are small there, which is meant to average a defect level's dispersion. A second point, (0.188, 0.437, 0.167), is used to measure the error of that choice. VASP's output for the small cell, with these settings, ended as follows.

```
       N       E                     dE             d eps       ncg     rms          rms(c)
...
DAV:   6    -0.465029277572E+03   -0.13984E-01   -0.22436E-02  8640   0.878E-01    0.123E+00
DAV:   7    -0.465020438511E+03    0.88391E-02   -0.78389E-03  7880   0.599E-01    0.565E-01
DAV:   8    -0.465017015871E+03    0.34226E-02   -0.72326E-03  8290   0.434E-01    0.301E-01
DAV:   9    -0.465016901065E+03    0.11481E-03   -0.10780E-03  7190   0.106E-01    0.243E-01
DAV:  10    -0.465016653067E+03    0.24800E-03   -0.18814E-04  8190   0.793E-02    0.184E-01
DAV:  11    -0.465016588264E+03    0.64803E-04   -0.25929E-04  7270   0.643E-02    0.774E-02
DAV:  12    -0.465016551737E+03    0.36528E-04   -0.31657E-05  4770   0.522E-02    0.408E-02
DAV:  13    -0.465016548264E+03    0.34729E-05   -0.56682E-05  4910   0.267E-02
   1 F= -.46501655E+03 E0= -.46501655E+03  d E =-.514703E-18

  free  energy   TOTEN  =      -465.01654826 eV
  energy  without entropy=     -465.01654826  energy(sigma->0) =     -465.01654826
```

The perfect supercell's runs took 10 min of wall time on 60 CPU cores. VASP's last iterations for it, and its energy in eV, were these.

```
       N       E                     dE             d eps       ncg     rms          rms(c)
DAV:   1    -0.139512135610E+04   -0.13951E+04   -0.19430E+00   990   0.338E+00    0.102E+00
DAV:   2    -0.139510309127E+04    0.18265E-01   -0.11125E-01  1035   0.913E-01    0.669E-01
DAV:   3    -0.139509428149E+04    0.88098E-02   -0.17162E-02  1080   0.455E-01    0.388E-01
DAV:   4    -0.139509240873E+04    0.18728E-02   -0.16658E-02  1275   0.339E-01    0.217E-01
DAV:   5    -0.139509200036E+04    0.40837E-03   -0.37540E-03  1230   0.173E-01    0.101E-01
DAV:   6    -0.139509198513E+04    0.15231E-04   -0.20270E-03  1065   0.963E-02
   1 F= -.13950920E+04 E0= -.13950920E+04  d E =-.668788E-11

  free  energy   TOTEN  =     -1395.09198513 eV
  energy  without entropy=    -1395.09198513  energy(sigma->0) =    -1395.09198513
```

With the second sampling of k, which measures the error of the first, it gave this.

```
   1 F= -.13950995E+04 E0= -.13950995E+04  d E =-.217656E-12
```

Its levels round the gap, in eV, were these.

```
 k-point     1 :       0.2300   -0.2300    0.2920
  band No.  band energies     occupation
    463      -2.4904      2.00000
    464      -2.4765      2.00000
    465      -2.4719      2.00000
    466      -2.4695      2.00000
    467      -2.4530      2.00000
    468      -2.4397      2.00000
    469       0.4319      0.00000
    470       0.4894      0.00000
    471       0.4992      0.00000
    472       0.5251      0.00000
    473       0.5494      0.00000
    474       0.5553      0.00000
```

It printed this electrostatic potential at each atom, as an electron's energy in eV. Its atoms are F 1 to 96, V 97 to 105, Dy 106 to 114 and Pb 115 to 120.

```
       1 -83.2947       2 -81.9984       3 -83.6166       4 -82.6899       5 -83.0873
       6 -83.2944       7 -82.7452       8 -83.8549       9 -82.8467      10 -82.9891
      11 -83.6157      12 -83.4963      13 -83.4117      14 -83.0010      15 -83.4691
      16 -83.9660      17 -83.1043      18 -83.9224      19 -82.8860      20 -84.0465
      21 -82.1925      22 -83.1912      23 -83.4343      24 -83.1678      25 -83.0257
      26 -83.9442      27 -82.8697      28 -82.8684      29 -83.1489      30 -82.7876
      31 -83.8211      32 -82.9683      33 -83.2982      34 -82.0031      35 -83.6352
      36 -82.6957      37 -83.0878      38 -83.2924      39 -82.7432      40 -83.8535
      41 -82.8535      42 -82.9883      43 -83.6116      44 -83.5052      45 -83.4181
      46 -82.9984      47 -83.4832      48 -83.9711      49 -83.1052      50 -83.9229
      51 -82.8861      52 -84.0469      53 -82.1888      54 -83.1905      55 -83.4278
      56 -83.1686      57 -83.0261      58 -83.9461      59 -82.8833      60 -82.8793
      61 -83.1656      62 -82.7817      63 -83.8086      64 -82.9703      65 -83.2924
      66 -82.0019      67 -83.6181      68 -82.6919      69 -83.0920      70 -83.2995
      71 -82.7525      72 -83.8568      73 -82.8497      74 -82.9888      75 -83.6186
      76 -83.5067      77 -83.4131      78 -83.0082      79 -83.4839      80 -83.9610
      81 -83.1043      82 -83.9213      83 -82.8867      84 -84.0500      85 -82.1938
      86 -83.1854      87 -83.4269      88 -83.1606      89 -83.0272      90 -83.9476
      91 -82.8877      92 -82.8704      93 -83.1596      94 -82.7886      95 -83.8227
      96 -82.9697      97 -61.3362      98 -61.4664      99 -60.9173     100 -61.3405
     101 -61.4665     102 -60.9286     103 -61.3421     104 -61.4730     105 -60.9248
     106 -40.7553     107 -40.7188     108 -40.5629     109 -40.7568     110 -40.7199
     111 -40.5635     112 -40.7614     113 -40.7201     114 -40.5673     115-102.8190
     116-102.6246     117-102.8220     118-102.6291     119-102.8218     120-102.6288
```

With these settings the largest force in the small cell was 0.541 eV/Å, so its atoms were relaxed again, which left 0.016 eV/Å on a 5×3×2 mesh. All the work on the small cell took 6 min of wall time on 60 CPU cores. The perfect supercell's energy is −1395.0920 eV, or −11.6258 eV per atom, against −465.0165/40 = −11.6254 from the small cell on that mesh. Defects are compared with the perfect supercell, and the second sampling shows how much of that difference cancels. The 4f electrons of Dy are held in the core.

A defect's formation energy is

E_f = E_defect − E_perfect + E_corr − Σ n_i μ_i + q (E_v + E_F),

where n_i atoms of element i are added from a reservoir at the chemical potential μ_i, q is the defect's charge, E_v is the top of the valence band, E_F is the Fermi level above it, and E_corr removes what the charge owes to the cell's finite size. The sections that follow find each term.

### The band edges and the screening

These are the small cell's levels, in eV, at the k-points that hold the valence band's top and the conduction band's bottom.

```
 k-point     1 :       0.0000    0.0000    0.5000
  band No.  band energies     occupation
    153      -2.5842      2.00000
    154      -2.4982      2.00000
    155      -2.4726      2.00000
    156      -2.4396      2.00000
    157       0.4420      0.00000
    158       0.5393      0.00000
    159       0.6021      0.00000

 k-point    12 :       0.0000    0.3333    0.5000
  band No.  band energies     occupation
    154      -2.5046      2.00000
    155      -2.4769      2.00000
    156      -2.4611      2.00000
    157       0.4417      0.00000
    158       0.5284      0.00000
    159       0.6061      0.00000
    160       0.6312      0.00000
```

In the small cell the valence band's top is at −2.440 eV and the conduction band's bottom at 0.442 eV, from the cell's mean electrostatic potential. That is a gap of 2.88 eV, against 3.02 eV with the fuller PAW datasets and cutoff of the crystal's own relaxation.

A semilocal gap is too narrow, and it's mostly the edges that are wrong, while a localised level stays nearly put against the mean potential. So the edges were also calculated in HSE06, at the same geometry, and both functionals were given the same 2×2×1 mesh. Together the two took 4 min of wall time on 60 CPU cores.

r²SCAN+rVV10 gave these levels at the two edges.

```
 k-point     4 :       0.5000    0.5000    0.0000
  band No.  band energies     occupation
    153      -2.5519      2.00000
    154      -2.4938      2.00000
    155      -2.4823      2.00000
    156      -2.4409      2.00000
    157       0.5072      0.00000
    158       0.5736      0.00000
    159       0.5863      0.00000

 k-point     3 :       0.0000    0.5000    0.0000
  band No.  band energies     occupation
    154      -2.5099      2.00000
    155      -2.4799      2.00000
    156      -2.4650      2.00000
    157       0.4322      0.00000
    158       0.5156      0.00000
    159       0.5997      0.00000
    160       0.6275      0.00000
```

HSE06 gave these levels at the two edges.

```
 k-point     1 :       0.0000    0.0000    0.0000
  band No.  band energies     occupation
    153      -3.6348      2.00000
    154      -3.5989      2.00000
    155      -3.5480      2.00000
    156      -3.5130      2.00000
    157       0.7835      0.00000
    158       0.8693      0.00000
    159       0.9316      0.00000

 k-point     3 :       0.0000    0.5000    0.0000
  band No.  band energies     occupation
    154      -3.6185      2.00000
    155      -3.5580      2.00000
    156      -3.5190      2.00000
    157       0.7797      0.00000
    158       0.8564      0.00000
    159       0.9373      0.00000
    160       0.9832      0.00000
```

| Edge on that mesh | r²SCAN+rVV10 (eV) | HSE06 (eV) | Shift (eV) |
|---|---|---|---|
| Valence top | −2.441 | −3.513 | −1.072 |
| Conduction bottom | 0.432 | 0.780 | +0.347 |

With those shifts E_v = −2.440 + (−1.072) = −3.512 eV, and the gap is 0.442 + (0.347) − (−3.512) = 4.30 eV. All Fermi levels and transition levels below are measured from this E_v. The defects' own energies stay those of r²SCAN+rVV10. Spin–orbit coupling is left out.

A charged defect is screened by both the electrons and the relaxed ions, so its correction needs the static permittivity.

The tensor is the one that DFT gave for this polymorph's dielectric response, and its principal values are 6.4, 8.3 and 9.6.

| Static permittivity | x | y | z |
|---|---|---|---|
| x | 8.43 | 0.43 | 1.02 |
| y | 0.43 | 8.90 | 0.56 |
| z | 1.02 | 0.56 | 6.91 |

### The chemical potentials

The potentials must add up to the crystal's energy, and mustn't be so high that another phase would grow instead. From the competing phases that the structure search had relaxed in its learned potential, those that bound this region were picked, with the pure elements, and calculated with the supercells' settings. Each takes the form that that potential puts lowest at 0 K, or a nearly equal one, so molecular elements are solids or lone molecules with no thermal energy. A phase whose cell had already been relaxed in DFT, for the crystal's stability, keeps that cell, and only its atoms move.

VASP's last line for each phase is this, with the cell that it's for.

```
F40V8           1 F= -.36125572E+03 E0= -.36125572E+03  d E =-.160226E-16
F4              1 F= -.11426469E+02 E0= -.11426469E+02  d E =-.148604E-58
V2Pb2F14        1 F= -.23010326E+03 E0= -.23010326E+03  d E =-.276558E-13
F28V4Dy4        1 F= -.39599604E+03 E0= -.39599604E+03  d E =-.355480E-15  mag=     4.0000
Dy2             1 F= -.63466458E+02 E0= -.63460960E+02  d E =-.109965E-01
V1              1 F= -.13818731E+02 E0= -.13813913E+02  d E =-.963510E-02
Pb1             1 F= -.55903210E+02 E0= -.55900029E+02  d E =-.636284E-02
Pb4F12          1 F= -.29483280E+03 E0= -.29483280E+03  d E =-.302236E-38
Pb1F4           1 F= -.77363218E+02 E0= -.77363218E+02  d E =-.216001E-35
F28Dy4Pb4       1 F= -.54358546E+03 E0= -.54358546E+03  d E =-.150888E-19
```

A phase's energy is its E0 over its atoms, and its formation energy is that less the pure elements' in the same proportions. For the crystal that is −11.6254 − (0.0750 × (−31.7305) + 0.0750 × (−13.8139) + 0.0500 × (−55.9000) + 0.8000 × (−2.8566)) = −3.129 eV per atom.

| Phase | Space group | Energy (eV/atom) | Formation energy (eV/atom) | In the learned potential | Source |
|---|---|---|---|---|---|
| VF₅ | Pnma | −7.5262 | −2.843 | −2.569 | DFT |
| F | C2/c | −2.8566 | 0.000 | 0.000 | DFT |
| VPbF₇ | P-1 | −12.7835 | −2.816 | −2.528 | DFT |
| DyVF₇ | P2_1/c | −10.9999 | −3.718 | −3.561 | DFT |
| Dy | P6_3/mmc | −31.7305 | 0.000 | 0.000 | DFT |
| V | Im-3m | −13.8139 | 0.000 | 0.000 | DFT |
| Pb | Fm-3m | −55.9000 | 0.000 | 0.000 | DFT |
| PbF₃ | C2/m | −18.4270 | −2.310 | −2.077 | DFT |
| PbF₄ | I4/mmm | −15.4726 | −2.007 | −1.835 | DFT |
| DyPbF₇ | P2_1/c | −15.0996 | −3.141 | −3.005 | DFT |
| Dy₃V₃Pb₂F₃₂ | P1 | −11.6254 | −3.129 |  | DFT |

A choice has to be made, and the one made here is to raise every other phase by those 18 meV per atom. The crystal then just touches that mixture, and the potentials can move only as far as the mixture's own can. This describes a metastable crystal that is kept from splitting, and a potential can exceed its pure element's by that much.

Writing Δμ for a potential less the pure element's, the crystal requires 0.0750 Δμ(Dy) + 0.0750 Δμ(V) + 0.0500 Δμ(Pb) + 0.8000 Δμ(F) = −3.129 eV. The region's corners are these, in eV.

| Δμ(Dy) | Δμ(V) | Δμ(Pb) | Δμ(F) | Phases that it touches |
|---|---|---|---|---|

Two conditions are followed in full, each the mean of the corners at one extreme.

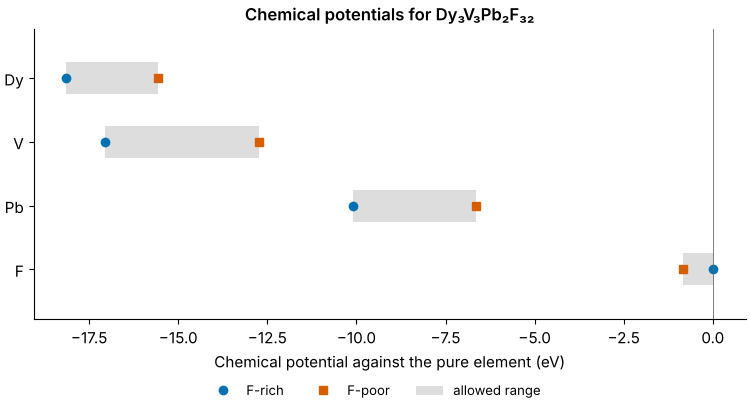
The range over which each element's chemical potential can vary, and its values under the two conditions that are used. The ranges aren't independent, since the potentials must add up to the crystal's own energy.

### Choosing each defect's site

The small cell has 40 distinct sites, and the widest corners of the atoms' Voronoi cells give 8 distinct voids. Its vectors are (5.087, 0.001, 0.000), (1.410, 7.306, 0.001) and (2.428, 3.127, 14.133) Å.

| Site | Fractional coordinates | In the small cell | Nearest atom (Å) |
|---|---|---|---|
| Dy1 | 0.019 0.339 0.013 | 1 |  |
| Dy2 | 0.250 0.266 0.603 | 1 |  |
| Dy3 | 0.224 0.776 0.785 | 1 |  |
| V1 | 0.781 0.518 0.399 | 1 |  |
| V2 | 0.364 0.750 0.050 | 1 |  |
| V3 | 0.494 0.125 0.222 | 1 |  |
| Pb1 | 0.637 0.226 0.808 | 1 |  |
| Pb2 | 0.849 0.823 0.580 | 1 |  |
| F1 | 0.966 0.344 0.493 | 1 |  |
| F2 | 0.022 0.570 0.894 | 1 |  |
| F3 | 0.624 0.058 0.328 | 1 |  |
| F4 | 0.759 0.241 0.938 | 1 |  |
| F5 | 0.292 0.194 0.904 | 1 |  |
| F6 | 0.704 0.685 0.483 | 1 |  |
| F7 | 0.355 0.210 0.100 | 1 |  |
| F8 | 0.114 0.948 0.049 | 1 |  |
| F9 | 0.507 0.508 0.811 | 1 |  |
| F10 | 0.890 0.715 0.724 | 1 |  |
| F11 | 0.209 0.024 0.261 | 1 |  |
| F12 | 0.607 0.540 0.036 | 1 |  |
| F13 | 0.357 0.791 0.919 | 1 |  |
| F14 | 0.014 0.304 0.743 | 1 |  |
| F15 | 0.111 0.593 0.063 | 1 |  |
| F16 | 0.846 0.354 0.331 | 1 |  |
| F17 | 0.574 0.347 0.664 | 1 |  |
| F18 | 0.625 0.875 0.023 | 1 |  |
| F19 | 0.467 0.753 0.645 | 1 |  |
| F20 | 0.358 0.705 0.169 | 1 |  |
| F21 | 0.103 0.932 0.472 | 1 |  |
| F22 | 0.871 0.964 0.842 | 1 |  |
| F23 | 0.486 0.421 0.467 | 1 |  |
| F24 | 0.684 0.936 0.179 | 1 |  |
| F25 | 0.579 0.073 0.544 | 1 |  |
| F26 | 0.580 0.678 0.326 | 1 |  |
| F27 | 0.033 0.020 0.649 | 1 |  |
| F28 | 0.794 0.244 0.155 | 1 |  |
| F29 | 0.354 0.347 0.241 | 1 |  |
| F30 | 0.116 0.569 0.584 | 1 |  |
| F31 | 0.072 0.611 0.357 | 1 |  |
| F32 | 0.437 0.039 0.745 | 1 |  |
| void 1 | 0.937 0.611 0.215 | 1 | 2.29 |
| void 2 | 0.793 0.575 0.194 | 1 | 2.29 |
| void 3 | 0.231 0.199 0.388 | 1 | 2.22 |
| void 4 | 0.395 0.426 0.958 | 1 | 2.11 |
| void 5 | 0.239 0.520 0.717 | 1 | 2.07 |
| void 6 | 0.268 0.341 0.382 | 1 | 2.04 |
| void 7 | 0.988 0.430 0.191 | 1 | 2.04 |
| void 8 | 0.021 0.821 0.242 | 1 | 2.02 |

Every vacancy, interstitial and antisite was first relaxed, shaken and neutral, in the potential PET-OMat, with the far atoms held, and the lowest site of each kind went on to DFT. Cations and anions were put on one another's sites only where their electronegativities are close. Such a potential knows no charge states, so a charged defect may prefer another site. The table gives the energy that it returned for each, in eV, with a star where the relaxation hadn't ended. The perfect supercell's was −634.904.

| Defect | Sites | Chosen |
|---|---|---|
| Dy vacancy | Dy1 −612.274; Dy2 −611.959; Dy3 −612.404 | Dy3 |
| Dy interstitial | void 1 −650.505*; void 2 −650.471; void 3 −650.192; void 4 −647.716; void 5 −647.452; void 6 −650.161; void 7 −650.477; void 8 −650.349 | void 1 |
| Dy-on-V antisite | V1 −631.705; V2 −632.091*; V3 −631.589 | V2 |
| Dy-on-Pb antisite | Pb1 −643.228; Pb2 −642.749 | Pb1 |
| V vacancy | V1 −610.475*; V2 −610.500*; V3 −610.069 | V2 |
| V interstitial | void 1 −647.605; void 2 −647.539; void 3 −648.171; void 4 −646.469*; void 5 −645.794; void 6 −647.272; void 7 −647.754; void 8 −647.841 | void 3 |
| V-on-Dy antisite | Dy1 −632.382; Dy2 −632.311; Dy3 −632.432 | Dy3 |
| V-on-Pb antisite | Pb1 −642.263; Pb2 −642.426 | Pb2 |
| Pb vacancy | Pb1 −619.615; Pb2 −620.062 | Pb2 |
| Pb interstitial | void 1 −641.847; void 2 −641.843; void 3 −641.653; void 4 −638.909; void 5 −638.384; void 6 −641.607; void 7 −641.837; void 8 −641.924 | void 8 |
| Pb-on-Dy antisite | Dy1 −625.303; Dy2 −625.313; Dy3 −625.431 | Dy3 |
| Pb-on-V antisite | V1 −624.757; V2 −625.278; V3 −624.701 | V2 |
| F vacancy | F1 −631.809*; F2 −631.495; F3 −631.501; F4 −631.231; F5 −631.066; F6 −631.806*; F7 −631.190; F8 −631.043; F9 −631.425; F10 −631.663; F11 −631.177; F12 −631.163; F13 −631.096; F14 −631.030; F15 −630.914; F16 −631.654; F17 −631.219; F18 −631.131; F19 −631.611; F20 −631.126*; F21 −631.538; F22 −630.839; F23 −631.183; F24 −631.666; F25 −631.543*; F26 −631.653; F27 −631.662; F28 −631.680*; F29 −631.515; F30 −631.580; F31 −631.097*; F32 −631.085 | F1 |
| F interstitial | void 1 −635.429; void 2 −635.430; void 3 −635.748; void 4 −635.697*; void 5 −636.331; void 6 −635.746*; void 7 −635.573; void 8 −635.190 | void 5 |

Together these 88 relaxations took 4 min of wall time on 60 CPU cores.

### How a charged supercell is read

A charged supercell has a neutralising background, and its charge meets its own images. The correction is that of Kumagai and Oba: the energy of a point charge's lattice in the permittivity above is taken away, and so is q times the constant by which the potential at the far atoms differs from that point charge's. The scatter about that constant, to which strain, shifted layers and any carrier held far from the defect also add, goes into the error bar. One thing is added to their method. A host atom whose potential misses the far atoms' median by over 1.5 V, and five times their median miss, has usually changed its charge or its bonds. So it and its nearest neighbours aren't counted among the far atoms.

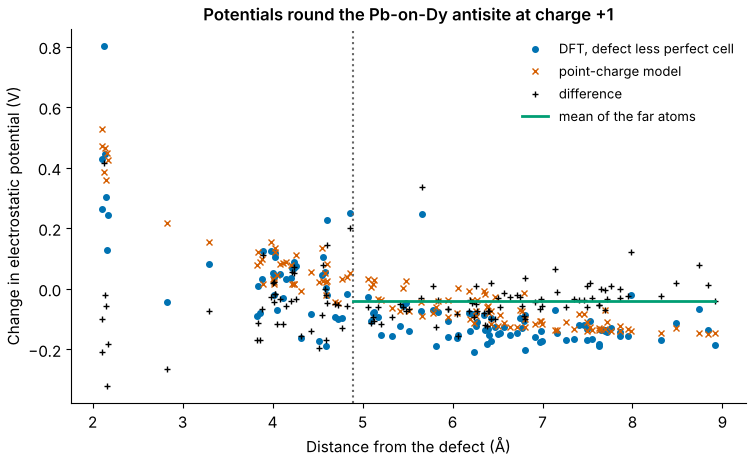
The change in potential at each atom round the Pb-on-Dy antisite at charge +1, against that of a screened point charge. Beyond the dotted line, at 4.89 Å, the difference averages −0.040 V and scatters by 0.065 V.

Each defect's orbitals are measured from the perfect supercell's highest filled level, −2.440 eV, after aligning the two cells' mean potentials. Those well inside its gap, which ends at 2.87 eV on this scale, are listed, with the last filled and first empty ones. That highest level isn't E_v, since the supercell's one k-point misses the true band edges. In the same functional those lie at 0.00 and 2.88 eV on this scale. Atoms are numbered as in each supercell.

An orbital spans 1/Σw² atoms, where w are its shares in the atoms' spheres. The perfect supercell's highest filled and lowest empty orbitals span 6.4 and 4.4. A carrier counts as gone to a band if its orbital spans over 40% as many atoms as that band's, and lies no more than 0.35 eV into the gap from it. If the orbital closely resembles the band's own, twice that depth is allowed. An orbital that spans at most 12 atoms, and is centred within 3.2 Å of the defect, always counts as the defect's own. So does one that is mostly on a single ion, or whose band's edge is itself a level of single ions.

### The defects, one by one

Each energy's error bar adds these in quadrature, in this order: its change with the second sampling of k, the charge times the scatter of the far atoms' potentials, and the energy that the optimiser still expected to gain, or that of the last three steps where a large force was left. The sum goes up to the next 0.01 eV, unless it's within 0.003 eV of the one below, and is never under 0.01 eV. In VASP's lines F is the free energy and E0 the energy without smearing, which is the one used, and the count of steps starts again whenever the program did. Each defect's first charges were guessed from its ions' nominal charges or valence electrons, and go up to three steps towards neutral or just past it. The cheaper defects at least got a further charge where the last had a half-filled level or lost a carrier to a band, and some a second start where two charges had relaxed to different structures. Where a cation can lose or gain a lone pair, a charge two away from the nominal one was also started that way, though its carriers may have ended elsewhere, as its orbitals show. A transition level's error bar is found in the same way, from the difference of its two states' changes with k and from their other parts, over the change of charge.

The nominal charges, +3 for Dy, +5 for V, +4 for Pb and −1 for F, balance the formula and choose the charges and dopants that are tried. They needn't be the ions' real ones.

#### The Dy vacancy, on site Dy3

##### Charge +1

VASP printed this energy after each step of the relaxation, in eV, and then these last iterations.

```
   1 F= -.13375696E+04 E0= -.13375640E+04  d E =-.111951E-01  mag=     4.0000
   1 F= -.13391864E+04 E0= -.13391853E+04  d E =-.133919E+04  mag=     4.0000
   2 F= -.13395098E+04 E0= -.13395084E+04  d E =-.133951E+04  mag=     4.0000
   3 F= -.13397456E+04 E0= -.13397445E+04  d E =-.133975E+04  mag=     3.9988
   4 F= -.13398222E+04 E0= -.13398210E+04  d E =-.133982E+04  mag=     4.0000
   5 F= -.13399071E+04 E0= -.13399059E+04  d E =-.133991E+04  mag=     4.0000
   6 F= -.13399405E+04 E0= -.13399398E+04  d E =-.133994E+04  mag=     4.0000
   7 F= -.13399983E+04 E0= -.13399977E+04  d E =-.134000E+04  mag=     4.0000
   8 F= -.13400613E+04 E0= -.13400610E+04  d E =-.134006E+04  mag=     4.0000
   9 F= -.13401496E+04 E0= -.13401496E+04  d E =-.134015E+04  mag=     4.0000
  10 F= -.13399276E+04 E0= -.13399276E+04  d E =-.133993E+04  mag=     4.0000
  11 F= -.13402714E+04 E0= -.13402714E+04  d E =-.134027E+04  mag=     4.0000
  12 F= -.13402946E+04 E0= -.13402946E+04  d E =-.134029E+04  mag=     4.0000
  13 F= -.13403930E+04 E0= -.13403930E+04  d E =-.134039E+04  mag=     4.0000
  14 F= -.13404516E+04 E0= -.13404516E+04  d E =-.134045E+04  mag=     4.0000
  15 F= -.13405236E+04 E0= -.13405236E+04  d E =-.134052E+04  mag=     4.0000
  16 F= -.13406189E+04 E0= -.13406189E+04  d E =-.134062E+04  mag=     4.0000
  17 F= -.13406025E+04 E0= -.13406025E+04  d E =-.134060E+04  mag=     4.0000
  18 F= -.13406668E+04 E0= -.13406668E+04  d E =-.134067E+04  mag=     4.0000
  19 F= -.13406938E+04 E0= -.13406938E+04  d E =-.134069E+04  mag=     4.0000
  20 F= -.13407154E+04 E0= -.13407154E+04  d E =-.134072E+04  mag=     4.0000
  21 F= -.13407153E+04 E0= -.13407153E+04  d E =-.134072E+04  mag=     4.0000
  22 F= -.13407242E+04 E0= -.13407242E+04  d E =-.134072E+04  mag=     4.0000
  23 F= -.13407312E+04 E0= -.13407312E+04  d E =-.134073E+04  mag=     4.0000
  24 F= -.13407399E+04 E0= -.13407399E+04  d E =-.134074E+04  mag=     4.0000
  25 F= -.13407425E+04 E0= -.13407425E+04  d E =-.134074E+04  mag=     4.0000
  26 F= -.13404279E+04 E0= -.13404279E+04  d E =-.134043E+04  mag=     4.0000
  27 F= -.13407438E+04 E0= -.13407438E+04  d E =-.134074E+04  mag=     4.0000
  28 F= -.13407503E+04 E0= -.13407503E+04  d E =-.134075E+04  mag=     4.0000
  29 F= -.13407475E+04 E0= -.13407475E+04  d E =-.134075E+04  mag=     4.0000
  30 F= -.13407599E+04 E0= -.13407599E+04  d E =-.134076E+04  mag=     4.0000
  31 F= -.13407654E+04 E0= -.13407654E+04  d E =-.134077E+04  mag=     4.0000
  32 F= -.13407698E+04 E0= -.13407698E+04  d E =-.134077E+04  mag=     4.0000
  33 F= -.13407724E+04 E0= -.13407724E+04  d E =-.134077E+04  mag=     4.0000
  34 F= -.13407663E+04 E0= -.13407663E+04  d E =-.134077E+04  mag=     4.0000
  35 F= -.13407778E+04 E0= -.13407778E+04  d E =-.134078E+04  mag=     4.0000
  36 F= -.13407716E+04 E0= -.13407716E+04  d E =-.134077E+04  mag=     4.0000
  37 F= -.13407853E+04 E0= -.13407853E+04  d E =-.134079E+04  mag=     4.0000
  38 F= -.13407881E+04 E0= -.13407881E+04  d E =-.134079E+04  mag=     4.0000
  39 F= -.13407752E+04 E0= -.13407752E+04  d E =-.134078E+04  mag=     4.0000
  40 F= -.13407919E+04 E0= -.13407919E+04  d E =-.134079E+04  mag=     4.0000
  41 F= -.13407926E+04 E0= -.13407926E+04  d E =-.134079E+04  mag=     4.0000
  42 F= -.13407959E+04 E0= -.13407959E+04  d E =-.134080E+04  mag=     4.0000
  43 F= -.13407890E+04 E0= -.13407890E+04  d E =-.134079E+04  mag=     4.0000
  44 F= -.13407976E+04 E0= -.13407976E+04  d E =-.134080E+04  mag=     4.0000
  45 F= -.13407979E+04 E0= -.13407979E+04  d E =-.134080E+04  mag=     4.0000
  46 F= -.13407991E+04 E0= -.13407991E+04  d E =-.134080E+04  mag=     4.0000
  47 F= -.13407933E+04 E0= -.13407933E+04  d E =-.134079E+04  mag=     4.0000
  48 F= -.13408005E+04 E0= -.13408005E+04  d E =-.134080E+04  mag=     4.0000
  49 F= -.13406463E+04 E0= -.13406463E+04  d E =-.134065E+04  mag=     4.0000
   1 F= -.13408016E+04 E0= -.13408016E+04  d E =-.498119E-39  mag=     4.0000

       N       E                     dE             d eps       ncg     rms          rms(c)
DAV:   1    -0.134080158731E+04   -0.13408E+04   -0.36445E-04  1095   0.471E-02    0.596E-02
DAV:   2    -0.134080159368E+04   -0.63726E-05   -0.93717E-05  1050   0.279E-02    0.328E-02
DAV:   3    -0.134080159681E+04   -0.31253E-05   -0.38256E-05   960   0.162E-02
   1 F= -.13408016E+04 E0= -.13408016E+04  d E =-.498119E-39  mag=     4.0000

  free  energy   TOTEN  =     -1340.80159681 eV
  energy  without entropy=    -1340.80159681  energy(sigma->0) =    -1340.80159681
```

It has 4 holes more than the nominal charges would give. It started from the perfect crystal's positions, with the bonds round one or two ions bent to hold the extra charge, slightly shaken. In 51 steps F fell by 3.23 eV, E0 ended at −1340.8016 eV, and the largest force ended at 0.097 eV/Å. The cell's moment is 4.00 μB. The relaxation and the second sampling of k took 92 min of wall time on 60 CPU cores.

Its atoms are F 1 to 96, V 97 to 105, Dy 106 to 113 and Pb 114 to 119. These are the relaxed atoms nearest to the defect, and any others that moved far or hold much spin, with the moments that VASP found in their spheres.

| Atom | From the defect (Å) | Offset x, y, z (Å) | Moved (Å) | Moment (μB) |
|---|---|---|---|---|
| F42 | 1.18 | −1.16 −0.02 −0.21 | 1.19 | 0.96 |
| F73 | 2.00 | 0.85 −1.79 0.27 | 0.29 | 0.49 |
| F66 | 2.01 | −0.89 −1.48 1.04 | 0.64 | 0.77 |
| F77 | 2.13 | 0.96 0.49 1.84 | 0.09 | 0.00 |
| F54 | 2.26 | −1.43 1.45 0.97 | 0.18 | 0.50 |
| F64 | 2.57 | 1.50 1.98 −0.66 | 0.28 | 0.00 |
| F59 | 2.74 | −1.10 1.29 −2.15 | 0.27 | 0.06 |
| F83 | 2.95 | 1.10 −1.10 −2.50 | 0.77 | 0.57 |
| F74 | 3.36 | 3.18 −0.58 −0.90 | 0.11 | 0.01 |
| F94 | 3.46 | −1.38 −1.91 −2.54 | 0.38 | 0.00 |
| F46 | 3.70 | −0.56 3.61 −0.58 | 0.16 | 0.00 |
| F79 | 3.75 | −0.23 −0.57 3.70 | 0.27 | 0.00 |
| V104 | 3.83 | 1.25 0.66 3.55 | 0.21 | 0.00 |
| Dy110 | 3.92 | 0.46 3.01 −2.46 | 0.13 | 0.00 |
| Pb117 | 3.94 | −2.30 −0.17 −3.20 | 0.35 | 0.00 |
| F51 | 4.14 | −3.72 −0.50 −1.73 | 0.58 | 0.00 |
| Pb119 | 4.24 | 3.07 −0.15 −2.92 | 0.38 | −0.01 |
| F85 | 4.85 | −1.07 0.08 −4.73 | 0.33 | 0.00 |
| F70 | 4.87 | 1.64 −1.33 −4.38 | 0.33 | 0.35 |
| F21 | 6.14 | 4.13 0.32 −4.53 | 0.31 | 0.00 |

These pairs are much closer than any of their kind in the perfect crystal: F–F at 1.91 Å, F–F at 1.93 Å, F–F at 1.94 Å and F–F at 1.97 Å.

VASP's levels round the last filled one were these, in eV.

```
 spin component 1
 k-point     1 :       0.2300   -0.2300    0.2920
  band No.  band energies     occupation
    460      -2.6665      1.00000
    461      -2.6393      1.00000
    462      -2.6331      1.00000
    463      -2.5803      1.00000
    464      -2.5261      1.00000
    465      -2.4993      1.00000
    466       0.0841      0.00000
    467       0.1927      0.00000
    468       0.2784      0.00000
    469       0.3681      0.00000
    470       0.3718      0.00000
    471       0.4299      0.00000
 spin component 2
 k-point     1 :       0.2300   -0.2300    0.2920
  band No.  band energies     occupation
    456      -2.6654      1.00000
    457      -2.6377      1.00000
    458      -2.6316      1.00000
    459      -2.5786      1.00000
    460      -2.5247      1.00000
    461      -2.4979      1.00000
    462      -1.2412      0.00000
    463      -1.1478      0.00000
    464      -0.8262      0.00000
    465      -0.6955      0.00000
    466       0.0904      0.00000
    467       0.1897      0.00000
```

The mean potential at the atoms differs from the perfect cell's so that +0.219 eV is added to each, and the perfect cell's highest filled level, −2.440 eV, is taken away. The shares are from VASP's projections on the atoms.

| Spin | Band | Level (eV) | Filling | Atoms spanned | Largest shares |
|---|---|---|---|---|---|
| up | 464 | 0.13 | 1.00 | 3.8 | F34 44%, F41 26%, F49 5% |
| up | 465 | 0.16 | 1.00 | 5.2 | F2 38%, F76 14%, F9 14% |
| up | 466 | 2.74 | 0.00 | 1.5 | V103 80%, F90 7%, F80 7% |
| down | 460 | 0.13 | 1.00 | 3.8 | F34 43%, F41 26%, F49 5% |
| down | 461 | 0.16 | 1.00 | 5.3 | F2 38%, F76 14%, F9 13% |
| down | 462 | 1.42 | 0.00 | 6.1 | F42 30%, F66 17%, F83 13% |
| down | 463 | 1.51 | 0.00 | 3.7 | F83 43%, F70 25%, F42 14% |
| down | 464 | 1.83 | 0.00 | 3.8 | F66 34%, F73 34%, F42 13% |
| down | 465 | 1.96 | 0.00 | 3.5 | F42 44%, F66 22%, F54 20% |
| down | 466 | 2.75 | 0.00 | 1.6 | V103 79%, F90 7%, F80 7% |

VASP's potentials at the atoms were these, in eV.

```
       1 -83.4676       2 -82.1267       3 -83.6285       4 -82.9611       5 -83.1626
       6 -83.5026       7 -82.7913       8 -83.9411       9 -82.9553      10 -83.2287
      11 -83.6139      12 -83.6433      13 -83.5080      14 -83.2471      15 -83.5648
      16 -84.2073      17 -83.2124      18 -84.0451      19 -83.2399      20 -84.1723
      21 -82.6913      22 -83.3202      23 -83.5699      24 -83.1857      25 -83.3634
      26 -84.0810      27 -83.1133      28 -82.9009      29 -83.1314      30 -83.1316
      31 -84.4979      32 -83.3872      33 -83.6149      34 -82.0651      35 -83.6213
      36 -82.6479      37 -82.9579      38 -83.5952      39 -82.8748      40 -83.9451
      41 -82.7944      42 -85.0558      43 -83.7734      44 -83.4582      45 -83.4686
      46 -83.2921      47 -83.5110      48 -84.3679      49 -82.7655      50 -83.9792
      51 -83.3302      52 -84.0889      53 -82.3904      54 -84.1244      55 -83.7547
      56 -83.1950      57 -83.3415      58 -84.2753      59 -83.3344      60 -82.9767
      61 -83.1915      62 -82.8753      63 -84.0098      64 -82.5279      65 -83.9704
      66 -84.5534      67 -83.6783      68 -83.0436      69 -83.3528      70 -84.2113
      71 -82.8300      72 -83.4368      73 -84.0326      74 -83.3477      75 -83.6373
      76 -83.1098      77 -83.0880      78 -83.1231      79 -83.0234      80 -84.8537
      81 -83.4718      82 -83.6928      83 -84.2916      84 -83.1461      85 -82.6966
      86 -82.9922      87 -84.1744      88 -83.2334      89 -83.1789      90 -84.4994
      91 -83.4985      92 -82.9331      93 -83.1784      94 -83.3067      95 -84.1119
      96 -83.1890      97 -61.4970      98 -61.5746      99 -60.9631     100 -61.6141
     101 -61.4920     102 -60.9690     103 -61.8756     104 -61.0112     105 -60.9525
     106 -40.8050     107 -41.0909     108 -40.7078     109 -40.8047     110 -40.9713
     111 -40.8902     112 -41.0456     113 -41.0227     114-103.0324     115-102.8657
     116-102.6240     117-102.9234     118-103.1372     119-102.9920
```

The point-charge model gives +0.205 eV for the images. Beyond 4.89 Å the 76 far atoms' potentials differ from the model's by +0.251 V, with a scatter of 0.240 V. So E_corr = 0.205 − (+1)(0.251) = −0.046 eV.

E_defect − E_perfect = −1340.8016 − (−1395.0920) = 54.290 eV.

With the second sampling of k the same atoms gave this.

```
   1 F= -.13408094E+04 E0= -.13408094E+04  d E =-.200498E-45  mag=     4.0000
```

There the difference is −1340.8094 − (−1395.0995) = 54.290 eV. The error bar is √(0.000² + 0.240² + 0.004²), which is rounded to 0.24 eV.

Against the pure elements, with E_F = 0, E_f = 54.290 + (−0.046) + (−31.730) + (+1)(−3.512) = 19.00 ± 0.24 eV. It becomes 19.00 + (−18.15) = 0.85 eV when F-rich and 19.00 + (−15.56) = 3.44 eV when F-poor.

##### Charge 0

VASP printed this energy after each step of the relaxation, in eV, and then these last iterations.

```
   1 F= -.13417767E+04 E0= -.13417708E+04  d E =-.117530E-01  mag=     3.0000
   1 F= -.13422264E+04 E0= -.13422219E+04  d E =-.134223E+04  mag=     3.0000
   2 F= -.13424375E+04 E0= -.13424329E+04  d E =-.134244E+04  mag=     3.0000
   3 F= -.13425874E+04 E0= -.13425831E+04  d E =-.134259E+04  mag=     3.0000
   4 F= -.13426587E+04 E0= -.13426558E+04  d E =-.134266E+04  mag=     3.0000
   5 F= -.13427544E+04 E0= -.13427517E+04  d E =-.134275E+04  mag=     3.0000
   6 F= -.13427914E+04 E0= -.13427900E+04  d E =-.134279E+04  mag=     3.0000
   7 F= -.13428366E+04 E0= -.13428366E+04  d E =-.134284E+04  mag=     3.0000
   8 F= -.13428422E+04 E0= -.13428422E+04  d E =-.134284E+04  mag=     3.0000
   9 F= -.13429252E+04 E0= -.13429252E+04  d E =-.134293E+04  mag=     3.0000
  10 F= -.13429411E+04 E0= -.13429411E+04  d E =-.134294E+04  mag=     3.0000
   1 F= -.13429413E+04 E0= -.13429413E+04  d E =-.611216E-12  mag=     3.0000
   1 F= -.13429413E+04 E0= -.13429413E+04  d E =-.160182E-24  mag=     3.0000
   1 F= -.13429482E+04 E0= -.13429482E+04  d E =-.134295E+04  mag=     3.0000
   2 F= -.13429626E+04 E0= -.13429626E+04  d E =-.134296E+04  mag=     3.0000
   3 F= -.13429659E+04 E0= -.13429659E+04  d E =-.134297E+04  mag=     3.0000
   4 F= -.13429699E+04 E0= -.13429699E+04  d E =-.134297E+04  mag=     3.0000
   5 F= -.13429730E+04 E0= -.13429730E+04  d E =-.134297E+04  mag=     3.0000
   6 F= -.13429756E+04 E0= -.13429756E+04  d E =-.134298E+04  mag=     3.0000
   7 F= -.13429795E+04 E0= -.13429795E+04  d E =-.134298E+04  mag=     3.0000
   8 F= -.13429851E+04 E0= -.13429851E+04  d E =-.134299E+04  mag=     3.0000
   9 F= -.13429768E+04 E0= -.13429768E+04  d E =-.134298E+04  mag=     3.0000
  10 F= -.13429872E+04 E0= -.13429872E+04  d E =-.134299E+04  mag=     3.0000
  11 F= -.13429887E+04 E0= -.13429887E+04  d E =-.134299E+04  mag=     3.0000
  12 F= -.13429902E+04 E0= -.13429902E+04  d E =-.134299E+04  mag=     3.0000
  13 F= -.13429919E+04 E0= -.13429919E+04  d E =-.134299E+04  mag=     3.0000
  14 F= -.13429910E+04 E0= -.13429910E+04  d E =-.134299E+04  mag=     3.0000
  15 F= -.13429937E+04 E0= -.13429937E+04  d E =-.134299E+04  mag=     3.0000
  16 F= -.13429942E+04 E0= -.13429942E+04  d E =-.134299E+04  mag=     3.0000
  17 F= -.13429941E+04 E0= -.13429941E+04  d E =-.134299E+04  mag=     3.0000
  18 F= -.13429941E+04 E0= -.13429941E+04  d E =-.134299E+04  mag=     3.0000
   1 F= -.13429944E+04 E0= -.13429944E+04  d E =-.213066E-14  mag=     3.0000

       N       E                     dE             d eps       ncg     rms          rms(c)
DAV:   1    -0.134299434393E+04   -0.13430E+04   -0.28620E-04  1125   0.337E-02    0.142E-02
DAV:   2    -0.134299434812E+04   -0.41845E-05   -0.50115E-05   960   0.187E-02    0.846E-03
DAV:   3    -0.134299435023E+04   -0.21090E-05   -0.18015E-05   960   0.110E-02    0.101E-02
DAV:   4    -0.134299435130E+04   -0.10745E-05   -0.10549E-05   960   0.826E-03
   1 F= -.13429944E+04 E0= -.13429944E+04  d E =-.213066E-14  mag=     3.0000

  free  energy   TOTEN  =     -1342.99435130 eV
  energy  without entropy=    -1342.99435130  energy(sigma->0) =    -1342.99435130
```

It has 3 holes more than the nominal charges would give. It started from PET-OMat's structure, slightly shaken. In 32 steps F fell by 1.22 eV, E0 ended at −1342.9943 eV, and the largest force ended at 0.049 eV/Å. The cell's moment is 3.00 μB. The last 20 of those steps, a run of their own, and the second sampling of k took 36 min of wall time on 60 CPU cores.

Its atoms are F 1 to 96, V 97 to 105, Dy 106 to 113 and Pb 114 to 119. These are the relaxed atoms nearest to the defect, and any others that moved far or hold much spin, with the moments that VASP found in their spheres.

| Atom | From the defect (Å) | Offset x, y, z (Å) | Moved (Å) | Moment (μB) |
|---|---|---|---|---|
| F73 | 2.06 | 0.86 −1.82 0.42 | 0.27 | 0.37 |
| F54 | 2.09 | −1.47 1.39 0.54 | 0.32 | 0.38 |
| F77 | 2.13 | 0.84 0.55 1.88 | 0.19 | 0.00 |
| F66 | 2.15 | −0.85 −1.50 1.29 | 0.47 | 0.56 |
| F83 | 2.23 | 0.91 −0.22 −2.03 | 0.39 | 0.62 |
| F42 | 2.25 | −2.18 −0.10 −0.51 | 0.69 | 0.53 |
| F64 | 2.58 | 1.44 2.04 −0.64 | 0.27 | 0.00 |
| F59 | 2.92 | −1.14 1.59 −2.18 | 0.38 | 0.00 |
| F94 | 3.38 | −1.36 −1.95 −2.40 | 0.49 | 0.01 |
| F74 | 3.45 | 3.24 −0.73 −0.94 | 0.15 | 0.00 |
| Pb117 | 3.62 | −2.28 −0.14 −2.81 | 0.20 | −0.01 |
| V104 | 3.84 | 1.24 0.64 3.57 | 0.18 | 0.00 |
| F57 | 3.84 | 1.46 1.22 −3.34 | 0.28 | 0.30 |
| F46 | 3.86 | −0.49 3.79 −0.58 | 0.10 | 0.00 |
| F44 | 4.41 | −2.77 −1.03 3.27 | 0.32 | 0.01 |
| F87 | 5.48 | 0.02 −3.34 −4.35 | 0.30 | 0.00 |
| F52 | 6.29 | −3.32 0.43 5.33 | 0.39 | 0.00 |

These pairs are much closer than any of their kind in the perfect crystal: F–F at 1.94 Å, F–F at 1.96 Å and F–F at 2.03 Å.

VASP's levels round the last filled one were these, in eV.

```
 spin component 1
 k-point     1 :       0.2300   -0.2300    0.2920
  band No.  band energies     occupation
    460      -2.6752      1.00000
    461      -2.6649      1.00000
    462      -2.6226      1.00000
    463      -2.6180      1.00000
    464      -2.5885      1.00000
    465      -2.5459      1.00000
    466       0.2629      0.00000
    467       0.2795      0.00000
    468       0.3107      0.00000
    469       0.3407      0.00000
    470       0.3694      0.00000
    471       0.3797      0.00000
 spin component 2
 k-point     1 :       0.2300   -0.2300    0.2920
  band No.  band energies     occupation
    457      -2.6646      1.00000
    458      -2.6285      1.00000
    459      -2.6129      1.00000
    460      -2.6044      1.00000
    461      -2.5752      1.00000
    462      -2.5429      1.00000
    463      -1.4247      0.00000
    464      -0.9359      0.00000
    465      -0.3786      0.00000
    466       0.2633      0.00000
    467       0.2795      0.00000
    468       0.3111      0.00000
```

The mean potential at the atoms differs from the perfect cell's so that +0.200 eV is added to each, and the perfect cell's highest filled level, −2.440 eV, is taken away. The shares are from VASP's projections on the atoms.

| Spin | Band | Level (eV) | Filling | Atoms spanned | Largest shares |
|---|---|---|---|---|---|
| up | 465 | 0.09 | 1.00 | 5.3 | F2 37%, F9 15%, F76 13% |
| up | 466 | 2.90 | 0.00 | 1.7 | V98 77%, F8 5%, F18 4% |
| down | 462 | 0.10 | 1.00 | 6 | F2 35%, F9 14%, F76 13% |
| down | 463 | 1.22 | 0.00 | 1.9 | F83 65%, F57 31% |
| down | 464 | 1.70 | 0.00 | 2.5 | F42 52%, F54 36%, F51 3% |
| down | 465 | 2.26 | 0.00 | 2.3 | F66 56%, F73 35% |

E_defect − E_perfect = −1342.9943 − (−1395.0920) = 52.098 eV.

With the second sampling of k the same atoms gave this.

```
   1 F= -.13430013E+04 E0= -.13430013E+04  d E =-.472330E-13  mag=     3.0000
```

There the difference is −1343.0013 − (−1395.0995) = 52.098 eV. The error bar is √(0.001² + 0.000²), which is rounded to 0.01 eV.

Against the pure elements, with E_F = 0, E_f = 52.098 + (−31.730) = 20.37 ± 0.01 eV. It becomes 20.37 + (−18.15) = 2.22 eV when F-rich and 20.37 + (−15.56) = 4.81 eV when F-poor.

##### Charge 0, another start, from the atoms of charge −1

VASP printed this energy after each step of the relaxation, in eV, and then these last iterations.

```
   1 F= -.13424058E+04 E0= -.13423990E+04  d E =-.135205E-01  mag=     0.8915
   1 F= -.13424733E+04 E0= -.13424670E+04  d E =-.134247E+04  mag=     0.9678
   2 F= -.13421499E+04 E0= -.13421439E+04  d E =-.134215E+04  mag=     1.0000
   3 F= -.13424653E+04 E0= -.13424595E+04  d E =-.134247E+04  mag=     1.0000
   4 F= -.13423841E+04 E0= -.13423783E+04  d E =-.134238E+04  mag=     1.0000
   5 F= -.13383652E+04 E0= -.13383588E+04  d E =-.133837E+04  mag=     1.0000
   6 F= -.13263823E+04 E0= -.13263747E+04  d E =-.132638E+04  mag=     1.0093
   7 F= -.13393033E+04 E0= -.13392952E+04  d E =-.133930E+04  mag=     1.0000
   8 F= -.13398732E+04 E0= -.13398673E+04  d E =-.133987E+04  mag=     1.0000
   9 F= -.13412265E+04 E0= -.13412196E+04  d E =-.134123E+04  mag=     0.8062
  10 F= -.13414367E+04 E0= -.13414298E+04  d E =-.134144E+04  mag=     0.5122
   1 F= -.13414574E+04 E0= -.13414518E+04  d E =-.112708E-01  mag=     0.5440
   1 F= -.13425028E+04 E0= -.13424962E+04  d E =-.132253E-01  mag=     0.1622
   1 F= -.13425134E+04 E0= -.13425073E+04  d E =-.122281E-01  mag=     3.0000
   1 F= -.13425009E+04 E0= -.13424945E+04  d E =-.134250E+04  mag=     3.0000
   2 F= -.13424543E+04 E0= -.13424480E+04  d E =-.134245E+04  mag=     3.0000
   3 F= -.13414505E+04 E0= -.13414447E+04  d E =-.134145E+04  mag=     3.0000
   4 F= -.13423440E+04 E0= -.13423378E+04  d E =-.134234E+04  mag=     3.0000
   5 F= -.13424011E+04 E0= -.13423948E+04  d E =-.134240E+04  mag=     3.0000
   6 F= -.13422969E+04 E0= -.13422910E+04  d E =-.134230E+04  mag=     3.0000
   7 F= -.13421792E+04 E0= -.13421729E+04  d E =-.134218E+04  mag=     3.0000
   8 F= -.13417248E+04 E0= -.13417185E+04  d E =-.134172E+04  mag=     3.0000
   9 F= -.13413343E+04 E0= -.13413294E+04  d E =-.134133E+04  mag=     3.0000
  10 F= -.13418223E+04 E0= -.13418171E+04  d E =-.134182E+04  mag=     3.0000
  11 F= -.13420735E+04 E0= -.13420688E+04  d E =-.134207E+04  mag=     3.0000
  12 F= -.13416232E+04 E0= -.13416196E+04  d E =-.134162E+04  mag=     3.0000
   1 F= -.13420914E+04 E0= -.13420869E+04  d E =-.894646E-02  mag=     3.0000
   1 F= -.13425143E+04 E0= -.13425079E+04  d E =-.126608E-01  mag=     3.0000

       N       E                     dE             d eps       ncg     rms          rms(c)
DAV:   1    -0.134251506527E+04   -0.13425E+04   -0.27308E-02  2010   0.231E-01    0.118E+00
DAV:   2    -0.134251406320E+04    0.10021E-02   -0.32148E-03  1065   0.102E-01    0.699E-01
DAV:   3    -0.134251426837E+04   -0.20517E-03   -0.14055E-03   990   0.611E-02
   1 F= -.13425143E+04 E0= -.13425079E+04  d E =-.126608E-01  mag=     3.0000

  free  energy   TOTEN  =     -1342.51426837 eV
  energy  without entropy=    -1342.50160760  energy(sigma->0) =    -1342.50793798
```

It has 3 holes more than the nominal charges would give. It started from an earlier relaxed structure of charge −1, whose atoms had ended in other places. In 28 steps F fell by 0.11 eV, E0 ended at −1342.5079 eV, and the largest force ended at 0.492 eV/Å. The cell's moment is 3.00 μB. The last 15 of those steps, a run of their own, and the second sampling of k took 202 min of wall time on 60 CPU cores.

Its atoms are F 1 to 96, V 97 to 105, Dy 106 to 113 and Pb 114 to 119. These are the relaxed atoms nearest to the defect, and any others that moved far or hold much spin, with the moments that VASP found in their spheres.

| Atom | From the defect (Å) | Offset x, y, z (Å) | Moved (Å) | Moment (μB) |
|---|---|---|---|---|
| F42 | 1.74 | −1.46 −0.13 −0.94 | 0.71 | 0.64 |
| F73 | 2.04 | 0.75 −1.83 0.48 | 0.40 | 0.40 |
| F77 | 2.10 | 0.88 0.50 1.84 | 0.17 | 0.01 |
| F66 | 2.19 | −1.00 −1.48 1.26 | 0.44 | 0.59 |
| F83 | 2.34 | 0.85 −0.62 −2.09 | 0.12 | 0.18 |
| F54 | 2.35 | −1.53 1.57 0.85 | 0.15 | 0.19 |
| F64 | 2.61 | 1.51 2.02 −0.67 | 0.30 | 0.04 |
| F59 | 2.82 | −1.19 1.52 −2.06 | 0.33 | 0.30 |
| F74 | 3.37 | 3.19 −0.71 −0.84 | 0.06 | 0.01 |
| F94 | 3.71 | −1.44 −2.09 −2.70 | 0.19 | 0.01 |
| V104 | 3.81 | 1.24 0.66 3.54 | 0.23 | −0.01 |
| F79 | 3.82 | −0.22 −0.57 3.77 | 0.21 | 0.00 |
| Pb117 | 3.83 | −2.32 −0.24 −3.04 | 0.17 | −0.01 |
| F46 | 3.86 | −0.45 3.79 −0.59 | 0.09 | 0.00 |

These pairs are much closer than any of their kind in the perfect crystal: F–F at 1.94 Å and F–F at 2.01 Å.

VASP's levels round the last filled one were these, in eV.

```
 spin component 1
 k-point     1 :       0.2300   -0.2300    0.2920
  band No.  band energies     occupation
    460      -2.7495      1.00000
    461      -2.7307      1.00000
    462      -2.6988      1.00000
    463      -2.6747      1.00000
    464      -2.6714      1.00000
    465      -2.6440      1.00000
    466       0.2685      0.00000
    467       0.3069      0.00000
    468       0.3165      0.00000
    469       0.3427      0.00000
    470       0.3608      0.00000
    471       0.3864      0.00000
 spin component 2
 k-point     1 :       0.2300   -0.2300    0.2920
  band No.  band energies     occupation
    457      -2.6350      1.00000
    458      -2.5951      1.00000
    459      -2.5921      1.00000
    460      -2.5633      0.99515
    461      -2.5482      0.93525
    462      -2.5326      0.66048
    463      -2.5235      0.40912
    464      -1.1266      0.00000
    465      -0.4216      0.00000
    466       0.2684      0.00000
    467       0.3067      0.00000
    468       0.3161      0.00000
```

The mean potential at the atoms differs from the perfect cell's so that +0.202 eV is added to each, and the perfect cell's highest filled level, −2.440 eV, is taken away. The shares are from VASP's projections on the atoms.

| Spin | Band | Level (eV) | Filling | Atoms spanned | Largest shares |
|---|---|---|---|---|---|
| up | 465 | 0.00 | 1.00 | 3.5 | F34 48%, F41 21%, F12 4% |
| up | 466 | 2.91 | 0.00 | 2.9 | V98 51%, V101 30%, F8 3% |
| down | 462 | 0.11 | 0.66 | 6.6 | F83 34%, F54 12%, F21 8% |
| down | 463 | 0.12 | 0.41 | 10.8 | F54 23%, F83 11%, F2 9% |
| down | 464 | 1.52 | 0.00 | 2 | F42 63%, F59 30% |
| down | 465 | 2.22 | 0.00 | 2.3 | F66 56%, F73 35% |

Some of these orbitals are only partly filled, so a further distortion or another spin state could lower the energy.

E_defect − E_perfect = −1342.5079 − (−1395.0920) = 52.584 eV.

With the second sampling of k the same atoms gave this.

```
   1 F= -.13425236E+04 E0= -.13425181E+04  d E =-.110349E-01  mag=     3.0000
```

There the difference is −1342.5181 − (−1395.0995) = 52.581 eV. The error bar is √(0.003² + 0.006²), which is rounded to 0.01 eV.

Against the pure elements, with E_F = 0, E_f = 52.584 + (−31.730) = 20.85 ± 0.01 eV. It becomes 20.85 + (−18.15) = 2.70 eV when F-rich and 20.85 + (−15.56) = 5.29 eV when F-poor. The first start shown for this charge has a formation energy lower by 0.486 eV, and that one counts.

##### Charge −1, from the atoms of charge −2

VASP printed this energy after each step of the relaxation, in eV, and then these last iterations.

```
   1 F= -.13439893E+04 E0= -.13439779E+04  d E =-.226651E-01
   1 F= -.13433622E+04 E0= -.13433537E+04  d E =-.134336E+04
   2 F= -.13393232E+04 E0= -.13393170E+04  d E =-.133932E+04
   3 F= -.13439786E+04 E0= -.13439733E+04  d E =-.134398E+04
   4 F= -.13434581E+04 E0= -.13434581E+04  d E =-.134346E+04
   5 F= -.13444195E+04 E0= -.13444164E+04  d E =-.134442E+04
   6 F= -.13448703E+04 E0= -.13448703E+04  d E =-.134487E+04
   7 F= -.13450117E+04 E0= -.13450117E+04  d E =-.134501E+04
   8 F= -.13450901E+04 E0= -.13450901E+04  d E =-.134509E+04
   9 F= -.13451281E+04 E0= -.13451281E+04  d E =-.134513E+04
  10 F= -.13451597E+04 E0= -.13451597E+04  d E =-.134516E+04
  11 F= -.13451372E+04 E0= -.13451372E+04  d E =-.134514E+04
  12 F= -.13451990E+04 E0= -.13451990E+04  d E =-.134520E+04
  13 F= -.13452154E+04 E0= -.13452154E+04  d E =-.134522E+04
  14 F= -.13452321E+04 E0= -.13452321E+04  d E =-.134523E+04
  15 F= -.13452430E+04 E0= -.13452430E+04  d E =-.134524E+04
  16 F= -.13452674E+04 E0= -.13452674E+04  d E =-.134527E+04
  17 F= -.13452876E+04 E0= -.13452876E+04  d E =-.134529E+04
  18 F= -.13453210E+04 E0= -.13453210E+04  d E =-.134532E+04
  19 F= -.13453438E+04 E0= -.13453438E+04  d E =-.134534E+04
  20 F= -.13453366E+04 E0= -.13453366E+04  d E =-.134534E+04
  21 F= -.13453487E+04 E0= -.13453487E+04  d E =-.134535E+04
  22 F= -.13453553E+04 E0= -.13453553E+04  d E =-.134536E+04
  23 F= -.13453696E+04 E0= -.13453696E+04  d E =-.134537E+04
  24 F= -.13453761E+04 E0= -.13453761E+04  d E =-.134538E+04
  25 F= -.13453801E+04 E0= -.13453801E+04  d E =-.134538E+04
  26 F= -.13453738E+04 E0= -.13453738E+04  d E =-.134537E+04
   1 F= -.13453753E+04 E0= -.13453753E+04  d E =-.210207E-36
   1 F= -.13453755E+04 E0= -.13453755E+04  d E =-.258769E-59
   1 F= -.13453835E+04 E0= -.13453835E+04  d E =-.134538E+04
   2 F= -.13453947E+04 E0= -.13453947E+04  d E =-.134539E+04
   3 F= -.13453967E+04 E0= -.13453967E+04  d E =-.134540E+04
   4 F= -.13453997E+04 E0= -.13453997E+04  d E =-.134540E+04
   5 F= -.13454006E+04 E0= -.13454006E+04  d E =-.134540E+04
   6 F= -.13454009E+04 E0= -.13454009E+04  d E =-.134540E+04
   7 F= -.13454018E+04 E0= -.13454018E+04  d E =-.134540E+04
   1 F= -.13454016E+04 E0= -.13454016E+04  d E =-.340991E-39
   1 F= -.13454021E+04 E0= -.13454021E+04  d E =-.771221E-44

       N       E                     dE             d eps       ncg     rms          rms(c)
...
DAV:   4    -0.134540544884E+04    0.17163E-02   -0.54989E-02  1245   0.575E-01    0.439E-01
DAV:   5    -0.134540314115E+04    0.23077E-02   -0.13714E-02  1320   0.308E-01    0.224E-01
DAV:   6    -0.134540245447E+04    0.68668E-03   -0.91234E-03  1260   0.220E-01    0.144E-01
DAV:   7    -0.134540219619E+04    0.25828E-03   -0.14617E-03   885   0.127E-01    0.886E-02
DAV:   8    -0.134540208094E+04    0.11525E-03   -0.30385E-03  1140   0.137E-01    0.807E-02
DAV:   9    -0.134540206077E+04    0.20163E-04   -0.66726E-04   645   0.735E-02
   1 F= -.13454021E+04 E0= -.13454021E+04  d E =-.771221E-44

  free  energy   TOTEN  =     -1345.40206077 eV
  energy  without entropy=    -1345.40206077  energy(sigma->0) =    -1345.40206077
```

It has 2 holes more than the nominal charges would give. It started from an earlier relaxed structure of charge −2, whose atoms had ended in other places. In 38 steps F fell by 1.41 eV, E0 ended at −1345.4021 eV, and the largest force ended at 0.036 eV/Å. Its electrons are even in number, and this run had no unpaired spins. The last 10 of those steps, a run of their own, and the second sampling of k took 10 min of wall time on 60 CPU cores.

Its atoms are F 1 to 96, V 97 to 105, Dy 106 to 113 and Pb 114 to 119. These are the relaxed atoms nearest to the defect, and any others that moved far.

| Atom | From the defect (Å) | Offset x, y, z (Å) | Moved (Å) |
|---|---|---|---|
| F73 | 1.28 | −0.24 −1.25 0.13 | 1.53 |
| F66 | 2.05 | −1.16 −1.18 1.21 | 0.38 |
| F77 | 2.14 | 1.03 0.38 1.84 | 0.18 |
| F54 | 2.28 | −1.47 1.55 0.81 | 0.11 |
| F83 | 2.29 | 0.82 −0.72 −2.01 | 0.15 |
| F64 | 2.46 | 1.47 1.84 −0.70 | 0.18 |
| F42 | 2.69 | −2.57 −0.26 −0.75 | 0.77 |
| F59 | 2.86 | −1.15 1.54 −2.11 | 0.34 |
| F74 | 3.30 | 3.14 −0.67 −0.77 | 0.09 |
| F94 | 3.62 | −1.54 −2.05 −2.55 | 0.38 |
| Pb117 | 3.69 | −2.40 −0.14 −2.80 | 0.20 |
| F81 | 3.75 | 0.69 −3.38 −1.47 | 0.34 |
| F79 | 3.77 | −0.15 −0.73 3.69 | 0.37 |
| V104 | 3.83 | 1.30 0.54 3.56 | 0.23 |
| F44 | 4.41 | −2.69 −1.10 3.32 | 0.34 |
| Pb118 | 4.50 | 1.51 −4.23 0.25 | 0.32 |
| F51 | 5.06 | −4.54 −0.43 −2.18 | 0.44 |
| F84 | 5.48 | 1.32 0.49 5.30 | 0.35 |
| F52 | 6.27 | −3.18 0.34 5.40 | 0.52 |
| F40 | 6.30 | −4.54 1.95 3.90 | 0.30 |
| F27 | 6.38 | 2.48 −5.59 −1.82 | 0.45 |

These pairs are much closer than any of their kind in the perfect crystal: F–F at 1.43 Å.

VASP's levels round the last filled one were these, in eV.

```
 k-point     1 :       0.2300   -0.2300    0.2920
  band No.  band energies     occupation
    459      -2.4730      2.00000
    460      -2.4292      2.00000
    461      -2.3931      2.00000
    462      -2.3479      2.00000
    463      -2.3288      2.00000
    464      -2.2886      2.00000
    465      -0.0250      0.00000
    466       0.0671      0.00000
    467       0.1602      0.00000
    468       0.1707      0.00000
    469       0.1823      0.00000
    470       0.2796      0.00000
```

The mean potential at the atoms differs from the perfect cell's so that +0.175 eV is added to each, and the perfect cell's highest filled level, −2.440 eV, is taken away. The shares are from VASP's projections on the atoms.

| Band | Level (eV) | Filling | Atoms spanned | Largest shares |
|---|---|---|---|---|
| 459 | 0.14 | 1.00 | 6.6 | F85 28%, F21 20%, F83 17% |
| 460 | 0.19 | 1.00 | 3.2 | F21 53%, F85 15%, F83 7% |
| 461 | 0.22 | 1.00 | 5.2 | F83 31%, F85 23%, F21 20% |
| 462 | 0.27 | 1.00 | 4.1 | F85 43%, F83 21%, F21 9% |
| 463 | 0.29 | 1.00 | 4.7 | F83 31%, F21 31%, F85 9% |
| 464 | 0.33 | 1.00 | 4.5 | F54 34%, F42 30%, F51 9% |
| 465 | 2.59 | 0.00 | 1.6 | V98 79%, F18 5%, F8 4% |
| 466 | 2.68 | 0.00 | 1.6 | V98 79%, F20 7%, F12 4% |

VASP's potentials at the atoms were these, in eV.

```
       1 -83.4215       2 -82.3502       3 -83.9609       4 -82.7046       5 -83.0179
       6 -83.3326       7 -83.0555       8 -84.1521       9 -83.0003      10 -83.0912
      11 -83.9050      12 -84.1493      13 -83.8663      14 -83.4371      15 -83.9391
      16 -83.9114      17 -83.0754      18 -84.2920      19 -83.0532      20 -84.4644
      21 -82.1652      22 -83.5830      23 -83.4402      24 -83.4276      25 -82.9456
      26 -83.9064      27 -83.0093      28 -83.1741      29 -83.4847      30 -82.6746
      31 -83.9563      32 -82.8736      33 -83.3633      34 -82.0936      35 -83.9835
      36 -82.6435      37 -83.1009      38 -83.3636      39 -83.1505      40 -84.3559
      41 -83.0262      42 -82.6778      43 -84.0656      44 -83.7664      45 -83.8272
      46 -82.8496      47 -83.7931      48 -83.8652      49 -82.6695      50 -84.2908
      51 -82.5498      52 -84.3665      53 -82.5085      54 -82.3630      55 -83.4541
      56 -83.4550      57 -82.8537      58 -84.0305      59 -82.5086      60 -83.2579
      61 -83.5322      62 -82.7593      63 -83.8674      64 -82.6623      65 -83.4242
      66 -85.8901      67 -84.0022      68 -83.1944      69 -83.5994      70 -83.4679
      71 -83.0924      72 -83.7679      73 -85.5723      74 -82.7673      75 -83.9248
      76 -83.3493      77 -83.3811      78 -83.0658      79 -83.2821      80 -83.9442
      81 -83.5530      82 -83.9702      83 -82.2119      84 -83.4369      85 -82.1358
      86 -83.0819      87 -83.4952      88 -83.5020      89 -83.0122      90 -84.0530
      91 -82.9587      92 -83.2164      93 -83.5073      94 -82.7897      95 -83.8393
      96 -83.5504      97 -61.4024      98 -61.9245      99 -61.2281     100 -61.3802
     101 -61.8000     102 -61.2740     103 -61.4583     104 -61.2755     105 -61.2303
     106 -41.0522     107 -40.7601     108 -40.6642     109 -40.9274     110 -40.6105
     111 -40.5910     112 -41.3470     113 -40.9498     114-102.6870     115-102.8071
     116-102.7252     117-102.5267     118-103.4055     119-102.4610
```

The point-charge model gives +0.205 eV for the images. Beyond 4.89 Å the 76 far atoms' potentials differ from the model's by +0.107 V, with a scatter of 0.205 V. So E_corr = 0.205 − (−1)(0.107) = +0.313 eV.

E_defect − E_perfect = −1345.4021 − (−1395.0920) = 49.690 eV.

With the second sampling of k the same atoms gave this.

```
   1 F= -.13454094E+04 E0= -.13454094E+04  d E =-.149637E-14
```

There the difference is −1345.4094 − (−1395.0995) = 49.690 eV. The error bar is √(0.000² + 0.205² + 0.001²), which is rounded to 0.21 eV.

Against the pure elements, with E_F = 0, E_f = 49.690 + (0.313) + (−31.730) + (−1)(−3.512) = 21.78 ± 0.21 eV. It becomes 21.78 + (−18.15) = 3.63 eV when F-rich and 21.78 + (−15.56) = 6.22 eV when F-poor.

##### Charge −1, another start, from the atoms of charge 0

VASP printed this energy after each step of the relaxation, in eV, and then these last iterations.

```
   1 F= -.13427118E+04 E0= -.13427045E+04  d E =-.146251E-01
   1 F= -.13432126E+04 E0= -.13432024E+04  d E =-.134321E+04
   2 F= -.13435506E+04 E0= -.13435411E+04  d E =-.134355E+04
   3 F= -.13424719E+04 E0= -.13424635E+04  d E =-.134247E+04
   4 F= -.13434735E+04 E0= -.13434644E+04  d E =-.134347E+04
   5 F= -.13436599E+04 E0= -.13436504E+04  d E =-.134366E+04
   6 F= -.13437216E+04 E0= -.13437122E+04  d E =-.134372E+04
   7 F= -.13427530E+04 E0= -.13427436E+04  d E =-.134275E+04
   8 F= -.13401051E+04 E0= -.13400950E+04  d E =-.134011E+04
   9 F= -.13428164E+04 E0= -.13428069E+04  d E =-.134282E+04
  10 F= -.13431041E+04 E0= -.13430950E+04  d E =-.134310E+04
  11 F= -.13439044E+04 E0= -.13438973E+04  d E =-.134390E+04
  12 F= -.13431703E+04 E0= -.13431693E+04  d E =-.134317E+04
  13 F= -.13442962E+04 E0= -.13442919E+04  d E =-.134430E+04
  14 F= -.13432830E+04 E0= -.13432830E+04  d E =-.134328E+04
  15 F= -.13444633E+04 E0= -.13444613E+04  d E =-.134446E+04
  16 F= -.13446067E+04 E0= -.13446067E+04  d E =-.134461E+04
  17 F= -.13447626E+04 E0= -.13447626E+04  d E =-.134476E+04
  18 F= -.13449052E+04 E0= -.13449052E+04  d E =-.134491E+04
  19 F= -.13449677E+04 E0= -.13449677E+04  d E =-.134497E+04
  20 F= -.13450237E+04 E0= -.13450237E+04  d E =-.134502E+04
  21 F= -.13450573E+04 E0= -.13450573E+04  d E =-.134506E+04
  22 F= -.13450996E+04 E0= -.13450996E+04  d E =-.134510E+04
  23 F= -.13451219E+04 E0= -.13451219E+04  d E =-.134512E+04
  24 F= -.13451407E+04 E0= -.13451407E+04  d E =-.134514E+04
  25 F= -.13451154E+04 E0= -.13451154E+04  d E =-.134512E+04
  26 F= -.13451726E+04 E0= -.13451726E+04  d E =-.134517E+04
  27 F= -.13451621E+04 E0= -.13451621E+04  d E =-.134516E+04
  28 F= -.13452006E+04 E0= -.13452006E+04  d E =-.134520E+04
  29 F= -.13452185E+04 E0= -.13452185E+04  d E =-.134522E+04
  30 F= -.13452332E+04 E0= -.13452332E+04  d E =-.134523E+04
  31 F= -.13452409E+04 E0= -.13452409E+04  d E =-.134524E+04
  32 F= -.13452483E+04 E0= -.13452483E+04  d E =-.134525E+04
  33 F= -.13452565E+04 E0= -.13452565E+04  d E =-.134526E+04
  34 F= -.13452629E+04 E0= -.13452629E+04  d E =-.134526E+04
  35 F= -.13452704E+04 E0= -.13452704E+04  d E =-.134527E+04
  36 F= -.13452823E+04 E0= -.13452823E+04  d E =-.134528E+04
  37 F= -.13452852E+04 E0= -.13452852E+04  d E =-.134529E+04
  38 F= -.13452835E+04 E0= -.13452835E+04  d E =-.134528E+04
  39 F= -.13452951E+04 E0= -.13452951E+04  d E =-.134530E+04
  40 F= -.13452994E+04 E0= -.13452994E+04  d E =-.134530E+04
  41 F= -.13453076E+04 E0= -.13453076E+04  d E =-.134531E+04
  42 F= -.13453103E+04 E0= -.13453103E+04  d E =-.134531E+04
  43 F= -.13453150E+04 E0= -.13453150E+04  d E =-.134531E+04
   1 F= -.13453154E+04 E0= -.13453154E+04  d E =-.540592E-30
   1 F= -.13453158E+04 E0= -.13453158E+04  d E =-.135245E-40
   1 F= -.13453240E+04 E0= -.13453240E+04  d E =-.134532E+04
   2 F= -.13453284E+04 E0= -.13453284E+04  d E =-.134533E+04
   3 F= -.13453304E+04 E0= -.13453304E+04  d E =-.134533E+04
   4 F= -.13453337E+04 E0= -.13453337E+04  d E =-.134533E+04
   5 F= -.13453331E+04 E0= -.13453331E+04  d E =-.134533E+04
   6 F= -.13453358E+04 E0= -.13453358E+04  d E =-.134534E+04
   1 F= -.13453367E+04 E0= -.13453367E+04  d E =-.857402E-39
   1 F= -.13453370E+04 E0= -.13453370E+04  d E =-.130154E-31

       N       E                     dE             d eps       ncg     rms          rms(c)
...
DAV:   6    -0.134534434958E+04    0.98460E-02   -0.76178E-02  1305   0.665E-01    0.420E-01
DAV:   7    -0.134534107441E+04    0.32752E-02   -0.10975E-02  1395   0.363E-01    0.244E-01
DAV:   8    -0.134533914994E+04    0.19245E-02   -0.10955E-02  1320   0.339E-01    0.211E-01
DAV:   9    -0.134533769104E+04    0.14589E-02   -0.37179E-03  1305   0.279E-01    0.130E-01
DAV:  10    -0.134533717482E+04    0.51622E-03   -0.33613E-03  1305   0.186E-01    0.759E-02
DAV:  11    -0.134533700262E+04    0.17220E-03   -0.71735E-04   690   0.101E-01
   1 F= -.13453370E+04 E0= -.13453370E+04  d E =-.130154E-31

  free  energy   TOTEN  =     -1345.33700262 eV
  energy  without entropy=    -1345.33700262  energy(sigma->0) =    -1345.33700262
```

It has 2 holes more than the nominal charges would give. It started from an earlier relaxed structure of charge 0, whose atoms had ended in other places. In 54 steps F fell by 2.63 eV, E0 ended at −1345.3370 eV, and the largest force ended at 0.049 eV/Å. Its electrons are even in number, and this run had no unpaired spins. The last 9 of those steps, a run of their own, and the second sampling of k took 6 min of wall time on 60 CPU cores.

Its atoms are F 1 to 96, V 97 to 105, Dy 106 to 113 and Pb 114 to 119. These are the relaxed atoms nearest to the defect, and any others that moved far.

| Atom | From the defect (Å) | Offset x, y, z (Å) | Moved (Å) |
|---|---|---|---|
| F66 | 1.30 | −0.40 −1.21 0.22 | 1.49 |
| F73 | 1.88 | 0.96 −1.55 0.46 | 0.36 |
| F77 | 2.11 | 1.02 0.61 1.75 | 0.16 |
| F54 | 2.34 | −1.51 1.57 0.86 | 0.12 |
| F83 | 2.38 | 0.80 −0.68 −2.14 | 0.20 |
| F64 | 2.47 | 1.45 1.86 −0.73 | 0.21 |
| F42 | 2.59 | −2.49 −0.29 −0.67 | 0.68 |
| F59 | 2.83 | −1.15 1.57 −2.06 | 0.31 |
| F74 | 3.30 | 3.13 −0.66 −0.81 | 0.04 |
| F79 | 3.43 | −0.21 −0.76 3.34 | 0.68 |
| Pb117 | 3.61 | −2.36 −0.13 −2.73 | 0.23 |
| F94 | 3.61 | −1.53 −2.06 −2.54 | 0.36 |
| V104 | 3.73 | 1.23 0.56 3.48 | 0.30 |
| F81 | 3.81 | 0.68 −3.42 −1.52 | 0.29 |
| Dy112 | 4.51 | −1.16 −2.75 3.38 | 0.31 |
| F51 | 4.97 | −4.47 −0.47 −2.13 | 0.31 |
| F84 | 5.32 | 1.03 0.37 5.20 | 0.64 |
| F52 | 6.40 | −3.31 0.41 5.46 | 0.40 |
| F27 | 6.46 | 2.50 −5.65 −1.88 | 0.36 |

These pairs are much closer than any of their kind in the perfect crystal: F–F at 1.43 Å.

VASP's levels round the last filled one were these, in eV.

```
 k-point     1 :       0.2300   -0.2300    0.2920
  band No.  band energies     occupation
    459      -2.4824      2.00000
    460      -2.4488      2.00000
    461      -2.3730      2.00000
    462      -2.3243      2.00000
    463      -2.2874      2.00000
    464      -2.2239      2.00000
    465      -0.0586      0.00000
    466       0.0392      0.00000
    467       0.1448      0.00000
    468       0.1792      0.00000
    469       0.2092      0.00000
    470       0.2957      0.00000
```

The mean potential at the atoms differs from the perfect cell's so that +0.171 eV is added to each, and the perfect cell's highest filled level, −2.440 eV, is taken away. The shares are from VASP's projections on the atoms.

| Band | Level (eV) | Filling | Atoms spanned | Largest shares |
|---|---|---|---|---|
| 459 | 0.13 | 1.00 | 4.7 | F21 42%, F30 10%, F83 10% |
| 460 | 0.16 | 1.00 | 4 | F21 44%, F85 23%, F83 7% |
| 461 | 0.24 | 1.00 | 3.3 | F85 52%, F83 12%, F59 10% |
| 462 | 0.29 | 1.00 | 3.5 | F83 49%, F21 19%, F57 8% |
| 463 | 0.32 | 1.00 | 3.2 | F83 45%, F85 32%, F21 4% |
| 464 | 0.39 | 1.00 | 3.8 | F54 38%, F42 34%, F51 6% |
| 465 | 2.55 | 0.00 | 1.6 | V98 79%, F18 5%, F8 4% |
| 466 | 2.65 | 0.00 | 1.5 | V98 80%, F20 7%, F12 5% |
| 467 | 2.76 | 0.00 | 1.7 | V98 77%, F20 7%, F18 6% |

VASP's potentials at the atoms were these, in eV.

```
       1 -83.3969       2 -82.3779       3 -83.9663       4 -82.6822       5 -82.9738
       6 -83.3228       7 -83.0377       8 -84.1559       9 -82.9284      10 -82.9998
      11 -83.9134      12 -84.1867      13 -83.8975      14 -83.4190      15 -83.9638
      16 -83.8912      17 -83.0666      18 -84.3273      19 -83.0309      20 -84.4966
      21 -82.2157      22 -83.4900      23 -83.4324      24 -83.4660      25 -82.8703
      26 -83.8963      27 -82.9368      28 -83.1675      29 -83.4751      30 -82.6385
      31 -83.9259      32 -82.8636      33 -83.3248      34 -82.0680      35 -84.0467
      36 -82.7361      37 -83.0819      38 -83.3042      39 -83.1722      40 -84.3259
      41 -83.0159      42 -82.6171      43 -84.1228      44 -83.7710      45 -83.7986
      46 -82.8242      47 -83.7808      48 -83.7568      49 -82.6889      50 -84.2757
      51 -82.6106      52 -84.3477      53 -82.4204      54 -82.3242      55 -83.3963
      56 -83.4885      57 -82.8066      58 -83.9771      59 -82.5498      60 -83.3294
      61 -83.5916      62 -82.7313      63 -83.8487      64 -82.6729      65 -83.4060
      66 -85.5870      67 -84.0213      68 -83.2631      69 -83.6140      70 -83.4556
      71 -83.1353      72 -83.7043      73 -85.8598      74 -82.7509      75 -83.9546
      76 -83.4415      77 -83.5540      78 -83.0531      79 -83.3331      80 -83.9157
      81 -83.4929      82 -84.0882      83 -82.1369      84 -83.5135      85 -82.1185
      86 -83.1034      87 -83.4785      88 -83.5658      89 -82.9813      90 -84.0235
      91 -82.9585      92 -83.2501      93 -83.5309      94 -82.7931      95 -83.7734
      96 -83.5163      97 -61.3914      98 -61.9558      99 -61.2202     100 -61.3224
     101 -61.7804     102 -61.3239     103 -61.4413     104 -61.3452     105 -61.2567
     106 -41.0838     107 -40.7257     108 -40.6598     109 -40.9190     110 -40.5869
     111 -40.5906     112 -41.3486     113 -40.8961     114-102.6528     115-102.7418
     116-102.7347     117-102.5054     118-103.4066     119-102.4419
```

The point-charge model gives +0.205 eV for the images. Beyond 4.89 Å the 76 far atoms' potentials differ from the model's by +0.099 V, with a scatter of 0.217 V. So E_corr = 0.205 − (−1)(0.099) = +0.304 eV.

E_defect − E_perfect = −1345.3370 − (−1395.0920) = 49.755 eV.

With the second sampling of k the same atoms gave this.

```
   1 F= -.13453421E+04 E0= -.13453421E+04  d E =-.289741E-22
```

There the difference is −1345.3421 − (−1395.0995) = 49.757 eV. The error bar is √(0.002² + 0.217² + 0.002²), which is rounded to 0.22 eV.

Against the pure elements, with E_F = 0, E_f = 49.755 + (0.304) + (−31.730) + (−1)(−3.512) = 21.84 ± 0.22 eV. It becomes 21.84 + (−18.15) = 3.69 eV when F-rich and 21.84 + (−15.56) = 6.28 eV when F-poor. The first start shown for this charge has a formation energy lower by 0.056 eV, and that one counts.

##### Charge −1, another start

VASP printed this energy after each step of the relaxation, in eV, and then these last iterations.

```
   1 F= -.13430741E+04 E0= -.13430702E+04  d E =-.776683E-02  mag=     2.0000
   1 F= -.13436620E+04 E0= -.13436605E+04  d E =-.134366E+04  mag=     2.0000
   2 F= -.13446048E+04 E0= -.13446048E+04  d E =-.134460E+04  mag=     2.0000
   3 F= -.13446906E+04 E0= -.13446906E+04  d E =-.134469E+04  mag=     2.0000
   4 F= -.13448769E+04 E0= -.13448769E+04  d E =-.134488E+04  mag=     2.0000
   5 F= -.13449027E+04 E0= -.13449027E+04  d E =-.134490E+04  mag=     2.0000
   6 F= -.13449370E+04 E0= -.13449370E+04  d E =-.134494E+04  mag=     2.0000
   7 F= -.13449478E+04 E0= -.13449478E+04  d E =-.134495E+04  mag=     2.0000
   8 F= -.13449627E+04 E0= -.13449627E+04  d E =-.134496E+04  mag=     2.0000
   9 F= -.13449412E+04 E0= -.13449412E+04  d E =-.134494E+04  mag=     2.0000
  10 F= -.13449838E+04 E0= -.13449838E+04  d E =-.134498E+04  mag=     2.0000
  11 F= -.13449659E+04 E0= -.13449659E+04  d E =-.134497E+04  mag=     2.0000
  12 F= -.13449911E+04 E0= -.13449911E+04  d E =-.134499E+04  mag=     2.0000
  13 F= -.13449925E+04 E0= -.13449925E+04  d E =-.134499E+04  mag=     2.0000
  14 F= -.13449950E+04 E0= -.13449950E+04  d E =-.134500E+04  mag=     2.0000
  15 F= -.13449978E+04 E0= -.13449978E+04  d E =-.134500E+04  mag=     2.0000
  16 F= -.13450015E+04 E0= -.13450015E+04  d E =-.134500E+04  mag=     2.0000
  17 F= -.13450059E+04 E0= -.13450059E+04  d E =-.134501E+04  mag=     2.0000
  18 F= -.13450116E+04 E0= -.13450116E+04  d E =-.134501E+04  mag=     2.0000
  19 F= -.13450159E+04 E0= -.13450159E+04  d E =-.134502E+04  mag=     2.0000
  20 F= -.13450157E+04 E0= -.13450157E+04  d E =-.134502E+04  mag=     2.0000
  21 F= -.13450212E+04 E0= -.13450212E+04  d E =-.134502E+04  mag=     2.0000
  22 F= -.13450133E+04 E0= -.13450133E+04  d E =-.134501E+04  mag=     2.0000
  23 F= -.13450263E+04 E0= -.13450263E+04  d E =-.134503E+04  mag=     2.0000
  24 F= -.13450265E+04 E0= -.13450265E+04  d E =-.134503E+04  mag=     2.0000
  25 F= -.13450236E+04 E0= -.13450236E+04  d E =-.134502E+04  mag=     2.0000
  26 F= -.13450253E+04 E0= -.13450253E+04  d E =-.134503E+04  mag=     2.0000
  27 F= -.13450132E+04 E0= -.13450132E+04  d E =-.134501E+04  mag=     2.0000
  28 F= -.13450291E+04 E0= -.13450291E+04  d E =-.134503E+04  mag=     2.0000
  29 F= -.13450265E+04 E0= -.13450265E+04  d E =-.134503E+04  mag=     2.0000
  30 F= -.13450278E+04 E0= -.13450278E+04  d E =-.134503E+04  mag=     2.0000
   1 F= -.13450296E+04 E0= -.13450296E+04  d E =-.418378E-11  mag=     2.0000

       N       E                     dE             d eps       ncg     rms          rms(c)
DAV:   1    -0.134502955870E+04   -0.13450E+04   -0.33047E-04  1050   0.398E-02    0.263E-02
DAV:   2    -0.134502956678E+04   -0.80818E-05   -0.94131E-05   990   0.265E-02    0.146E-02
DAV:   3    -0.134502957095E+04   -0.41686E-05   -0.36538E-05   960   0.143E-02
   1 F= -.13450296E+04 E0= -.13450296E+04  d E =-.418378E-11  mag=     2.0000

  free  energy   TOTEN  =     -1345.02957095 eV
  energy  without entropy=    -1345.02957095  energy(sigma->0) =    -1345.02957095
```

It has 2 holes more than the nominal charges would give. It started from the perfect crystal's positions, with the bonds round one or two ions bent to hold the extra charge, slightly shaken. In 32 steps F fell by 1.96 eV, E0 ended at −1345.0296 eV, and the largest force ended at 0.124 eV/Å. The cell's moment is 2.00 μB. The relaxation and the second sampling of k took 88 min of wall time on 60 CPU cores.

Its atoms are F 1 to 96, V 97 to 105, Dy 106 to 113 and Pb 114 to 119. These are the relaxed atoms nearest to the defect, and any others that moved far or hold much spin, with the moments that VASP found in their spheres.

| Atom | From the defect (Å) | Offset x, y, z (Å) | Moved (Å) | Moment (μB) |
|---|---|---|---|---|
| F42 | 1.74 | −1.45 −0.14 −0.95 | 0.71 | 0.62 |
| F73 | 2.05 | 0.74 −1.85 0.48 | 0.40 | 0.37 |
| F77 | 2.10 | 0.87 0.51 1.84 | 0.17 | 0.00 |
| F66 | 2.19 | −1.00 −1.49 1.26 | 0.44 | 0.56 |
| F83 | 2.36 | 0.86 −0.64 −2.10 | 0.14 | 0.00 |
| F54 | 2.37 | −1.54 1.59 0.84 | 0.17 | 0.00 |
| F64 | 2.62 | 1.52 2.02 −0.66 | 0.31 | 0.00 |
| F59 | 2.82 | −1.19 1.52 −2.06 | 0.33 | 0.28 |
| F74 | 3.38 | 3.20 −0.70 −0.83 | 0.06 | 0.00 |
| F94 | 3.73 | −1.44 −2.10 −2.71 | 0.18 | 0.00 |
| Pb117 | 3.80 | −2.30 −0.23 −3.02 | 0.16 | −0.01 |
| V104 | 3.81 | 1.23 0.66 3.54 | 0.23 | 0.00 |
| F79 | 3.83 | −0.23 −0.56 3.78 | 0.20 | 0.00 |
| F46 | 3.87 | −0.42 3.81 −0.59 | 0.10 | 0.00 |

These pairs are much closer than any of their kind in the perfect crystal: F–F at 1.94 Å and F–F at 2.02 Å.

VASP's levels round the last filled one were these, in eV.

```
 spin component 1
 k-point     1 :       0.2300   -0.2300    0.2920
  band No.  band energies     occupation
    460      -2.5942      1.00000
    461      -2.5653      1.00000
    462      -2.5422      1.00000
    463      -2.4604      1.00000
    464      -2.3733      1.00000
    465      -2.3524      1.00000
    466       0.2173      0.00000
    467       0.2682      0.00000
    468       0.2869      0.00000
    469       0.2971      0.00000
    470       0.3167      0.00000
    471       0.3437      0.00000
 spin component 2
 k-point     1 :       0.2300   -0.2300    0.2920
  band No.  band energies     occupation
    458      -2.5898      1.00000
    459      -2.5603      1.00000
    460      -2.5390      1.00000
    461      -2.4052      1.00000
    462      -2.3668      1.00000
    463      -2.3327      1.00000
    464      -1.1465      0.00000
    465      -0.4422      0.00000
    466       0.2176      0.00000
    467       0.2687      0.00000
    468       0.2881      0.00000
    469       0.2972      0.00000
```

The mean potential at the atoms differs from the perfect cell's so that +0.168 eV is added to each, and the perfect cell's highest filled level, −2.440 eV, is taken away. The shares are from VASP's projections on the atoms.

| Spin | Band | Level (eV) | Filling | Atoms spanned | Largest shares |
|---|---|---|---|---|---|
| up | 463 | 0.15 | 1.00 | 2 | F54 70%, F4 9%, F32 4% |
| up | 464 | 0.24 | 1.00 | 2 | F83 70%, F21 7%, F70 5% |
| up | 465 | 0.26 | 1.00 | 2 | F83 69%, F57 10%, F21 8% |
| up | 466 | 2.83 | 0.00 | 2.2 | V98 65%, V101 16%, F8 4% |
| down | 461 | 0.20 | 1.00 | 2.1 | F54 67%, F4 8%, F42 6% |
| down | 462 | 0.24 | 1.00 | 2.2 | F83 67%, F21 7%, F70 4% |
| down | 463 | 0.28 | 1.00 | 2.1 | F83 69%, F57 9%, F21 6% |
| down | 464 | 1.46 | 0.00 | 2 | F42 64%, F59 29% |
| down | 465 | 2.17 | 0.00 | 2.3 | F66 55%, F73 35% |

VASP's potentials at the atoms were these, in eV.

```
       1 -83.5661       2 -82.1744       3 -83.8526       4 -82.6935       5 -82.9606
       6 -83.6045       7 -83.0214       8 -84.0767       9 -82.9299      10 -83.1594
      11 -83.8643      12 -83.7875      13 -83.6731      14 -83.1793      15 -83.7143
      16 -84.2356      17 -83.1027      18 -84.1498      19 -83.0989      20 -84.2204
      21 -82.3432      22 -83.2418      23 -83.7096      24 -83.4107      25 -83.2601
      26 -84.1795      27 -83.1616      28 -83.0878      29 -83.4289      30 -82.6366
      31 -83.9458      32 -82.9033      33 -83.6382      34 -82.1821      35 -83.8614
      36 -82.8068      37 -83.0949      38 -83.5631      39 -83.0903      40 -84.1315
      41 -82.9356      42 -84.3206      43 -83.9473      44 -83.6847      45 -83.7206
      46 -82.8955      47 -83.6708      48 -84.3398      49 -82.9017      50 -84.2087
      51 -83.3721      52 -84.2685      53 -82.3572      54 -82.3392      55 -83.7904
      56 -83.4259      57 -82.8741      58 -84.2648      59 -83.8599      60 -83.1480
      61 -83.3932      62 -82.9443      63 -84.0782      64 -82.6560      65 -83.3712
      66 -83.4207      67 -83.9329      68 -82.9170      69 -83.3439      70 -83.4520
      71 -83.0447      72 -83.6052      73 -83.4886      74 -82.7524      75 -83.8644
      76 -83.2469      77 -83.3243      78 -83.1544      79 -83.1655      80 -83.9456
      81 -83.2911      82 -83.8698      83 -82.1517      84 -83.2755      85 -82.6979
      86 -83.0304      87 -83.5086      88 -83.4695      89 -83.2150      90 -84.0469
      91 -82.9349      92 -83.1778      93 -83.4532      94 -83.2333      95 -84.1150
      96 -83.1947      97 -61.6140      98 -61.7040      99 -61.1903     100 -61.6424
     101 -61.6890     102 -61.2021     103 -61.4522     104 -61.1790     105 -61.2014
     106 -40.9123     107 -40.8618     108 -40.6119     109 -40.8668     110 -40.8835
     111 -40.8138     112 -41.0922     113 -40.9493     114-102.6508     115-102.8527
     116-102.8018     117-103.0252     118-103.0523     119-102.4675
```

The point-charge model gives +0.205 eV for the images. Beyond 4.89 Å the 78 far atoms' potentials differ from the model's by +0.116 V, with a scatter of 0.147 V. So E_corr = 0.205 − (−1)(0.116) = +0.321 eV.

E_defect − E_perfect = −1345.0296 − (−1395.0920) = 50.062 eV.

With the second sampling of k the same atoms gave this.

```
   1 F= -.13450368E+04 E0= -.13450368E+04  d E =-.188622E-11  mag=     2.0000
```

There the difference is −1345.0368 − (−1395.0995) = 50.063 eV. The error bar is √(0.000² + 0.147² + 0.003²), which is rounded to 0.15 eV.

Against the pure elements, with E_F = 0, E_f = 50.062 + (0.321) + (−31.730) + (−1)(−3.512) = 22.16 ± 0.15 eV. It becomes 22.16 + (−18.15) = 4.01 eV when F-rich and 22.16 + (−15.56) = 6.60 eV when F-poor. The first start shown for this charge has a formation energy lower by 0.381 eV, and that one counts.

##### Charge −2

VASP printed this energy after each step of the relaxation, in eV, and then these last iterations.

```
   1 F= -.13445365E+04 E0= -.13445343E+04  d E =-.434771E-02  mag=     1.0000
   1 F= -.13457261E+04 E0= -.13457261E+04  d E =-.134573E+04  mag=     1.0000
   2 F= -.13467315E+04 E0= -.13467315E+04  d E =-.134673E+04  mag=     1.0000
   3 F= -.13468433E+04 E0= -.13468433E+04  d E =-.134684E+04  mag=     1.0000
   4 F= -.13469871E+04 E0= -.13469871E+04  d E =-.134699E+04  mag=     1.0000
   5 F= -.13470054E+04 E0= -.13470054E+04  d E =-.134701E+04  mag=     1.0000
   6 F= -.13470524E+04 E0= -.13470524E+04  d E =-.134705E+04  mag=     1.0000
   7 F= -.13470732E+04 E0= -.13470732E+04  d E =-.134707E+04  mag=     1.0000
   8 F= -.13470922E+04 E0= -.13470922E+04  d E =-.134709E+04  mag=     1.0000
   9 F= -.13471144E+04 E0= -.13471144E+04  d E =-.134711E+04  mag=     1.0000
  10 F= -.13471237E+04 E0= -.13471237E+04  d E =-.134712E+04  mag=     1.0000
  11 F= -.13471321E+04 E0= -.13471321E+04  d E =-.134713E+04  mag=     1.0000
  12 F= -.13471360E+04 E0= -.13471360E+04  d E =-.134714E+04  mag=     1.0000
  13 F= -.13471399E+04 E0= -.13471399E+04  d E =-.134714E+04  mag=     1.0000
  14 F= -.13471398E+04 E0= -.13471398E+04  d E =-.134714E+04  mag=     1.0000
  15 F= -.13471427E+04 E0= -.13471427E+04  d E =-.134714E+04  mag=     1.0000
  16 F= -.13471430E+04 E0= -.13471430E+04  d E =-.134714E+04  mag=     1.0000
  17 F= -.13471439E+04 E0= -.13471439E+04  d E =-.134714E+04  mag=     1.0000
  18 F= -.13471437E+04 E0= -.13471437E+04  d E =-.134714E+04  mag=     1.0000
  19 F= -.13471457E+04 E0= -.13471457E+04  d E =-.134715E+04  mag=     1.0000
   1 F= -.13471466E+04 E0= -.13471466E+04  d E =-.823740E-36  mag=     1.0000

       N       E                     dE             d eps       ncg     rms          rms(c)
DAV:   1    -0.134714656337E+04   -0.13471E+04   -0.26804E-04  1080   0.321E-02    0.280E-02
DAV:   2    -0.134714656918E+04   -0.58155E-05   -0.75390E-05  1050   0.239E-02    0.108E-02
DAV:   3    -0.134714657226E+04   -0.30753E-05   -0.27532E-05  1050   0.124E-02    0.144E-02
DAV:   4    -0.134714657386E+04   -0.16020E-05   -0.16647E-05  1050   0.113E-02
   1 F= -.13471466E+04 E0= -.13471466E+04  d E =-.823740E-36  mag=     1.0000

  free  energy   TOTEN  =     -1347.14657386 eV
  energy  without entropy=    -1347.14657386  energy(sigma->0) =    -1347.14657386
```

It has 1 hole more than the nominal charges would give. It started from the perfect crystal's positions, with the bonds round one or two ions bent to hold the extra charge, slightly shaken. In 21 steps F fell by 2.61 eV, E0 ended at −1347.1466 eV, and the largest force ended at 0.078 eV/Å. The cell's moment is 1.00 μB. The relaxation and the second sampling of k took 61 min of wall time on 60 CPU cores.

Its atoms are F 1 to 96, V 97 to 105, Dy 106 to 113 and Pb 114 to 119. These are the relaxed atoms nearest to the defect, and any others that moved far or hold much spin, with the moments that VASP found in their spheres.

| Atom | From the defect (Å) | Offset x, y, z (Å) | Moved (Å) | Moment (μB) |
|---|---|---|---|---|
| F77 | 2.12 | 0.92 0.47 1.85 | 0.14 | 0.00 |
| F73 | 2.18 | 0.88 −1.92 0.56 | 0.34 | 0.38 |
| F66 | 2.18 | −0.89 −1.54 1.26 | 0.50 | 0.54 |
| F83 | 2.28 | 0.83 −0.64 −2.02 | 0.08 | 0.00 |
| F54 | 2.32 | −1.48 1.59 0.83 | 0.11 | 0.00 |
| F64 | 2.51 | 1.49 1.91 −0.68 | 0.19 | 0.00 |
| F42 | 2.62 | −2.53 −0.26 −0.67 | 0.74 | 0.00 |
| F59 | 2.83 | −1.13 1.58 −2.06 | 0.32 | 0.00 |
| F74 | 3.38 | 3.21 −0.69 −0.81 | 0.08 | 0.00 |
| Pb117 | 3.58 | −2.35 −0.15 −2.70 | 0.25 | 0.00 |
| F94 | 3.61 | −1.50 −2.08 −2.55 | 0.36 | 0.00 |
| V104 | 3.82 | 1.27 0.60 3.56 | 0.20 | 0.00 |
| F79 | 3.84 | −0.18 −0.63 3.78 | 0.23 | 0.00 |
| Pb119 | 3.85 | 2.63 −0.24 −2.81 | 0.17 | 0.00 |
| F51 | 4.98 | −4.46 −0.55 −2.14 | 0.30 | 0.00 |
| F52 | 6.34 | −3.30 0.46 5.40 | 0.36 | 0.00 |

These pairs are much closer than any of their kind in the perfect crystal: F–F at 1.94 Å.

VASP's levels round the last filled one were these, in eV.

```
 spin component 1
 k-point     1 :       0.2300   -0.2300    0.2920
  band No.  band energies     occupation
    460      -2.5265      1.00000
    461      -2.5005      1.00000
    462      -2.4129      1.00000
    463      -2.3550      1.00000
    464      -2.3264      1.00000
    465      -2.1968      1.00000
    466       0.0535      0.00000
    467       0.1169      0.00000
    468       0.1376      0.00000
    469       0.1639      0.00000
    470       0.2033      0.00000
    471       0.2431      0.00000
 spin component 2
 k-point     1 :       0.2300   -0.2300    0.2920
  band No.  band energies     occupation
    459      -2.5249      1.00000
    460      -2.4983      1.00000
    461      -2.4093      1.00000
    462      -2.3538      1.00000
    463      -2.3128      1.00000
    464      -2.1958      1.00000
    465      -0.4158      0.00000
    466       0.0539      0.00000
    467       0.1172      0.00000
    468       0.1381      0.00000
    469       0.1693      0.00000
    470       0.2035      0.00000
```

The mean potential at the atoms differs from the perfect cell's so that +0.146 eV is added to each, and the perfect cell's highest filled level, −2.440 eV, is taken away. The shares are from VASP's projections on the atoms.

| Spin | Band | Level (eV) | Filling | Atoms spanned | Largest shares |
|---|---|---|---|---|---|
| up | 462 | 0.17 | 1.00 | 4.8 | F85 41%, F59 11%, F54 11% |
| up | 463 | 0.23 | 1.00 | 3 | F83 56%, F21 13%, F85 6% |
| up | 464 | 0.26 | 1.00 | 2.9 | F83 55%, F85 14%, F21 10% |
| up | 465 | 0.39 | 1.00 | 3.5 | F42 38%, F54 36%, F51 9% |
| up | 466 | 2.64 | 0.00 | 1.9 | V98 72%, V101 8%, F8 5% |
| up | 467 | 2.70 | 0.00 | 2 | V98 69%, V101 11%, F20 5% |
| up | 468 | 2.72 | 0.00 | 2.1 | V101 67%, V98 13%, F40 5% |
| up | 469 | 2.75 | 0.00 | 1.9 | V101 72%, V98 8%, F40 5% |
| down | 461 | 0.18 | 1.00 | 4.9 | F85 41%, F59 11%, F54 10% |
| down | 462 | 0.23 | 1.00 | 3 | F83 55%, F21 14%, F85 5% |
| down | 463 | 0.27 | 1.00 | 2.8 | F83 57%, F85 13%, F21 9% |
| down | 464 | 0.39 | 1.00 | 3.5 | F42 38%, F54 36%, F51 9% |
| down | 465 | 2.17 | 0.00 | 2.4 | F66 54%, F73 36% |
| down | 466 | 2.64 | 0.00 | 1.8 | V98 73%, V101 8%, F8 5% |
| down | 467 | 2.70 | 0.00 | 2 | V98 69%, V101 11%, F20 5% |
| down | 468 | 2.72 | 0.00 | 2.2 | V101 65%, V98 14%, F40 5% |
| down | 469 | 2.75 | 0.00 | 1.9 | V101 72%, V98 8%, F40 5% |

VASP's potentials at the atoms were these, in eV.

```
       1 -83.5051       2 -82.2973       3 -84.0012       4 -82.7232       5 -83.0086
       6 -83.4471       7 -83.1457       8 -84.2285       9 -83.0009      10 -83.0679
      11 -83.9778      12 -83.9846      13 -83.8638      14 -83.1716      15 -83.8817
      16 -84.0058      17 -83.1101      18 -84.3014      19 -83.0560      20 -84.3898
      21 -82.2494      22 -83.1664      23 -83.5633      24 -83.5459      25 -82.9082
      26 -83.9939      27 -82.9960      28 -83.2480      29 -83.5354      30 -82.7130
      31 -84.0035      32 -82.9555      33 -83.4161      34 -82.1155      35 -84.0191
      36 -82.7601      37 -83.0967      38 -83.4301      39 -83.2311      40 -84.2916
      41 -83.0147      42 -82.5601      43 -84.0627      44 -83.8340      45 -83.8370
      46 -82.8938      47 -83.8059      48 -83.8363      49 -82.7328      50 -84.3275
      51 -82.5425      52 -84.3915      53 -82.4189      54 -82.3409      55 -83.4828
      56 -83.5564      57 -82.8875      58 -84.0576      59 -82.5788      60 -83.2803
      61 -83.5492      62 -82.8423      63 -83.9669      64 -82.6837      65 -83.5005
      66 -83.3539      67 -84.0737      68 -82.9269      69 -83.3836      70 -83.5641
      71 -83.1927      72 -83.7197      73 -83.4793      74 -82.8119      75 -84.0010
      76 -83.3068      77 -83.3882      78 -83.0997      79 -83.2747      80 -84.0066
      81 -83.2395      82 -83.9057      83 -82.1701      84 -83.3558      85 -82.2110
      86 -83.1303      87 -83.5948      88 -83.5911      89 -83.0444      90 -84.1113
      91 -82.9949      92 -83.3068      93 -83.5833      94 -82.8197      95 -83.8772
      96 -83.2087      97 -61.5039      98 -61.8644      99 -61.3116     100 -61.4221
     101 -61.8207     102 -61.3378     103 -61.5399     104 -61.2424     105 -61.3362
     106 -40.9983     107 -40.7741     108 -40.6971     109 -40.9707     110 -40.6763
     111 -40.6694     112 -41.1924     113 -40.9298     114-102.7176     115-102.8046
     116-102.7954     117-102.5651     118-103.0682     119-102.5160
```

The point-charge model gives +0.821 eV for the images. Beyond 4.89 Å the 79 far atoms' potentials differ from the model's by +0.049 V, with a scatter of 0.192 V. So E_corr = 0.821 − (−2)(0.049) = +0.919 eV.

E_defect − E_perfect = −1347.1466 − (−1395.0920) = 47.945 eV.

With the second sampling of k the same atoms gave this.

```
   1 F= -.13471536E+04 E0= -.13471536E+04  d E =-.450484E-47  mag=     1.0000
```

There the difference is −1347.1536 − (−1395.0995) = 47.946 eV. The error bar is √(0.001² + 0.384² + 0.001²), which is rounded to 0.39 eV.

Against the pure elements, with E_F = 0, E_f = 47.945 + (0.919) + (−31.730) + (−2)(−3.512) = 24.16 ± 0.39 eV. It becomes 24.16 + (−18.15) = 6.01 eV when F-rich and 24.16 + (−15.56) = 8.60 eV when F-poor.

Another start, from the atoms of charge −1, ended at nearly the same energy, in 65 min of wall time on 60 CPU cores.

```
1 F= -.13471400E+04 E0= -.13471400E+04  d E =-.826352E-35  mag=     1.0000
```

##### Charge −3

VASP printed this energy after each step of the relaxation, in eV, and then these last iterations.

```
   1 F= -.13450773E+04 E0= -.13450764E+04  d E =-.195573E-02
   1 F= -.13472349E+04 E0= -.13472349E+04  d E =-.134723E+04
   2 F= -.13478741E+04 E0= -.13478741E+04  d E =-.134787E+04
   3 F= -.13480207E+04 E0= -.13480207E+04  d E =-.134802E+04
   4 F= -.13481517E+04 E0= -.13481517E+04  d E =-.134815E+04
   5 F= -.13481611E+04 E0= -.13481611E+04  d E =-.134816E+04
   6 F= -.13482012E+04 E0= -.13482012E+04  d E =-.134820E+04
   7 F= -.13482105E+04 E0= -.13482105E+04  d E =-.134821E+04
   8 F= -.13482191E+04 E0= -.13482191E+04  d E =-.134822E+04
   9 F= -.13482236E+04 E0= -.13482236E+04  d E =-.134822E+04
  10 F= -.13482338E+04 E0= -.13482338E+04  d E =-.134823E+04
  11 F= -.13482553E+04 E0= -.13482553E+04  d E =-.134826E+04
  12 F= -.13482632E+04 E0= -.13482632E+04  d E =-.134826E+04
  13 F= -.13482666E+04 E0= -.13482666E+04  d E =-.134827E+04
  14 F= -.13482647E+04 E0= -.13482647E+04  d E =-.134826E+04
  15 F= -.13482736E+04 E0= -.13482736E+04  d E =-.134827E+04
  16 F= -.13482774E+04 E0= -.13482774E+04  d E =-.134828E+04
  17 F= -.13482782E+04 E0= -.13482782E+04  d E =-.134828E+04
  18 F= -.13482790E+04 E0= -.13482790E+04  d E =-.134828E+04
  19 F= -.13482776E+04 E0= -.13482776E+04  d E =-.134828E+04
  20 F= -.13482812E+04 E0= -.13482812E+04  d E =-.134828E+04
  21 F= -.13482821E+04 E0= -.13482821E+04  d E =-.134828E+04
   1 F= -.13482829E+04 E0= -.13482829E+04  d E =-.626829E-39

       N       E                     dE             d eps       ncg     rms          rms(c)
DAV:   1    -0.134828286971E+04   -0.13483E+04   -0.17204E-04   540   0.268E-02    0.155E-02
DAV:   2    -0.134828287582E+04   -0.61140E-05   -0.46333E-05   525   0.200E-02    0.602E-03
DAV:   3    -0.134828287708E+04   -0.12585E-05   -0.19627E-05   525   0.101E-02    0.887E-03
DAV:   4    -0.134828287811E+04   -0.10310E-05   -0.11312E-05   525   0.931E-03
   1 F= -.13482829E+04 E0= -.13482829E+04  d E =-.626829E-39

  free  energy   TOTEN  =     -1348.28287811 eV
  energy  without entropy=    -1348.28287811  energy(sigma->0) =    -1348.28287811
```

At this charge every ion could keep its nominal one. It started from the perfect crystal's positions, slightly shaken. In 23 steps F fell by 3.21 eV, E0 ended at −1348.2829 eV, and the largest force ended at 0.069 eV/Å. Its electrons are even in number, and this run had no unpaired spins. The relaxation and the second sampling of k took 41 min of wall time on 60 CPU cores.

Its atoms are F 1 to 96, V 97 to 105, Dy 106 to 113 and Pb 114 to 119. These are the relaxed atoms nearest to the defect, and any others that moved far.

| Atom | From the defect (Å) | Offset x, y, z (Å) | Moved (Å) |
|---|---|---|---|
| F77 | 2.13 | 0.86 0.45 1.90 | 0.21 |
| F73 | 2.27 | 0.99 −1.98 0.51 | 0.25 |
| F83 | 2.31 | 0.86 −0.64 −2.04 | 0.07 |
| F54 | 2.35 | −1.51 1.58 0.85 | 0.15 |
| F66 | 2.43 | −1.39 −1.24 1.56 | 0.38 |
| F64 | 2.51 | 1.50 1.89 −0.69 | 0.20 |
| F42 | 2.62 | −2.51 −0.30 −0.68 | 0.72 |
| F59 | 2.81 | −1.12 1.56 −2.06 | 0.29 |
| F74 | 3.45 | 3.26 −0.72 −0.85 | 0.12 |
| Pb117 | 3.58 | −2.34 −0.17 −2.70 | 0.24 |
| F94 | 3.62 | −1.45 −2.09 −2.58 | 0.31 |
| V104 | 3.85 | 1.26 0.59 3.59 | 0.17 |
| F46 | 3.86 | −0.33 3.81 −0.56 | 0.12 |
| Pb119 | 3.89 | 2.67 −0.25 −2.83 | 0.14 |

VASP's levels round the last filled one were these, in eV.

```
 k-point     1 :       0.2300   -0.2300    0.2920
  band No.  band energies     occupation
    460      -2.3983      2.00000
    461      -2.2546      2.00000
    462      -2.1915      2.00000
    463      -1.7140      2.00000
    464      -1.3820      2.00000
    465      -1.3083      2.00000
    466       0.1414      0.00000
    467       0.1762      0.00000
    468       0.2144      0.00000
    469       0.2329      0.00000
    470       0.2848      0.00000
    471       0.3143      0.00000
```

The mean potential at the atoms differs from the perfect cell's so that +0.118 eV is added to each, and the perfect cell's highest filled level, −2.440 eV, is taken away. The shares are from VASP's projections on the atoms.

| Band | Level (eV) | Filling | Atoms spanned | Largest shares |
|---|---|---|---|---|
| 460 | 0.16 | 1.00 | 2.3 | F73 64%, F69 8%, F83 7% |
| 461 | 0.30 | 1.00 | 3.6 | F54 38%, F42 35%, F51 8% |
| 462 | 0.37 | 1.00 | 2.7 | F73 52%, F83 31%, F68 5% |
| 463 | 0.84 | 1.00 | 2 | F66 66%, Dy112 23%, F42 4% |
| 464 | 1.18 | 1.00 | 1.4 | F66 86%, Dy112 4%, F36 3% |
| 465 | 1.25 | 1.00 | 1.6 | F66 79%, F73 10%, Dy112 4% |
| 466 | 2.70 | 0.00 | 1.7 | V98 76%, F8 6%, V101 5% |
| 467 | 2.73 | 0.00 | 1.8 | V98 74%, V101 5%, F20 5% |
| 468 | 2.77 | 0.00 | 1.8 | V98 75%, F18 6%, F20 5% |

VASP's potentials at the atoms were these, in eV.

```
       1 -83.6122       2 -82.2525       3 -84.0451       4 -82.7405       5 -83.0406
       6 -83.5630       7 -83.2494       8 -84.2912       9 -83.0624      10 -83.1379
      11 -84.0554      12 -83.8860      13 -83.8329      14 -82.9126      15 -83.8342
      16 -84.1267      17 -83.1620      18 -84.2940      19 -83.1392      20 -84.3876
      21 -82.3605      22 -83.2201      23 -83.7161      24 -83.4725      25 -82.9760
      26 -84.1270      27 -83.0897      28 -83.3489      29 -83.6133      30 -82.7901
      31 -84.1021      32 -82.9982      33 -83.5572      34 -82.1587      35 -84.0184
      36 -82.6775      37 -83.0697      38 -83.5825      39 -83.2118      40 -84.0250
      41 -83.0412      42 -82.6244      43 -83.9290      44 -83.8853      45 -83.7676
      46 -82.9820      47 -83.6917      48 -84.0108      49 -82.7501      50 -84.2302
      51 -82.5686      52 -84.2599      53 -82.5193      54 -82.3695      55 -83.6269
      56 -83.6547      57 -82.9935      58 -84.1797      59 -82.6688      60 -83.2778
      61 -83.5160      62 -82.9509      63 -84.0964      64 -82.7664      65 -83.6120
      66 -80.5222      67 -83.8214      68 -82.7207      69 -82.9435      70 -83.6446
      71 -83.1502      72 -83.6503      73 -82.0052      74 -82.8935      75 -83.9399
      76 -83.1968      77 -83.3135      78 -83.0987      79 -83.2203      80 -84.1305
      81 -82.9985      82 -83.7327      83 -82.2086      84 -83.2199      85 -82.3324
      86 -83.1793      87 -83.6964      88 -83.5708      89 -83.1232      90 -84.2123
      91 -83.0582      92 -83.2209      93 -83.5250      94 -82.8617      95 -84.0307
      96 -83.0819      97 -61.6235      98 -61.8103      99 -61.3980     100 -61.5666
     101 -61.7015     102 -61.3288     103 -61.6406     104 -61.1519     105 -61.2802
     106 -40.9489     107 -40.8188     108 -40.7430     109 -41.0216     110 -40.7677
     111 -40.7551     112 -40.4368     113 -40.9735     114-102.7751     115-102.9111
     116-102.8366     117-102.6683     118-102.7163     119-102.6218
```

The point-charge model gives +1.847 eV for the images. Beyond 4.89 Å the 78 far atoms' potentials differ from the model's by −0.001 V, with a scatter of 0.188 V. So E_corr = 1.847 − (−3)(−0.001) = +1.845 eV.

E_defect − E_perfect = −1348.2829 − (−1395.0920) = 46.809 eV.

With the second sampling of k the same atoms gave this.

```
   1 F= -.13482906E+04 E0= -.13482906E+04  d E =-.218068E-37
```

There the difference is −1348.2906 − (−1395.0995) = 46.809 eV. The error bar is √(0.000² + 0.564² + 0.001²), which is rounded to 0.57 eV.

Against the pure elements, with E_F = 0, E_f = 46.809 + (1.845) + (−31.730) + (−3)(−3.512) = 27.46 ± 0.57 eV. It becomes 27.46 + (−18.15) = 9.31 eV when F-rich and 27.46 + (−15.56) = 11.90 eV when F-poor.

##### Its transition levels

Its lowest states cross where E_F = (20.37 − (19.00))/1 = 1.36 eV, from +1 to 0, E_F = (21.78 − (20.37))/1 = 1.42 eV, from 0 to −1, E_F = (24.16 − (21.78))/1 = 2.37 eV, from −1 to −2 and E_F = (27.46 − (24.16))/1 = 3.30 eV, from −2 to −3.

#### The Dy interstitial, from void 1

##### Charge +3

VASP printed this energy after each step of the relaxation, in eV, and then these last iterations.

```
   1 F= -.14366502E+04 E0= -.14366502E+04  d E =-.726285E-13
   1 F= -.14378203E+04 E0= -.14378203E+04  d E =-.143782E+04
   2 F= -.14384811E+04 E0= -.14384811E+04  d E =-.143848E+04
   3 F= -.14385983E+04 E0= -.14385983E+04  d E =-.143860E+04
   4 F= -.14387025E+04 E0= -.14387025E+04  d E =-.143870E+04
   5 F= -.14387164E+04 E0= -.14387164E+04  d E =-.143872E+04
   6 F= -.14387299E+04 E0= -.14387299E+04  d E =-.143873E+04
   7 F= -.14387340E+04 E0= -.14387340E+04  d E =-.143873E+04
   8 F= -.14387390E+04 E0= -.14387390E+04  d E =-.143874E+04
   9 F= -.14387433E+04 E0= -.14387433E+04  d E =-.143874E+04
  10 F= -.14387458E+04 E0= -.14387458E+04  d E =-.143875E+04
  11 F= -.14387220E+04 E0= -.14387220E+04  d E =-.143872E+04
  12 F= -.14387513E+04 E0= -.14387513E+04  d E =-.143875E+04
  13 F= -.14387465E+04 E0= -.14387465E+04  d E =-.143875E+04
  14 F= -.14387551E+04 E0= -.14387551E+04  d E =-.143876E+04
  15 F= -.14387586E+04 E0= -.14387586E+04  d E =-.143876E+04
  16 F= -.14387609E+04 E0= -.14387609E+04  d E =-.143876E+04
  17 F= -.14387645E+04 E0= -.14387645E+04  d E =-.143876E+04
  18 F= -.14387654E+04 E0= -.14387654E+04  d E =-.143877E+04
   1 F= -.14387665E+04 E0= -.14387665E+04  d E =-.529744E-35

       N       E                     dE             d eps       ncg     rms          rms(c)
DAV:   1    -0.143876647013E+04   -0.14388E+04   -0.27550E-04   600   0.296E-02    0.167E-02
DAV:   2    -0.143876647265E+04   -0.25171E-05   -0.44598E-05   540   0.170E-02    0.794E-03
DAV:   3    -0.143876647333E+04   -0.67928E-06   -0.13742E-05   495   0.885E-03    0.996E-03
DAV:   4    -0.143876647366E+04   -0.33030E-06   -0.78612E-06   495   0.717E-03
   1 F= -.14387665E+04 E0= -.14387665E+04  d E =-.529744E-35

  free  energy   TOTEN  =     -1438.76647366 eV
  energy  without entropy=    -1438.76647366  energy(sigma->0) =    -1438.76647366
```

At this charge every ion could keep its nominal one. It started from PET-OMat's structure, slightly shaken. In 20 steps F fell by 2.12 eV, E0 ended at −1438.7665 eV, and the largest force ended at 0.081 eV/Å. Its electrons are even in number, and this run had no unpaired spins. The relaxation and the second sampling of k took 30 min of wall time on 60 CPU cores.

Its atoms are F 1 to 96, V 97 to 105, Dy 106 to 115 and Pb 116 to 121. These are the relaxed atoms nearest to the defect, and any others that moved far.

| Atom | From the defect (Å) | Offset x, y, z (Å) | Moved (Å) |
|---|---|---|---|
| Dy115 (the defect's) | 0.00 | 0.00 0.00 0.00 |  |
| F92 | 2.18 | −0.80 −1.89 −0.75 | 0.82 |
| F15 | 2.23 | 0.71 −0.21 −2.11 | 0.17 |
| F88 | 2.29 | −0.46 2.21 −0.33 | 0.38 |
| F29 | 2.30 | 1.75 −1.46 0.30 | 0.38 |
| F80 | 2.31 | −0.42 −1.29 1.87 | 0.15 |
| F90 | 2.34 | −1.34 0.92 1.69 | 0.19 |
| F84 | 2.36 | −2.23 0.40 −0.67 | 0.66 |
| F31 | 2.37 | 1.04 0.64 2.03 | 0.24 |
| F20 | 2.41 | 2.16 0.94 −0.53 | 0.25 |
| V103 | 3.05 | −0.41 0.13 3.02 | 0.33 |
| F82 | 3.39 | −1.41 1.51 −2.69 | 0.15 |
| V98 | 3.41 | 2.33 0.90 −2.32 | 0.23 |
| F93 | 3.49 | −3.04 −1.57 0.69 | 0.18 |
| F76 | 3.59 | −2.08 −0.94 −2.78 | 0.42 |
| F43 | 4.13 | −2.67 3.08 0.68 | 0.39 |
| F24 | 4.68 | −1.78 −4.31 −0.36 | 0.58 |
| F3 | 4.70 | 3.04 −3.16 1.68 | 0.32 |
| F72 | 4.73 | −3.78 2.09 −1.93 | 0.34 |

These pairs are much closer than any of their kind in the perfect crystal: V–Dy at 3.05 Å.

VASP's levels round the last filled one were these, in eV.

```
 k-point     1 :       0.2300   -0.2300    0.2920
  band No.  band energies     occupation
    466      -2.1997      2.00000
    467      -2.1417      2.00000
    468      -2.0839      2.00000
    469      -2.0553      2.00000
    470      -2.0312      2.00000
    471      -2.0038      2.00000
    472      -0.0939      0.00000
    473      -0.0716      0.00000
    474      -0.0484      0.00000
    475      -0.0224      0.00000
    476       0.0006      0.00000
    477       0.0314      0.00000
```

The mean potential at the atoms differs from the perfect cell's so that −0.091 eV is added to each, and the perfect cell's highest filled level, −2.440 eV, is taken away. The shares are from VASP's projections on the atoms.

| Band | Level (eV) | Filling | Atoms spanned | Largest shares |
|---|---|---|---|---|
| 466 | 0.15 | 1.00 | 3.8 | F21 49%, F73 9%, F66 9% |
| 467 | 0.21 | 1.00 | 2.9 | F34 49%, F41 32% |
| 468 | 0.27 | 1.00 | 1.7 | F53 77%, F62 7%, F89 3% |
| 469 | 0.29 | 1.00 | 1.7 | F53 77%, F27 9% |
| 470 | 0.32 | 1.00 | 1.5 | F85 83%, F59 6% |
| 471 | 0.35 | 1.00 | 1.6 | F85 80%, F94 6%, F25 3% |
| 472 | 2.26 | 0.00 | 1.6 | V103 79%, F87 5%, F31 4% |
| 473 | 2.28 | 0.00 | 2 | V103 71%, V98 9%, F70 5% |
| 474 | 2.30 | 0.00 | 2.1 | V98 68%, V103 12%, F13 4% |
| 475 | 2.33 | 0.00 | 1.8 | V103 74%, V98 5%, F87 4% |
| 476 | 2.35 | 0.00 | 1.7 | V98 77%, F18 5%, F13 5% |
| 477 | 2.38 | 0.00 | 1.6 | V98 79%, F18 7%, F8 6% |

VASP's potentials at the atoms were these, in eV.

```
       1 -82.8537       2 -82.0022       3 -83.7704       4 -82.3729       5 -82.8453
       6 -82.8394       7 -82.9165       8 -84.2135       9 -82.5285      10 -82.5922
      11 -83.6596      12 -84.2501      13 -84.5305      14 -82.6831      15 -83.8843
      16 -83.4366      17 -82.8494      18 -84.9342      19 -82.5119      20 -84.3555
      21 -82.0052      22 -82.7795      23 -82.8851      24 -84.0095      25 -82.6294
      26 -83.3949      27 -82.2658      28 -83.0257      29 -83.1279      30 -82.4959
      31 -83.9982      32 -82.4409      33 -82.8340      34 -81.6850      35 -83.6956
      36 -82.3616      37 -82.8171      38 -82.9087      39 -82.9100      40 -83.6591
      41 -82.4166      42 -82.5827      43 -83.7274      44 -83.2760      45 -83.1747
      46 -82.6786      47 -83.1830      48 -83.5093      49 -82.6103      50 -83.7460
      51 -82.4322      52 -83.7229      53 -81.7951      54 -82.8723      55 -83.0320
      56 -83.6669      57 -82.5928      58 -83.5177      59 -82.4616      60 -83.2585
      61 -83.7402      62 -82.2896      63 -83.3592      64 -82.5897      65 -84.6149
      66 -81.8334      67 -83.9171      68 -82.5466      69 -82.8230      70 -84.6958
      71 -83.2700      72 -84.0093      73 -82.4609      74 -82.7274      75 -84.5740
      76 -83.3864      77 -83.9707      78 -82.6323      79 -83.5362      80 -83.8944
      81 -82.7824      82 -83.8498      83 -82.6628      84 -83.9034      85 -81.7181
      86 -82.7056      87 -84.6520      88 -83.0360      89 -82.5862      90 -84.0324
      91 -83.0881      92 -82.5221      93 -84.0739      94 -82.4562      95 -83.3851
      96 -82.7260      97 -60.9099      98 -62.0245      99 -61.1205     100 -60.9449
     101 -61.2530     102 -61.2041     103 -62.0342     104 -61.5442     105 -61.3009
     106 -40.5559     107 -40.3913     108 -40.2984     109 -40.6752     110 -40.2942
     111 -40.2557     112 -40.6684     113 -40.3664     114 -40.2270     115 -41.2414
     116-102.4121     117-102.1517     118-102.3808     119-102.1387     120-102.4323
     121-102.3568
```

The point-charge model gives +1.847 eV for the images. Beyond 4.89 Å the 77 far atoms' potentials differ from the model's by −0.046 V, with a scatter of 0.208 V. So E_corr = 1.847 − (+3)(−0.046) = +1.985 eV.

E_defect − E_perfect = −1438.7665 − (−1395.0920) = −43.674 eV.

With the second sampling of k the same atoms gave this.

```
   1 F= -.14387718E+04 E0= -.14387718E+04  d E =-.310427E-35
```

There the difference is −1438.7718 − (−1395.0995) = −43.672 eV. The error bar is √(0.002² + 0.623² + 0.006²), which is rounded to 0.63 eV.

Against the pure elements, with E_F = 0, E_f = −43.674 + (1.985) − (−31.730) + (+3)(−3.512) = −20.49 ± 0.63 eV. It becomes −20.49 − (−18.15) = −2.34 eV when F-rich and −20.49 − (−15.56) = −4.93 eV when F-poor.

##### Charge +2

VASP printed this energy after each step of the relaxation, in eV, and then these last iterations.

```
   1 F= -.14365782E+04 E0= -.14365726E+04  d E =-.112670E-01  mag=    -1.0000
   1 F= -.14365779E+04 E0= -.14365722E+04  d E =-.112468E-01  mag=    -1.0000
   1 F= -.14381953E+04 E0= -.14381899E+04  d E =-.143820E+04  mag=    -1.0000
   2 F= -.14385954E+04 E0= -.14385900E+04  d E =-.143860E+04  mag=    -1.0000
   3 F= -.14386677E+04 E0= -.14386625E+04  d E =-.143867E+04  mag=    -1.0000
   4 F= -.14387428E+04 E0= -.14387378E+04  d E =-.143874E+04  mag=    -1.0000
   5 F= -.14374203E+04 E0= -.14374162E+04  d E =-.143742E+04  mag=    -1.0000
   6 F= -.14387219E+04 E0= -.14387171E+04  d E =-.143872E+04  mag=    -1.0000
   7 F= -.14387644E+04 E0= -.14387595E+04  d E =-.143876E+04  mag=    -1.0000
   8 F= -.14387455E+04 E0= -.14387406E+04  d E =-.143875E+04  mag=    -1.0000
   9 F= -.14387806E+04 E0= -.14387758E+04  d E =-.143878E+04  mag=    -1.0000
  10 F= -.14387844E+04 E0= -.14387796E+04  d E =-.143878E+04  mag=    -1.0000
  11 F= -.14387843E+04 E0= -.14387795E+04  d E =-.143878E+04  mag=    -1.0000
  12 F= -.14387907E+04 E0= -.14387860E+04  d E =-.143879E+04  mag=    -1.0000
  13 F= -.14387931E+04 E0= -.14387883E+04  d E =-.143879E+04  mag=    -1.0000
  14 F= -.14387955E+04 E0= -.14387907E+04  d E =-.143880E+04  mag=    -1.0000
  15 F= -.14387901E+04 E0= -.14387854E+04  d E =-.143879E+04  mag=    -1.0000
  16 F= -.14387969E+04 E0= -.14387921E+04  d E =-.143880E+04  mag=    -1.0000
  17 F= -.14387865E+04 E0= -.14387819E+04  d E =-.143879E+04  mag=    -1.0000
  18 F= -.14387963E+04 E0= -.14387917E+04  d E =-.143880E+04  mag=    -1.0000
  19 F= -.14380004E+04 E0= -.14379956E+04  d E =-.143800E+04  mag=    -1.0000
  20 F= -.14387826E+04 E0= -.14387777E+04  d E =-.143878E+04  mag=    -1.0000
   1 F= -.14387837E+04 E0= -.14387788E+04  d E =-.983133E-02  mag=    -1.0000

       N       E                     dE             d eps       ncg     rms          rms(c)
...
DAV:   4    -0.143869286016E+04    0.42791E-01   -0.30825E-02  2250   0.255E-01    0.348E+00
DAV:   5    -0.143875160598E+04   -0.58746E-01   -0.18042E-02  1875   0.254E-01    0.179E+00
DAV:   6    -0.143877403155E+04   -0.22426E-01   -0.15937E-02  1830   0.157E-01    0.122E+00
DAV:   7    -0.143878320359E+04   -0.91720E-02   -0.69390E-03  1830   0.172E-01    0.104E-01
DAV:   8    -0.143878365428E+04   -0.45070E-03   -0.37941E-04  1260   0.373E-02    0.105E-01
DAV:   9    -0.143878371097E+04   -0.56682E-04   -0.37438E-04  1050   0.194E-02
   1 F= -.14387837E+04 E0= -.14387788E+04  d E =-.983133E-02  mag=    -1.0000

  free  energy   TOTEN  =     -1438.78371097 eV
  energy  without entropy=    -1438.77387964  energy(sigma->0) =    -1438.77879530
```

It has 1 electron more than the nominal charges would give. It started from PET-OMat's structure, with the bonds round one or two ions bent to hold the extra charge, slightly shaken. In 23 steps F fell by 2.21 eV, E0 ended at −1438.7788 eV, and the largest force ended at 0.310 eV/Å. The cell's moment is −1.00 μB. The last 22 of those steps, a run of their own, and the second sampling of k took 119 min of wall time on 60 CPU cores.

Its atoms are F 1 to 96, V 97 to 105, Dy 106 to 115 and Pb 116 to 121. These are the relaxed atoms nearest to the defect, and any others that moved far or hold much spin, with the moments that VASP found in their spheres.

| Atom | From the defect (Å) | Offset x, y, z (Å) | Moved (Å) | Moment (μB) |
|---|---|---|---|---|
| Dy115 (the defect's) | 0.00 | 0.00 0.00 0.00 |  | 0.00 |
| F92 | 2.24 | −0.87 −1.93 −0.74 | 0.74 | 0.00 |
| F15 | 2.25 | 0.64 −0.26 −2.14 | 0.14 | 0.00 |
| F80 | 2.27 | −0.38 −1.27 1.84 | 0.16 | 0.00 |
| F90 | 2.29 | −1.28 0.97 1.64 | 0.12 | 0.00 |
| F29 | 2.32 | 1.75 −1.49 0.26 | 0.37 | 0.00 |
| F88 | 2.33 | −0.49 2.24 −0.42 | 0.33 | 0.00 |
| F20 | 2.34 | 2.08 0.92 −0.57 | 0.33 | 0.00 |
| F31 | 2.35 | 1.09 0.64 1.98 | 0.20 | 0.01 |
| F84 | 2.38 | −2.24 0.41 −0.72 | 0.64 | 0.00 |
| V103 | 3.02 | −0.35 0.17 3.00 | 0.34 | −0.54 |
| V98 | 3.42 | 2.31 0.86 −2.38 | 0.19 | −0.47 |
| F82 | 3.45 | −1.42 1.53 −2.75 | 0.13 | 0.00 |
| F93 | 3.47 | −3.04 −1.55 0.66 | 0.20 | 0.00 |
| F76 | 3.62 | −2.07 −0.93 −2.82 | 0.40 | 0.00 |
| F43 | 4.15 | −2.66 3.11 0.65 | 0.34 | 0.00 |
| F24 | 4.70 | −1.75 −4.34 −0.51 | 0.59 | 0.00 |
| F3 | 4.71 | 3.05 −3.20 1.63 | 0.30 | 0.00 |
| F72 | 4.75 | −3.79 2.09 −1.97 | 0.35 | 0.00 |

These pairs are much closer than any of their kind in the perfect crystal: V–Dy at 3.02 Å.

VASP's levels round the last filled one were these, in eV.

```
 spin component 1
 k-point     1 :       0.2300   -0.2300    0.2920
  band No.  band energies     occupation
    466      -2.1813      1.00000
    467      -2.1479      1.00000
    468      -2.1302      1.00000
    469      -2.1212      1.00000
    470      -2.1122      1.00000
    471      -2.0869      1.00000
    472       0.3723      0.00000
    473       0.3755      0.00000
    474       0.4979      0.00000
    475       0.5826      0.00000
    476       0.6595      0.00000
    477       0.7076      0.00000
 spin component 2
 k-point     1 :       0.2300   -0.2300    0.2920
  band No.  band energies     occupation
    467      -2.1488      1.00000
    468      -2.1304      1.00000
    469      -2.1215      1.00000
    470      -2.1124      1.00000
    471      -2.0869      1.00000
    472      -0.0017      0.70020
    473       0.0131      0.29980
    474       0.3715      0.00000
    475       0.3730      0.00000
    476       0.4930      0.00000
    477       0.5409      0.00000
    478       0.5531      0.00000
```

The mean potential at the atoms differs from the perfect cell's so that −0.142 eV is added to each, and the perfect cell's highest filled level, −2.440 eV, is taken away. The shares are from VASP's projections on the atoms.

| Spin | Band | Level (eV) | Filling | Atoms spanned | Largest shares |
|---|---|---|---|---|---|
| up | 466 | 0.12 | 1.00 | 3 | F34 50%, F41 28%, F85 4% |
| up | 467 | 0.15 | 1.00 | 3.6 | F53 42%, F21 31%, F85 7% |
| up | 468 | 0.17 | 1.00 | 3.2 | F53 52%, F21 13%, F85 12% |
| up | 469 | 0.18 | 1.00 | 4.1 | F53 41%, F85 24%, F21 14% |
| up | 470 | 0.19 | 1.00 | 2.9 | F85 56%, F53 14%, F21 11% |
| up | 471 | 0.21 | 1.00 | 2.5 | F85 62%, F21 9%, F53 6% |
| up | 472 | 2.67 | 0.00 | 1.6 | V104 80%, F72 5%, F84 4% |
| up | 473 | 2.67 | 0.00 | 1.6 | V104 79%, F82 5%, F77 4% |
| down | 467 | 0.15 | 1.00 | 3.6 | F53 41%, F21 32%, F85 7% |
| down | 468 | 0.17 | 1.00 | 3.2 | F53 53%, F21 13%, F85 11% |
| down | 469 | 0.18 | 1.00 | 4 | F53 42%, F85 22%, F21 14% |
| down | 470 | 0.19 | 1.00 | 2.7 | F85 58%, F53 13%, F21 10% |
| down | 471 | 0.21 | 1.00 | 2.4 | F85 63%, F21 8%, F53 6% |
| down | 472 | 2.30 | 0.70 | 3 | V103 47%, V98 32%, F70 3% |
| down | 473 | 2.31 | 0.30 | 3 | V98 47%, V103 32%, F20 3% |
| down | 474 | 2.67 | 0.00 | 1.6 | V104 80%, F72 5%, F84 4% |
| down | 475 | 2.67 | 0.00 | 1.6 | V104 79%, F82 5%, F77 4% |

Some of these orbitals are only partly filled, so a further distortion or another spin state could lower the energy.

VASP's potentials at the atoms were these, in eV.

```
       1 -82.9248       2 -81.9676       3 -83.8065       4 -82.4318       5 -82.8708
       6 -82.9044       7 -83.0219       8 -83.5556       9 -82.5653      10 -82.6014
      11 -83.7123      12 -83.5802      13 -83.8680      14 -82.7786      15 -83.6155
      16 -83.5097      17 -82.8538      18 -84.3858      19 -82.5653      20 -83.7415
      21 -81.8679      22 -82.8589      23 -83.0361      24 -83.8745      25 -82.7283
      26 -83.4693      27 -82.3355      28 -83.0502      29 -83.2587      30 -82.4320
      31 -83.5306      32 -82.5964      33 -82.9470      34 -81.7140      35 -83.7076
      36 -82.4331      37 -82.8477      38 -82.9654      39 -82.9156      40 -83.7469
      41 -82.4993      42 -82.6253      43 -83.7192      44 -83.3456      45 -83.2462
      46 -82.7181      47 -83.2525      48 -83.6067      49 -82.6603      50 -83.7976
      51 -82.5332      52 -83.7823      53 -81.8578      54 -82.9321      55 -83.1049
      56 -83.6607      57 -82.6445      58 -83.5666      59 -82.5730      60 -83.2558
      61 -83.7019      62 -82.3684      63 -83.4096      64 -82.6506      65 -83.8233
      66 -81.8663      67 -83.8685      68 -82.5678      69 -82.8741      70 -83.8188
      71 -83.3185      72 -84.0671      73 -82.4905      74 -82.6735      75 -84.5102
      76 -83.4336      77 -84.0248      78 -82.5841      79 -83.4726      80 -83.3252
      81 -82.8565      82 -83.9389      83 -82.5782      84 -83.9704      85 -81.8039
      86 -82.7543      87 -84.1195      88 -83.0669      89 -82.5954      90 -83.3126
      91 -82.9497      92 -82.5964      93 -83.9563      94 -82.5246      95 -83.4423
      96 -82.6761      97 -60.9867      98 -60.9003      99 -61.1563     100 -61.0133
     101 -61.2973     102 -61.1906     103 -60.5519     104 -61.5778     105 -61.2708
     106 -40.6218     107 -40.3963     108 -40.3000     109 -40.6908     110 -40.3559
     111 -40.2923     112 -40.6828     113 -40.3892     114 -40.2864     115 -41.1110
     116-102.4906     117-102.2275     118-102.4316     119-102.2371     120-102.5049
     121-102.3040
```

The point-charge model gives +0.821 eV for the images. Beyond 4.89 Å the 77 far atoms' potentials differ from the model's by −0.085 V, with a scatter of 0.178 V. So E_corr = 0.821 − (+2)(−0.085) = +0.991 eV.

E_defect − E_perfect = −1438.7788 − (−1395.0920) = −43.687 eV.

With the second sampling of k the same atoms gave this.

```
   1 F= -.14387879E+04 E0= -.14387829E+04  d E =-.998517E-02  mag=    -1.0000
```

There the difference is −1438.7829 − (−1395.0995) = −43.683 eV. The error bar is √(0.003² + 0.356² + 0.019²), which is rounded to 0.36 eV.

Against the pure elements, with E_F = 0, E_f = −43.687 + (0.991) − (−31.730) + (+2)(−3.512) = −17.99 ± 0.36 eV. It becomes −17.99 − (−18.15) = 0.16 eV when F-rich and −17.99 − (−15.56) = −2.43 eV when F-poor.

##### Charge +1

VASP printed this energy after each step of the relaxation, in eV, and then these last iterations.

```
   1 F= -.14358725E+04 E0= -.14358699E+04  d E =-.518446E-02  mag=     0.2554
   1 F= -.14382980E+04 E0= -.14382963E+04  d E =-.143830E+04  mag=     0.1160
   2 F= -.14383898E+04 E0= -.14383873E+04  d E =-.143839E+04  mag=     0.1036
   3 F= -.14332235E+04 E0= -.14332203E+04  d E =-.143322E+04  mag=    -0.2459
   4 F= -.14382668E+04 E0= -.14382635E+04  d E =-.143827E+04  mag=     0.0000
   5 F= -.14383904E+04 E0= -.14383863E+04  d E =-.143839E+04  mag=     0.1273
   6 F= -.14383837E+04 E0= -.14383807E+04  d E =-.143838E+04  mag=     0.0669
   7 F= -.14384448E+04 E0= -.14384411E+04  d E =-.143844E+04  mag=     0.1456
   8 F= -.14368468E+04 E0= -.14368432E+04  d E =-.143685E+04  mag=     0.3521
   9 F= -.14377643E+04 E0= -.14377592E+04  d E =-.143776E+04  mag=     0.3603
  10 F= -.14384870E+04 E0= -.14384831E+04  d E =-.143849E+04  mag=     0.1883
  11 F= -.14384934E+04 E0= -.14384892E+04  d E =-.143849E+04  mag=     0.3360
  12 F= -.14380320E+04 E0= -.14380276E+04  d E =-.143803E+04  mag=     0.4818
  13 F= -.14383804E+04 E0= -.14383757E+04  d E =-.143838E+04  mag=     0.5462
  14 F= -.14385488E+04 E0= -.14385449E+04  d E =-.143855E+04  mag=     0.3898
   1 F= -.14385523E+04 E0= -.14385486E+04  d E =-.745101E-02  mag=     0.3921
   1 F= -.14385523E+04 E0= -.14385487E+04  d E =-.721342E-02  mag=    -0.0015
   1 F= -.14385618E+04 E0= -.14385577E+04  d E =-.143856E+04  mag=    -0.0554
   2 F= -.14385540E+04 E0= -.14385504E+04  d E =-.143855E+04  mag=     0.0000
   3 F= -.14376399E+04 E0= -.14376383E+04  d E =-.143764E+04  mag=    -0.0000
   4 F= -.14383588E+04 E0= -.14383567E+04  d E =-.143836E+04  mag=    -0.0000
   5 F= -.14374270E+04 E0= -.14374270E+04  d E =-.143743E+04  mag=     0.0000
   6 F= -.14381991E+04 E0= -.14381979E+04  d E =-.143820E+04  mag=    -0.0000
   7 F= -.14383014E+04 E0= -.14383001E+04  d E =-.143830E+04  mag=    -0.0000
   8 F= -.14383384E+04 E0= -.14383365E+04  d E =-.143834E+04  mag=    -0.0000
   9 F= -.14383661E+04 E0= -.14383640E+04  d E =-.143837E+04  mag=     0.0000
  10 F= -.14383172E+04 E0= -.14383157E+04  d E =-.143832E+04  mag=     0.0000
  11 F= -.14379642E+04 E0= -.14379641E+04  d E =-.143796E+04  mag=     0.0000
  12 F= -.14383342E+04 E0= -.14383335E+04  d E =-.143833E+04  mag=     0.0000
   1 F= -.14383390E+04 E0= -.14383383E+04  d E =-.132835E-02  mag=     0.0000
   1 F= -.14385880E+04 E0= -.14385849E+04  d E =-.618315E-02  mag=    -0.0244

       N       E                     dE             d eps       ncg     rms          rms(c)
DAV:   1    -0.143859601676E+04   -0.14386E+04   -0.14785E-02  1740   0.224E-01    0.272E+00
DAV:   2    -0.143859176075E+04    0.42560E-02   -0.21278E-03  1230   0.113E-01    0.255E+00
DAV:   3    -0.143858881363E+04    0.29471E-02   -0.78807E-04  1155   0.626E-02    0.184E+00
DAV:   4    -0.143858802793E+04    0.78570E-03   -0.53302E-04  1110   0.490E-02
   1 F= -.14385880E+04 E0= -.14385849E+04  d E =-.618315E-02  mag=    -0.0244

  free  energy   TOTEN  =     -1438.58802793 eV
  energy  without entropy=    -1438.58184478  energy(sigma->0) =    -1438.58493635
```

It has 2 electrons more than the nominal charges would give. It started from PET-OMat's structure, with the bonds round one or two ions bent to hold the extra charge, slightly shaken. In 31 steps F fell by 2.72 eV, E0 ended at −1438.5849 eV, and the largest force ended at 0.360 eV/Å. The cell's moment is 0.00 μB. The last 15 of those steps, a run of their own, and the second sampling of k took 80 min of wall time on 60 CPU cores.

Its atoms are F 1 to 96, V 97 to 105, Dy 106 to 115 and Pb 116 to 121. These are the relaxed atoms nearest to the defect, and any others that moved far or hold much spin, with the moments that VASP found in their spheres.

| Atom | From the defect (Å) | Offset x, y, z (Å) | Moved (Å) | Moment (μB) |
|---|---|---|---|---|
| Dy115 (the defect's) | 0.00 | 0.00 0.00 0.00 |  | 0.00 |
| F80 | 2.23 | −0.34 −1.31 1.77 | 0.13 | 0.01 |
| F90 | 2.26 | −1.26 0.99 1.60 | 0.07 | 0.01 |
| F15 | 2.27 | 0.63 −0.31 −2.16 | 0.13 | 0.00 |
| F20 | 2.29 | 2.04 0.89 −0.56 | 0.38 | −0.01 |
| F92 | 2.31 | −0.89 −2.00 −0.74 | 0.70 | 0.00 |
| F31 | 2.34 | 1.13 0.63 1.95 | 0.17 | −0.02 |
| F29 | 2.35 | 1.76 −1.54 0.22 | 0.37 | 0.00 |
| F84 | 2.36 | −2.21 0.40 −0.72 | 0.62 | 0.00 |
| F88 | 2.37 | −0.51 2.27 −0.46 | 0.26 | 0.00 |
| V103 | 2.98 | −0.32 0.14 2.96 | 0.34 | 0.94 |
| V98 | 3.42 | 2.30 0.84 −2.39 | 0.17 | −0.82 |
| F82 | 3.44 | −1.38 1.49 −2.78 | 0.13 | 0.01 |
| F93 | 3.45 | −3.01 −1.55 0.63 | 0.22 | 0.00 |
| F76 | 3.63 | −2.04 −0.97 −2.84 | 0.38 | 0.00 |
| V104 | 3.78 | −2.85 0.65 −2.39 | 0.13 | −0.16 |
| F24 | 4.74 | −1.71 −4.38 −0.56 | 0.59 | 0.00 |
| F72 | 4.75 | −3.76 2.10 −2.00 | 0.34 | 0.00 |

These pairs are much closer than any of their kind in the perfect crystal: V–Dy at 2.98 Å.

VASP's levels round the last filled one were these, in eV.

```
 spin component 1
 k-point     1 :       0.2300   -0.2300    0.2920
  band No.  band energies     occupation
    467      -2.1998      1.00000
    468      -2.1919      1.00000
    469      -2.1742      1.00000
    470      -2.1590      1.00000
    471      -2.1060      1.00000
    472       0.2325      1.00000
    473       0.5667      0.00000
    474       0.5774      0.00000
    475       0.6356      0.00000
    476       0.6605      0.00000
    477       0.6779      0.00000
    478       0.7535      0.00000
 spin component 2
 k-point     1 :       0.2300   -0.2300    0.2920
  band No.  band energies     occupation
    467      -2.1995      1.00000
    468      -2.1900      1.00000
    469      -2.1731      1.00000
    470      -2.1573      1.00000
    471      -2.1035      1.00000
    472       0.2830      0.86365
    473       0.3141      0.13635
    474       0.5258      0.00000
    475       0.5576      0.00000
    476       0.5756      0.00000
    477       0.6348      0.00000
    478       0.6634      0.00000
```

The mean potential at the atoms differs from the perfect cell's so that −0.197 eV is added to each, and the perfect cell's highest filled level, −2.440 eV, is taken away. The shares are from VASP's projections on the atoms.

| Spin | Band | Level (eV) | Filling | Atoms spanned | Largest shares |
|---|---|---|---|---|---|
| up | 471 | 0.14 | 1.00 | 1.9 | F21 72%, F30 7%, F57 4% |
| up | 472 | 2.48 | 1.00 | 1.6 | V103 80%, F65 5%, F70 4% |
| up | 473 | 2.81 | 0.00 | 1.7 | V105 76%, F67 7%, F75 6% |
| down | 471 | 0.14 | 1.00 | 1.9 | F21 72%, F30 7%, F57 4% |
| down | 472 | 2.53 | 0.86 | 1.6 | V98 80%, F12 5%, F8 4% |
| down | 473 | 2.56 | 0.14 | 1.6 | V104 79%, F72 7%, F84 5% |
| down | 474 | 2.77 | 0.00 | 1.8 | V104 73%, F82 5%, F79 4% |

VASP's potentials at the atoms were these, in eV.

```
       1 -82.9871       2 -81.9926       3 -83.8788       4 -82.4981       5 -82.9447
       6 -83.0139       7 -82.9470       8 -82.9219       9 -82.6133      10 -82.6698
      11 -83.7450      12 -82.8893      13 -83.3083      14 -82.8356      15 -83.4101
      16 -83.6325      17 -82.8732      18 -83.8846      19 -82.5810      20 -83.2139
      21 -81.8156      22 -82.9225      23 -83.1612      24 -83.7675      25 -82.7761
      26 -83.6421      27 -82.3769      28 -83.0920      29 -83.2829      30 -82.3772
      31 -83.2832      32 -82.6261      33 -83.0514      34 -81.7982      35 -83.7012
      36 -82.4183      37 -82.8123      38 -83.0652      39 -82.8667      40 -83.7670
      41 -82.5419      42 -82.7035      43 -83.7657      44 -83.4092      45 -83.2710
      46 -82.7265      47 -83.3146      48 -83.7081      49 -82.6891      50 -83.8682
      51 -82.5945      52 -83.8714      53 -81.9223      54 -82.9218      55 -83.1704
      56 -83.6827      57 -82.6122      58 -83.6834      59 -82.5936      60 -83.1223
      61 -83.5986      62 -82.4675      63 -83.5166      64 -82.6387      65 -83.1821
      66 -81.8943      67 -83.8986      68 -82.6338      69 -82.9762      70 -83.3207
      71 -83.2182      72 -83.8003      73 -82.5190      74 -82.6039      75 -84.4273
      76 -83.2675      77 -83.7438      78 -82.6579      79 -83.4765      80 -82.8942
      81 -82.8801      82 -83.7383      83 -82.5264      84 -83.8058      85 -81.8858
      86 -82.7772      87 -83.7516      88 -83.1765      89 -82.6786      90 -82.8275
      91 -82.7877      92 -82.6484      93 -83.8651      94 -82.5617      95 -83.5684
      96 -82.7121      97 -61.0958      98 -59.6666      99 -61.2031     100 -61.0982
     101 -61.3701     102 -61.1825     103 -59.3868     104 -61.1759     105 -61.2625
     106 -40.7231     107 -40.3194     108 -40.2698     109 -40.6974     110 -40.3927
     111 -40.3094     112 -40.7355     113 -40.3573     114 -40.2836     115 -40.9768
     116-102.5505     117-102.3046     118-102.4758     119-102.3167     120-102.5597
     121-102.2338
```

The point-charge model gives +0.205 eV for the images. Beyond 4.89 Å the 77 far atoms' potentials differ from the model's by −0.143 V, with a scatter of 0.150 V. So E_corr = 0.205 − (+1)(−0.143) = +0.348 eV.

E_defect − E_perfect = −1438.5849 − (−1395.0920) = −43.493 eV.

With the second sampling of k the same atoms gave this.

```
   1 F= -.14385964E+04 E0= -.14385930E+04  d E =-.683197E-02  mag=     0.0000
```

There the difference is −1438.5930 − (−1395.0995) = −43.493 eV. The error bar is √(0.001² + 0.150² + 0.041²), which is rounded to 0.16 eV.

Against the pure elements, with E_F = 0, E_f = −43.493 + (0.348) − (−31.730) + (+1)(−3.512) = −14.93 ± 0.16 eV. It becomes −14.93 − (−18.15) = 3.22 eV when F-rich and −14.93 − (−15.56) = 0.63 eV when F-poor.

##### Its transition levels

Its lowest states cross where E_F = (−17.99 − (−20.49))/1 = 2.50 eV, from +3 to +2 and E_F = (−14.93 − (−17.99))/1 = 3.06 eV, from +2 to +1.

#### The Dy-on-V antisite, on site V2

##### Charge 0

VASP printed this energy after each step of the relaxation, in eV, and then these last iterations.

```
   1 F= -.14097669E+04 E0= -.14097634E+04  d E =-.701016E-02  mag=     0.3455
   1 F= -.14112655E+04 E0= -.14112655E+04  d E =-.141127E+04  mag=     0.0000
   2 F= -.14114923E+04 E0= -.14114923E+04  d E =-.141149E+04  mag=    -0.0000
   3 F= -.14117265E+04 E0= -.14117265E+04  d E =-.141173E+04  mag=     0.0000
   4 F= -.14118053E+04 E0= -.14118053E+04  d E =-.141181E+04  mag=     0.0000
   5 F= -.14118540E+04 E0= -.14118540E+04  d E =-.141185E+04  mag=     0.0000
   6 F= -.14118780E+04 E0= -.14118780E+04  d E =-.141188E+04  mag=    -0.0000
   7 F= -.14118908E+04 E0= -.14118908E+04  d E =-.141189E+04  mag=     0.0000
   8 F= -.14118979E+04 E0= -.14118979E+04  d E =-.141190E+04  mag=     0.0000
   9 F= -.14119006E+04 E0= -.14119006E+04  d E =-.141190E+04  mag=     0.0000
  10 F= -.14118822E+04 E0= -.14118822E+04  d E =-.141188E+04  mag=     0.0000
  11 F= -.14119057E+04 E0= -.14119057E+04  d E =-.141191E+04  mag=     0.0000
  12 F= -.14119084E+04 E0= -.14119084E+04  d E =-.141191E+04  mag=     0.0000
  13 F= -.14119119E+04 E0= -.14119119E+04  d E =-.141191E+04  mag=     0.0000
  14 F= -.14119142E+04 E0= -.14119142E+04  d E =-.141191E+04  mag=     0.0000
  15 F= -.14119164E+04 E0= -.14119164E+04  d E =-.141192E+04  mag=     0.0000
  16 F= -.14118985E+04 E0= -.14118985E+04  d E =-.141190E+04  mag=     0.0000
  17 F= -.14119238E+04 E0= -.14119238E+04  d E =-.141192E+04  mag=     0.0000
  18 F= -.14119362E+04 E0= -.14119362E+04  d E =-.141194E+04  mag=    -0.0000
  19 F= -.14119326E+04 E0= -.14119326E+04  d E =-.141193E+04  mag=     0.0000
  20 F= -.14119857E+04 E0= -.14119857E+04  d E =-.141199E+04  mag=     0.0000
  21 F= -.14120049E+04 E0= -.14120049E+04  d E =-.141200E+04  mag=    -0.0000
  22 F= -.14120321E+04 E0= -.14120321E+04  d E =-.141203E+04  mag=    -0.0000
  23 F= -.14120416E+04 E0= -.14120416E+04  d E =-.141204E+04  mag=     0.0000
  24 F= -.14120465E+04 E0= -.14120465E+04  d E =-.141205E+04  mag=    -0.0000
  25 F= -.14120492E+04 E0= -.14120492E+04  d E =-.141205E+04  mag=    -0.0000
   1 F= -.14120505E+04 E0= -.14120505E+04  d E =-.287978E-53  mag=    -0.0000

       N       E                     dE             d eps       ncg     rms          rms(c)
DAV:   1    -0.141205051447E+04   -0.14121E+04   -0.16490E-04  1050   0.280E-02    0.189E-02
DAV:   2    -0.141205051838E+04   -0.39175E-05   -0.38718E-05  1050   0.172E-02    0.922E-03
DAV:   3    -0.141205051967E+04   -0.12881E-05   -0.15495E-05  1050   0.100E-02    0.130E-02
DAV:   4    -0.141205052020E+04   -0.52301E-06   -0.94812E-06  1050   0.834E-03
   1 F= -.14120505E+04 E0= -.14120505E+04  d E =-.287978E-53  mag=    -0.0000

  free  energy   TOTEN  =     -1412.05052020 eV
  energy  without entropy=    -1412.05052020  energy(sigma->0) =    -1412.05052020
```

It has 2 holes more than the nominal charges would give. It started from PET-OMat's structure, with the bonds round one or two ions bent to hold the extra charge, slightly shaken. In 27 steps F fell by 2.28 eV, E0 ended at −1412.0505 eV, and the largest force ended at 0.051 eV/Å. The cell's moment is 0.00 μB. The relaxation and the second sampling of k took 51 min of wall time on 60 CPU cores.

Its atoms are F 1 to 96, V 97 to 104, Dy 105 to 114 and Pb 115 to 120. These are the relaxed atoms nearest to the defect, and any others that moved far or hold much spin, with the moments that VASP found in their spheres.

| Atom | From the defect (Å) | Offset x, y, z (Å) | Moved (Å) | Moment (μB) |
|---|---|---|---|---|
| Dy111 (the defect's) | 0.00 | 0.00 0.00 0.00 | 0.65 | 0.01 |
| F76 | 2.13 | 1.04 −1.65 −0.86 | 0.26 | 0.00 |
| F79 | 2.14 | −1.75 −1.21 −0.16 | 0.47 | 0.00 |
| F84 | 2.22 | −1.14 1.13 1.53 | 1.69 | −0.56 |
| F72 | 2.24 | −1.09 1.92 −0.34 | 0.44 | −0.36 |
| F82 | 2.26 | 1.25 1.01 −1.59 | 0.62 | 0.58 |
| F77 | 2.30 | −0.37 0.10 −2.26 | 0.24 | 0.33 |
| F88 | 2.41 | 1.49 1.63 0.97 | 0.82 | 0.01 |
| F93 | 2.51 | 0.06 −1.83 1.71 | 0.56 | 0.00 |
| F90 | 3.59 | 1.61 0.37 3.19 | 0.15 | 0.00 |
| F71 | 3.69 | −0.60 −3.64 0.03 | 0.10 | 0.00 |
| F15 | 3.72 | 3.58 −0.87 −0.50 | 0.11 | 0.00 |
| F50 | 3.80 | −3.58 0.76 −1.03 | 0.24 | 0.00 |
| F92 | 3.86 | 1.83 −3.29 0.87 | 0.12 | 0.00 |
| F43 | 3.99 | 0.11 2.98 2.65 | 0.33 | 0.00 |
| F56 | 4.07 | −3.36 2.00 1.12 | 0.51 | 0.00 |
| F60 | 4.82 | 3.04 3.67 0.72 | 0.47 | 0.00 |
| F75 | 4.84 | −1.34 −4.02 2.33 | 0.48 | 0.00 |
| F35 | 4.84 | 2.63 2.73 3.02 | 0.64 | 0.00 |
| F67 | 5.03 | 0.90 −3.66 3.33 | 0.41 | 0.00 |
| F61 | 5.70 | 1.58 4.95 2.33 | 0.42 | 0.00 |
| F11 | 6.13 | 3.65 −4.23 2.53 | 0.33 | 0.00 |

These pairs are much closer than any of their kind in the perfect crystal: F–F at 1.97 Å and F–F at 2.03 Å.

VASP's levels round the last filled one were these, in eV.

```
 spin component 1
 k-point     1 :       0.2300   -0.2300    0.2920
  band No.  band energies     occupation
    462      -2.4171      1.00000
    463      -2.4065      1.00000
    464      -2.3861      1.00000
    465      -2.3634      1.00000
    466      -2.3416      1.00000
    467      -2.2500      1.00000
    468      -0.3839      0.00000
    469       0.4957      0.00000
    470       0.5265      0.00000
    471       0.5693      0.00000
    472       0.5986      0.00000
    473       0.6106      0.00000
 spin component 2
 k-point     1 :       0.2300   -0.2300    0.2920
  band No.  band energies     occupation
    462      -2.4190      1.00000
    463      -2.4141      1.00000
    464      -2.4028      1.00000
    465      -2.3746      1.00000
    466      -2.3425      1.00000
    467      -2.2433      1.00000
    468      -0.3986      0.00000
    469       0.4972      0.00000
    470       0.5279      0.00000
    471       0.5690      0.00000
    472       0.5986      0.00000
    473       0.6107      0.00000
```

The mean potential at the atoms differs from the perfect cell's so that −0.063 eV is added to each, and the perfect cell's highest filled level, −2.440 eV, is taken away. The shares are from VASP's projections on the atoms.

| Spin | Band | Level (eV) | Filling | Atoms spanned | Largest shares |
|---|---|---|---|---|---|
| up | 467 | 0.13 | 1.00 | 3.8 | F2 39%, F76 31%, F9 14% |
| up | 468 | 1.99 | 0.00 | 2.2 | F84 56%, F72 37%, V100 3% |
| down | 467 | 0.13 | 1.00 | 3.8 | F2 36%, F76 33%, F9 13% |
| down | 468 | 1.98 | 0.00 | 2.1 | F82 60%, F77 34% |

E_defect − E_perfect = −1412.0505 − (−1395.0920) = −16.959 eV.

With the second sampling of k the same atoms gave this.

```
   1 F= -.14120595E+04 E0= -.14120595E+04  d E =-.238222E-19  mag=    -0.0000
```

There the difference is −1412.0595 − (−1395.0995) = −16.960 eV. The error bar is √(0.001² + 0.002²), which is rounded to 0.01 eV.

Against the pure elements, with E_F = 0, E_f = −16.959 − (−31.730) + (−13.814) = 0.96 ± 0.01 eV. It becomes 0.96 − (−18.15) + (−17.04) = 2.07 eV when F-rich and 0.96 − (−15.56) + (−12.73) = 3.79 eV when F-poor.

##### Charge −2

VASP printed this energy after each step of the relaxation, in eV, and then these last iterations.

```
   1 F= -.14013041E+04 E0= -.14013006E+04  d E =-.702598E-02
   1 F= -.14113925E+04 E0= -.14113916E+04  d E =-.141139E+04
   2 F= -.14130632E+04 E0= -.14130632E+04  d E =-.141306E+04
   3 F= -.14135323E+04 E0= -.14135323E+04  d E =-.141353E+04
   4 F= -.14135483E+04 E0= -.14135483E+04  d E =-.141355E+04
   5 F= -.14137752E+04 E0= -.14137752E+04  d E =-.141378E+04
   6 F= -.14138117E+04 E0= -.14138117E+04  d E =-.141381E+04
   7 F= -.14138414E+04 E0= -.14138414E+04  d E =-.141384E+04
   8 F= -.14138515E+04 E0= -.14138515E+04  d E =-.141385E+04
   9 F= -.14138666E+04 E0= -.14138666E+04  d E =-.141387E+04
  10 F= -.14138627E+04 E0= -.14138627E+04  d E =-.141386E+04
  11 F= -.14138771E+04 E0= -.14138771E+04  d E =-.141388E+04
  12 F= -.14138831E+04 E0= -.14138831E+04  d E =-.141388E+04
  13 F= -.14138793E+04 E0= -.14138793E+04  d E =-.141388E+04
  14 F= -.14138900E+04 E0= -.14138900E+04  d E =-.141389E+04
  15 F= -.14138868E+04 E0= -.14138868E+04  d E =-.141389E+04
  16 F= -.14138936E+04 E0= -.14138936E+04  d E =-.141389E+04
  17 F= -.14138807E+04 E0= -.14138807E+04  d E =-.141388E+04
  18 F= -.14138947E+04 E0= -.14138947E+04  d E =-.141389E+04
  19 F= -.14138944E+04 E0= -.14138944E+04  d E =-.141389E+04
  20 F= -.14138959E+04 E0= -.14138959E+04  d E =-.141390E+04
  21 F= -.14138833E+04 E0= -.14138833E+04  d E =-.141388E+04
   1 F= -.14138841E+04 E0= -.14138841E+04  d E =-.139415E-29

       N       E                     dE             d eps       ncg     rms          rms(c)
DAV:   1    -0.141388405683E+04   -0.14139E+04   -0.99752E-05   525   0.169E-02    0.139E-02
DAV:   2    -0.141388405865E+04   -0.18205E-05   -0.19866E-05   525   0.949E-03    0.103E-02
DAV:   3    -0.141388405934E+04   -0.68551E-06   -0.83461E-06   525   0.568E-03
   1 F= -.14138841E+04 E0= -.14138841E+04  d E =-.139415E-29

  free  energy   TOTEN  =     -1413.88405934 eV
  energy  without entropy=    -1413.88405934  energy(sigma->0) =    -1413.88405934
```

At this charge every ion could keep its nominal one. It started from the perfect crystal's positions, slightly shaken. In 23 steps F fell by 12.58 eV, E0 ended at −1413.8841 eV, and the largest force ended at 0.492 eV/Å. Its electrons are even in number, and this run had no unpaired spins. The relaxation and the second sampling of k took 57 min of wall time on 60 CPU cores.

Its atoms are F 1 to 96, V 97 to 104, Dy 105 to 114 and Pb 115 to 120. These are the relaxed atoms nearest to the defect, and any others that moved far.

| Atom | From the defect (Å) | Offset x, y, z (Å) | Moved (Å) |
|---|---|---|---|
| Dy111 (the defect's) | 0.00 | 0.00 0.00 0.00 | 0.29 |
| F84 | 2.05 | −0.10 0.04 2.05 | 0.63 |
| F82 | 2.06 | 1.66 0.93 −0.80 | 0.44 |
| F72 | 2.19 | −1.14 1.86 −0.16 | 0.60 |
| F76 | 2.23 | 0.99 −1.97 −0.35 | 0.23 |
| F77 | 2.25 | −0.37 −0.21 −2.21 | 0.18 |
| F79 | 2.26 | −1.69 −1.50 0.08 | 0.26 |
| F88 | 3.08 | 2.00 1.63 1.67 | 0.17 |
| F37 | 3.60 | −0.24 2.69 −2.39 | 0.18 |
| F93 | 3.67 | −0.16 −2.66 2.53 | 0.13 |
| F39 | 3.73 | 0.69 3.61 0.67 | 0.32 |
| F56 | 3.75 | −2.93 1.63 1.69 | 0.10 |
| F50 | 3.78 | −3.68 0.65 −0.57 | 0.03 |
| F15 | 3.80 | 3.57 −1.29 −0.01 | 0.03 |
| F43 | 4.00 | 0.06 2.72 2.94 | 0.30 |
| F61 | 5.78 | 1.41 4.90 2.72 | 0.31 |

VASP's levels round the last filled one were these, in eV.

```
 k-point     1 :       0.2300   -0.2300    0.2920
  band No.  band energies     occupation
    463      -1.0715      2.00000
    464      -0.9094      2.00000
    465      -0.7782      2.00000
    466      -0.7413      2.00000
    467      -0.6491      2.00000
    468      -0.4805      2.00000
    469       0.4015      0.00000
    470       0.4683      0.00000
    471       0.4792      0.00000
    472       0.5178      0.00000
    473       0.5343      0.00000
    474       0.5493      0.00000
```

The mean potential at the atoms differs from the perfect cell's so that −0.095 eV is added to each, and the perfect cell's highest filled level, −2.440 eV, is taken away. The shares are from VASP's projections on the atoms.

| Band | Level (eV) | Filling | Atoms spanned | Largest shares |
|---|---|---|---|---|
| 463 | 1.27 | 1.00 | 3.5 | F82 41%, F84 31%, Dy111 15% |
| 464 | 1.44 | 1.00 | 3.2 | F84 48%, F82 23%, Dy111 18% |
| 465 | 1.57 | 1.00 | 2.7 | F84 45%, F82 40%, Dy111 4% |
| 466 | 1.60 | 1.00 | 2.6 | F82 47%, F84 40%, Dy111 5% |
| 467 | 1.70 | 1.00 | 2.7 | F84 48%, F82 36%, Dy111 6% |
| 468 | 1.86 | 1.00 | 2.5 | F82 55%, F84 32%, Dy111 6% |
| 469 | 2.75 | 0.00 | 1.6 | V97 80%, F16 7%, F26 6% |

VASP's potentials at the atoms were these, in eV.

```
       1 -83.5871       2 -81.9966       3 -83.5756       4 -82.5581       5 -83.0897
       6 -83.5455       7 -82.7441       8 -83.9541       9 -82.9861      10 -83.2284
      11 -83.4998      12 -83.4118      13 -83.4119      14 -83.1620      15 -83.5212
      16 -84.2351      17 -83.2405      18 -83.7910      19 -83.1071      20 -84.0233
      21 -82.3461      22 -83.3255      23 -83.6671      24 -83.0733      25 -83.2624
      26 -84.1588      27 -83.1639      28 -82.9105      29 -83.1605      30 -82.9310
      31 -84.0015      32 -83.0793      33 -83.3968      34 -81.8464      35 -83.4149
      36 -82.5088      37 -82.9893      38 -83.3977      39 -82.7553      40 -83.7143
      41 -82.8204      42 -83.0975      43 -83.4954      44 -83.5560      45 -83.3637
      46 -83.1396      47 -83.4156      48 -84.1266      49 -83.0578      50 -83.7952
      51 -83.0488      52 -84.0468      53 -82.4621      54 -83.2639      55 -83.5860
      56 -83.0901      57 -83.1849      58 -84.1351      59 -82.9713      60 -82.8423
      61 -82.9996      62 -82.9688      63 -84.0763      64 -82.8795      65 -83.4578
      66 -81.7036      67 -83.4372      68 -82.7008      69 -83.1074      70 -83.4528
      71 -82.7304      72 -81.3368      73 -82.9177      74 -83.1760      75 -83.4697
      76 -81.4613      77 -81.5690      78 -83.0032      79 -81.4404      80 -84.1466
      81 -83.2662      82 -79.7675      83 -82.9928      84 -79.8191      85 -82.3524
      86 -83.2467      87 -83.6257      88 -83.1086      89 -83.1778      90 -84.1607
      91 -83.1242      92 -82.8313      93 -83.0507      94 -82.9076      95 -84.0569
      96 -83.1876      97 -61.5576      98 -61.3769      99 -60.9048     100 -61.3757
     101 -61.4080     102 -60.7808     103 -61.3962     104 -60.8481     105 -40.4701
     106 -40.8951     107 -40.6263     108 -40.4300     109 -40.8671     110 -40.6074
     111 -38.4987     112 -40.4013     113 -40.8921     114 -40.2556     115-102.8932
     116-102.8953     117-102.8124     118-102.8211     119-102.9545     120-102.8278
```

The point-charge model gives +0.821 eV for the images. Beyond 4.89 Å the 83 far atoms' potentials differ from the model's by −0.066 V, with a scatter of 0.088 V. So E_corr = 0.821 − (−2)(−0.066) = +0.689 eV.

E_defect − E_perfect = −1413.8841 − (−1395.0920) = −18.792 eV.

With the second sampling of k the same atoms gave this.

```
   1 F= -.14138904E+04 E0= -.14138904E+04  d E =-.294905E-30
```

There the difference is −1413.8904 − (−1395.0995) = −18.791 eV. The error bar is √(0.001² + 0.175² + 0.018²), which is rounded to 0.18 eV.

Against the pure elements, with E_F = 0, E_f = −18.792 + (0.689) − (−31.730) + (−13.814) + (−2)(−3.512) = 6.84 ± 0.18 eV. It becomes 6.84 − (−18.15) + (−17.04) = 7.95 eV when F-rich and 6.84 − (−15.56) + (−12.73) = 9.67 eV when F-poor.

##### Its transition levels

Its lowest states cross where E_F = (6.84 − (0.96))/2 = 2.94 eV, from 0 to −2. This leaves out charge −1, for which no run reached a usable energy, and which could add a level or replace one.

#### The Dy-on-Pb antisite, on site Pb1

##### Charge +1

VASP printed this energy after each step of the relaxation, in eV, and then these last iterations.

```
   1 F= -.13705742E+04 E0= -.13705703E+04  d E =-.777433E-02  mag=     2.0000
   1 F= -.13740799E+04 E0= -.13740752E+04  d E =-.137408E+04  mag=     2.0000
   2 F= -.13737926E+04 E0= -.13737888E+04  d E =-.137379E+04  mag=     2.0000
   3 F= -.13714227E+04 E0= -.13714200E+04  d E =-.137142E+04  mag=     2.0000
   4 F= -.13739397E+04 E0= -.13739376E+04  d E =-.137394E+04  mag=     2.0000
   5 F= -.13741432E+04 E0= -.13741422E+04  d E =-.137414E+04  mag=     2.0000
   6 F= -.13743850E+04 E0= -.13743843E+04  d E =-.137438E+04  mag=     2.0000
   7 F= -.13746551E+04 E0= -.13746527E+04  d E =-.137466E+04  mag=     2.0000
   8 F= -.13734038E+04 E0= -.13733971E+04  d E =-.137340E+04  mag=     2.0000
   9 F= -.13706669E+04 E0= -.13706601E+04  d E =-.137067E+04  mag=     1.8894
  10 F= -.13677753E+04 E0= -.13677715E+04  d E =-.136778E+04  mag=     0.3705
  11 F= -.13658231E+04 E0= -.13658198E+04  d E =-.136582E+04  mag=     0.3055
  12 F= -.13698199E+04 E0= -.13698131E+04  d E =-.136982E+04  mag=     0.9370
  13 F= -.13704540E+04 E0= -.13704467E+04  d E =-.137045E+04  mag=     1.8390
   1 F= -.13711671E+04 E0= -.13711617E+04  d E =-.107462E-01  mag=     2.0000
   1 F= -.13747013E+04 E0= -.13747001E+04  d E =-.250805E-02  mag=     0.0000
   1 F= -.13747025E+04 E0= -.13747013E+04  d E =-.256567E-02  mag=     2.0000
   1 F= -.13749181E+04 E0= -.13749147E+04  d E =-.137492E+04  mag=     2.0000
   2 F= -.13727240E+04 E0= -.13727180E+04  d E =-.137272E+04  mag=     2.0000
   3 F= -.13607331E+04 E0= -.13607278E+04  d E =-.136073E+04  mag=     2.0000
   4 F= -.13725929E+04 E0= -.13725886E+04  d E =-.137259E+04  mag=     2.0000
   5 F= -.13734818E+04 E0= -.13734763E+04  d E =-.137348E+04  mag=     2.0000
   6 F= -.13738439E+04 E0= -.13738391E+04  d E =-.137384E+04  mag=     2.0000
   7 F= -.13741805E+04 E0= -.13741755E+04  d E =-.137418E+04  mag=     2.0000
   8 F= -.13742825E+04 E0= -.13742790E+04  d E =-.137428E+04  mag=     2.0000
   9 F= -.13724135E+04 E0= -.13724135E+04  d E =-.137241E+04  mag=     2.0000
  10 F= -.13740702E+04 E0= -.13740652E+04  d E =-.137407E+04  mag=     1.9798
  11 F= -.13744040E+04 E0= -.13744010E+04  d E =-.137440E+04  mag=     1.9943
  12 F= -.13744789E+04 E0= -.13744763E+04  d E =-.137448E+04  mag=     1.9999
   1 F= -.13745266E+04 E0= -.13745260E+04  d E =-.128534E-02  mag=     1.9999
   1 F= -.13749492E+04 E0= -.13749475E+04  d E =-.335097E-02  mag=     2.0000

       N       E                     dE             d eps       ncg     rms          rms(c)
DAV:   1    -0.137497557393E+04   -0.13750E+04   -0.32171E-01  2580   0.611E-01    0.374E+00
DAV:   2    -0.137497026517E+04    0.53088E-02   -0.14885E-02  1860   0.262E-01    0.364E+00
DAV:   3    -0.137496148853E+04    0.87766E-02   -0.45913E-03  1065   0.112E-01    0.322E+00
DAV:   4    -0.137495460673E+04    0.68818E-02   -0.68641E-03  1080   0.109E-01    0.254E+00
DAV:   5    -0.137495060663E+04    0.40001E-02   -0.78598E-03  1080   0.109E-01    0.175E+00
DAV:   6    -0.137494919827E+04    0.14084E-02   -0.59625E-03  1110   0.105E-01
   1 F= -.13749492E+04 E0= -.13749475E+04  d E =-.335097E-02  mag=     2.0000

  free  energy   TOTEN  =     -1374.94919827 eV
  energy  without entropy=    -1374.94584730  energy(sigma->0) =    -1374.94752278
```

It has 2 holes more than the nominal charges would give. It started from the perfect crystal's positions, with the bonds round one or two ions bent to hold the extra charge, slightly shaken. In 31 steps F fell by 4.38 eV, E0 ended at −1374.9475 eV, and the largest force ended at 0.713 eV/Å. The relaxation hadn't ended, with about 0.15 eV still to gain, so the energy is an upper bound. The cell's moment is 2.00 μB. The last 15 of those steps, a run of their own, and the second sampling of k took 231 min of wall time on 60 CPU cores.

Its atoms are F 1 to 96, V 97 to 105, Dy 106 to 115 and Pb 116 to 120. These are the relaxed atoms nearest to the defect, and any others that moved far or hold much spin, with the moments that VASP found in their spheres.

| Atom | From the defect (Å) | Offset x, y, z (Å) | Moved (Å) | Moment (μB) |
|---|---|---|---|---|
| Dy115 (the defect's) | 0.00 | 0.00 0.00 0.00 | 0.23 | −0.01 |
| F22 | 2.14 | 1.08 −1.68 0.75 | 0.25 | 0.09 |
| F69 | 2.16 | −1.47 0.39 1.54 | 0.16 | 0.14 |
| F81 | 2.17 | −0.59 0.67 −1.98 | 0.12 | 0.01 |
| F14 | 2.19 | 1.91 0.65 −0.84 | 0.06 | 0.02 |
| F96 | 2.25 | −1.44 −1.49 −0.87 | 0.16 | 0.00 |
| F68 | 2.28 | 1.02 0.60 1.94 | 0.16 | 0.28 |
| F73 | 2.44 | −0.46 2.38 0.33 | 0.32 | 0.46 |
| F27 | 2.94 | 1.31 −1.66 −2.03 | 0.19 | 0.00 |
| F78 | 3.26 | −3.12 0.52 −0.79 | 0.10 | 0.00 |
| F13 | 3.51 | −1.77 −2.57 1.61 | 0.06 | 0.00 |
| F18 | 3.51 | 0.00 −1.62 3.11 | 0.03 | 0.00 |
| Dy113 | 3.74 | −2.42 −0.15 −2.84 | 0.06 | 0.00 |
| F5 | 3.86 | 3.56 0.30 1.47 | 0.03 | 0.04 |
| F66 | 3.87 | −2.27 2.90 1.20 | 0.20 | 0.43 |
| F34 | 4.74 | 1.37 −4.35 1.29 | 0.09 | 0.17 |

VASP's levels round the last filled one were these, in eV.

```
 spin component 1
 k-point     1 :       0.2300   -0.2300    0.2920
  band No.  band energies     occupation
    461      -2.7037      1.00000
    462      -2.6769      1.00000
    463      -2.6694      1.00000
    464      -2.6535      1.00000
    465      -2.6451      1.00000
    466      -2.6255      1.00000
    467       0.3294      0.00000
    468       0.3836      0.00000
    469       0.4155      0.00000
    470       0.4371      0.00000
    471       0.4455      0.00000
    472       0.4806      0.00000
 spin component 2
 k-point     1 :       0.2300   -0.2300    0.2920
  band No.  band energies     occupation
    459      -2.6445      1.00000
    460      -2.6237      1.00000
    461      -2.6118      1.00000
    462      -2.5774      1.00000
    463      -2.5376      0.99984
    464      -2.5088      0.94069
    465      -2.4647      0.05947
    466      -1.7987      0.00000
    467       0.3288      0.00000
    468       0.3829      0.00000
    469       0.4149      0.00000
    470       0.4363      0.00000
```

The mean potential at the atoms differs from the perfect cell's so that +0.117 eV is added to each, and the perfect cell's highest filled level, −2.440 eV, is taken away. The shares are from VASP's projections on the atoms.

| Spin | Band | Level (eV) | Filling | Atoms spanned | Largest shares |
|---|---|---|---|---|---|
| up | 466 | −0.07 | 1.00 | 4.2 | F85 44%, F21 18%, F53 10% |
| up | 467 | 2.89 | 0.00 | 3.8 | V104 38%, V98 32%, V101 12% |
| down | 464 | 0.05 | 0.94 | 8.5 | F34 21%, F21 20%, F68 9% |
| down | 465 | 0.09 | 0.06 | 6 | F68 31%, F34 18%, F69 15% |
| down | 466 | 0.76 | 0.00 | 2.3 | F73 48%, F66 45% |

VASP's potentials at the atoms were these, in eV.

```
       1 -83.2376       2 -82.3344       3 -83.7510       4 -82.8176       5 -83.3404
       6 -83.2281       7 -82.7865       8 -83.9670       9 -83.0715      10 -83.0317
      11 -83.7243      12 -83.6389      13 -83.4340      14 -82.4110      15 -83.5618
      16 -83.9389      17 -83.2828      18 -84.1100      19 -82.9412      20 -84.1833
      21 -82.3908      22 -82.6515      23 -83.4105      24 -83.2717      25 -83.1872
      26 -83.9860      27 -83.0202      28 -82.9284      29 -83.2571      30 -82.9709
      31 -83.8749      32 -83.2762      33 -83.3202      34 -82.5948      35 -83.8693
      36 -82.9208      37 -83.1862      38 -83.3211      39 -82.6454      40 -84.1123
      41 -83.1630      42 -83.1167      43 -83.7938      44 -83.3691      45 -83.4591
      46 -83.1222      47 -83.5832      48 -84.0366      49 -83.1925      50 -84.0056
      51 -83.0886      52 -84.1419      53 -82.4541      54 -83.4229      55 -83.4224
      56 -83.2251      57 -83.2012      58 -83.9287      59 -83.0045      60 -82.9249
      61 -83.2354      62 -82.8970      63 -83.7309      64 -83.3224      65 -83.2822
      66 -84.2062      67 -83.7974      68 -83.1744      69 -82.8588      70 -83.3598
      71 -82.9794      72 -83.9164      73 -84.3994      74 -83.1413      75 -83.7486
      76 -83.6839      77 -83.4128      78 -83.1539      79 -83.5457      80 -84.0364
      81 -82.2653      82 -84.1006      83 -83.1105      84 -84.2435      85 -82.3752
      86 -83.2768      87 -83.4249      88 -83.2618      89 -83.1473      90 -84.0231
      91 -82.9285      92 -82.9979      93 -83.2350      94 -82.8269      95 -83.8924
      96 -82.7499      97 -61.3017      98 -61.5752      99 -60.9762     100 -61.3522
     101 -61.5419     102 -60.9974     103 -61.3665     104 -61.5907     105 -61.0234
     106 -40.8773     107 -40.7710     108 -40.6574     109 -40.8920     110 -40.7518
     111 -40.6414     112 -40.9477     113 -40.6918     114 -40.8984     115 -40.3539
     116-102.9654     117-102.6728     118-102.9203     119-102.7086     120-102.7342
```

The point-charge model gives +0.205 eV for the images. Beyond 4.89 Å the 78 far atoms' potentials differ from the model's by +0.171 V, with a scatter of 0.083 V. So E_corr = 0.205 − (+1)(0.171) = +0.034 eV.

E_defect − E_perfect = −1374.9475 − (−1395.0920) = 20.144 eV.

With the second sampling of k the same atoms gave this.

```
   1 F= -.13749422E+04 E0= -.13749392E+04  d E =-.590250E-02  mag=     2.0000
```

There the difference is −1374.9392 − (−1395.0995) = 20.160 eV. The error bar is √(0.016² + 0.083² + 0.152²), which is rounded to 0.18 eV.

Against the pure elements, with E_F = 0, E_f = 20.144 + (0.034) − (−31.730) + (−55.900) + (+1)(−3.512) = −7.50 ± 0.18 eV. It becomes −7.50 − (−18.15) + (−10.08) = 0.57 eV when F-rich and −7.50 − (−15.56) + (−6.63) = 1.43 eV when F-poor.

##### Charge 0

VASP printed this energy after each step of the relaxation, in eV, and then these last iterations.

```
   1 F= -.13767034E+04 E0= -.13766989E+04  d E =-.898943E-02  mag=     0.9999
   1 F= -.13771219E+04 E0= -.13771208E+04  d E =-.137712E+04  mag=     1.0000
   2 F= -.13772875E+04 E0= -.13772872E+04  d E =-.137729E+04  mag=     0.9997
   3 F= -.13773403E+04 E0= -.13773403E+04  d E =-.137734E+04  mag=     1.0000
   4 F= -.13773977E+04 E0= -.13773977E+04  d E =-.137740E+04  mag=     1.0000
   5 F= -.13774655E+04 E0= -.13774655E+04  d E =-.137747E+04  mag=     1.0000
   6 F= -.13771063E+04 E0= -.13771063E+04  d E =-.137711E+04  mag=     1.0000
   7 F= -.13775006E+04 E0= -.13775006E+04  d E =-.137750E+04  mag=     1.0000
   8 F= -.13775362E+04 E0= -.13775362E+04  d E =-.137754E+04  mag=     1.0000
   9 F= -.13775628E+04 E0= -.13775628E+04  d E =-.137756E+04  mag=     1.0000
  10 F= -.13775834E+04 E0= -.13775834E+04  d E =-.137758E+04  mag=     1.0000
  11 F= -.13775970E+04 E0= -.13775970E+04  d E =-.137760E+04  mag=     1.0000
  12 F= -.13776023E+04 E0= -.13776023E+04  d E =-.137760E+04  mag=     1.0000
  13 F= -.13776068E+04 E0= -.13776068E+04  d E =-.137761E+04  mag=     1.0000
  14 F= -.13776096E+04 E0= -.13776096E+04  d E =-.137761E+04  mag=     1.0000
  15 F= -.13776119E+04 E0= -.13776119E+04  d E =-.137761E+04  mag=     1.0000
  16 F= -.13776118E+04 E0= -.13776118E+04  d E =-.137761E+04  mag=     1.0000
  17 F= -.13776126E+04 E0= -.13776126E+04  d E =-.137761E+04  mag=     1.0000
  18 F= -.13776132E+04 E0= -.13776132E+04  d E =-.137761E+04  mag=     1.0000
   1 F= -.13776141E+04 E0= -.13776141E+04  d E =-.875597E-33  mag=     1.0000

       N       E                     dE             d eps       ncg     rms          rms(c)
DAV:   1    -0.137761407206E+04   -0.13776E+04   -0.15628E-04  1095   0.242E-02    0.187E-02
DAV:   2    -0.137761407286E+04   -0.80184E-06   -0.37113E-05  1050   0.170E-02    0.106E-02
DAV:   3    -0.137761407401E+04   -0.11556E-05   -0.12901E-05  1050   0.856E-03    0.116E-02
DAV:   4    -0.137761407441E+04   -0.39929E-06   -0.75500E-06  1050   0.852E-03
   1 F= -.13776141E+04 E0= -.13776141E+04  d E =-.875597E-33  mag=     1.0000

  free  energy   TOTEN  =     -1377.61407441 eV
  energy  without entropy=    -1377.61407441  energy(sigma->0) =    -1377.61407441
```

It has 1 hole more than the nominal charges would give. It started from PET-OMat's structure, with the bonds round one or two ions bent to hold the extra charge, slightly shaken. In 20 steps F fell by 0.91 eV, E0 ended at −1377.6141 eV, and the largest force ended at 0.073 eV/Å. The cell's moment is 1.00 μB. The relaxation and the second sampling of k took 72 min of wall time on 60 CPU cores.

Its atoms are F 1 to 96, V 97 to 105, Dy 106 to 115 and Pb 116 to 120. These are the relaxed atoms nearest to the defect, and any others that moved far or hold much spin, with the moments that VASP found in their spheres.

| Atom | From the defect (Å) | Offset x, y, z (Å) | Moved (Å) | Moment (μB) |
|---|---|---|---|---|
| Dy115 (the defect's) | 0.00 | 0.00 0.00 0.00 | 0.14 | 0.00 |
| F22 | 2.11 | 1.02 −1.77 0.53 | 0.16 | 0.00 |
| F69 | 2.16 | −1.57 0.23 1.46 | 0.14 | 0.00 |
| F14 | 2.21 | 1.91 0.57 −0.95 | 0.06 | 0.00 |
| F81 | 2.21 | −0.53 0.59 −2.07 | 0.05 | 0.01 |
| F68 | 2.22 | 0.98 0.74 1.85 | 0.07 | 0.00 |
| F96 | 2.32 | −1.48 −1.51 −0.96 | 0.12 | 0.00 |
| F73 | 2.37 | −0.56 2.30 0.14 | 0.36 | 0.44 |
| F27 | 3.15 | 1.30 −1.82 −2.23 | 0.09 | 0.00 |
| F78 | 3.32 | −3.14 0.52 −0.92 | 0.06 | 0.00 |
| F18 | 3.44 | −0.01 −1.69 2.99 | 0.03 | 0.00 |
| F13 | 3.54 | −1.80 −2.63 1.55 | 0.07 | 0.00 |
| F66 | 3.71 | −2.25 2.76 1.04 | 0.27 | 0.47 |
| Dy113 | 3.76 | −2.36 −0.18 −2.91 | 0.04 | 0.00 |

These pairs are much closer than any of their kind in the perfect crystal: F–F at 1.97 Å.

VASP's levels round the last filled one were these, in eV.

```
 spin component 1
 k-point     1 :       0.2300   -0.2300    0.2920
  band No.  band energies     occupation
    461      -2.5340      1.00000
    462      -2.5272      1.00000
    463      -2.4937      1.00000
    464      -2.4886      1.00000
    465      -2.4685      1.00000
    466      -2.4360      1.00000
    467       0.2599      0.00000
    468       0.3246      0.00000
    469       0.3519      0.00000
    470       0.3901      0.00000
    471       0.4044      0.00000
    472       0.4232      0.00000
 spin component 2
 k-point     1 :       0.2300   -0.2300    0.2920
  band No.  band energies     occupation
    460      -2.5333      1.00000
    461      -2.5258      1.00000
    462      -2.4927      1.00000
    463      -2.4860      1.00000
    464      -2.4681      1.00000
    465      -2.4341      1.00000
    466      -1.4865      0.00000
    467       0.2598      0.00000
    468       0.3245      0.00000
    469       0.3518      0.00000
    470       0.3899      0.00000
    471       0.4043      0.00000
```

The mean potential at the atoms differs from the perfect cell's so that +0.086 eV is added to each, and the perfect cell's highest filled level, −2.440 eV, is taken away. The shares are from VASP's projections on the atoms.

| Spin | Band | Level (eV) | Filling | Atoms spanned | Largest shares |
|---|---|---|---|---|---|
| up | 466 | 0.09 | 1.00 | 4.3 | F68 39%, F69 25%, F2 11% |
| up | 467 | 2.79 | 0.00 | 2.1 | V104 67%, V98 9%, V101 5% |
| down | 465 | 0.09 | 1.00 | 4.3 | F68 39%, F69 25%, F2 12% |
| down | 466 | 1.04 | 0.00 | 2.2 | F66 49%, F73 45% |

E_defect − E_perfect = −1377.6141 − (−1395.0920) = 17.478 eV.

With the second sampling of k the same atoms gave this.

```
   1 F= -.13776194E+04 E0= -.13776194E+04  d E =-.137174E-15  mag=     1.0000
```

There the difference is −1377.6194 − (−1395.0995) = 17.480 eV. The error bar is √(0.002² + 0.001²), which is rounded to 0.01 eV.

Against the pure elements, with E_F = 0, E_f = 17.478 − (−31.730) + (−55.900) = −6.69 ± 0.01 eV. It becomes −6.69 − (−18.15) + (−10.08) = 1.38 eV when F-rich and −6.69 − (−15.56) + (−6.63) = 2.24 eV when F-poor.

##### Charge −1

VASP printed this energy after each step of the relaxation, in eV, and then these last iterations.

```
   1 F= -.13787847E+04 E0= -.13787847E+04  d E =-.856547E-31
   1 F= -.13784204E+04 E0= -.13784204E+04  d E =-.137842E+04
   2 F= -.13794756E+04 E0= -.13794756E+04  d E =-.137948E+04
   3 F= -.13796535E+04 E0= -.13796535E+04  d E =-.137965E+04
   4 F= -.13797176E+04 E0= -.13797176E+04  d E =-.137972E+04
   5 F= -.13797286E+04 E0= -.13797286E+04  d E =-.137973E+04
   6 F= -.13797372E+04 E0= -.13797372E+04  d E =-.137974E+04
   7 F= -.13797384E+04 E0= -.13797384E+04  d E =-.137974E+04
   8 F= -.13797395E+04 E0= -.13797395E+04  d E =-.137974E+04
   1 F= -.13797405E+04 E0= -.13797405E+04  d E =-.340924E-13
   1 F= -.13797361E+04 E0= -.13797361E+04  d E =-.754195E-25
   1 F= -.13797418E+04 E0= -.13797418E+04  d E =-.643343E-11

       N       E                     dE             d eps       ncg     rms          rms(c)
...
DAV:   8    -0.137974618895E+04    0.38417E-02   -0.24083E-02  1380   0.510E-01    0.286E-01
DAV:   9    -0.137974321801E+04    0.29709E-02   -0.64353E-03  1335   0.385E-01    0.185E-01
DAV:  10    -0.137974213153E+04    0.10865E-02   -0.82339E-03  1275   0.298E-01    0.128E-01
DAV:  11    -0.137974204309E+04    0.88435E-04   -0.30177E-03  1140   0.172E-01    0.126E-01
DAV:  12    -0.137974177489E+04    0.26821E-03   -0.10997E-03   840   0.113E-01    0.757E-02
DAV:  13    -0.137974177884E+04   -0.39541E-05   -0.16241E-03  1020   0.961E-02
   1 F= -.13797418E+04 E0= -.13797418E+04  d E =-.643343E-11

  free  energy   TOTEN  =     -1379.74177884 eV
  energy  without entropy=    -1379.74177884  energy(sigma->0) =    -1379.74177884
```

At this charge every ion could keep its nominal one. It started from the perfect crystal's positions, slightly shaken. In 12 steps F fell by 0.96 eV, E0 ended at −1379.7418 eV, and the largest force ended at 0.042 eV/Å. Its electrons are even in number, and this run had no unpaired spins. The relaxation and the second sampling of k took 9 min of wall time on 60 CPU cores.

Its atoms are F 1 to 96, V 97 to 105, Dy 106 to 115 and Pb 116 to 120. These are the relaxed atoms nearest to the defect, and any others that moved far.

| Atom | From the defect (Å) | Offset x, y, z (Å) | Moved (Å) |
|---|---|---|---|
| Dy115 (the defect's) | 0.00 | 0.00 0.00 0.00 | 0.02 |
| F22 | 2.15 | 1.01 −1.84 0.49 | 0.13 |
| F69 | 2.17 | −1.61 0.16 1.44 | 0.12 |
| F73 | 2.18 | −0.30 2.15 0.04 | 0.08 |
| F68 | 2.22 | 0.96 0.59 1.91 | 0.09 |
| F14 | 2.23 | 1.96 0.41 −0.97 | 0.12 |
| F81 | 2.23 | −0.49 0.41 −2.14 | 0.10 |
| F96 | 2.39 | −1.50 −1.60 −0.96 | 0.09 |
| F27 | 3.31 | 1.31 −1.99 −2.29 | 0.03 |
| F78 | 3.37 | −3.22 0.37 −0.92 | 0.01 |
| F18 | 3.54 | −0.02 −1.85 3.01 | 0.02 |
| F13 | 3.66 | −1.78 −2.80 1.56 | 0.01 |
| Dy113 | 3.75 | −2.37 −0.34 −2.89 | 0.06 |
| F5 | 3.76 | 3.51 0.07 1.36 | 0.02 |

VASP's levels round the last filled one were these, in eV.

```
 k-point     1 :       0.2300   -0.2300    0.2920
  band No.  band energies     occupation
    461      -2.5535      2.00000
    462      -2.5364      2.00000
    463      -2.4671      2.00000
    464      -2.4537      2.00000
    465      -2.4165      2.00000
    466      -2.2550      2.00000
    467       0.2933      0.00000
    468       0.3541      0.00000
    469       0.3770      0.00000
    470       0.3918      0.00000
    471       0.4213      0.00000
    472       0.4365      0.00000
```

The mean potential at the atoms differs from the perfect cell's so that +0.054 eV is added to each, and the perfect cell's highest filled level, −2.440 eV, is taken away. The shares are from VASP's projections on the atoms.

| Band | Level (eV) | Filling | Atoms spanned | Largest shares |
|---|---|---|---|---|
| 466 | 0.24 | 1.00 | 3 | F73 51%, F66 25%, F83 4% |
| 467 | 2.79 | 0.00 | 2.7 | V104 58%, V101 12%, V98 11% |

VASP's potentials at the atoms were these, in eV.

```
       1 -83.4343       2 -82.0549       3 -83.7775       4 -82.7543       5 -83.1621
       6 -83.4298       7 -82.9538       8 -84.0141       9 -83.0006      10 -83.0922
      11 -83.8141      12 -83.6047      13 -83.5339      14 -82.1106      15 -83.5826
      16 -84.0750      17 -83.1610      18 -84.0576      19 -82.9925      20 -84.1420
      21 -82.2730      22 -82.1843      23 -83.5800      24 -83.3050      25 -83.0590
      26 -84.0782      27 -82.9793      28 -83.0663      29 -83.3542      30 -82.8535
      31 -83.9190      32 -83.0549      33 -83.4476      34 -82.1063      35 -83.7990
      36 -82.7444      37 -83.2008      38 -83.4242      39 -82.9223      40 -83.9826
      41 -82.9248      42 -83.0881      43 -83.7477      44 -83.6298      45 -83.5520
      46 -83.0735      47 -83.5913      48 -84.0903      49 -83.1950      50 -84.0350
      51 -82.9571      52 -84.1249      53 -82.3082      54 -83.2061      55 -83.5665
      56 -83.3461      57 -83.1214      58 -84.0216      59 -82.9995      60 -83.0474
      61 -83.3281      62 -82.9183      63 -83.9329      64 -83.0653      65 -83.4415
      66 -82.0142      67 -83.7258      68 -82.0300      69 -82.1386      70 -83.4324
      71 -82.9215      72 -83.9564      73 -81.9923      74 -83.0679      75 -83.7279
      76 -83.6939      77 -83.5933      78 -83.1004      79 -83.6377      80 -84.0609
      81 -82.1671      82 -84.0577      83 -82.9487      84 -84.1718      85 -82.3126
      86 -83.3407      87 -83.5522      88 -83.3306      89 -83.1181      90 -84.0554
      91 -82.9295      92 -83.0105      93 -83.3022      94 -82.8263      95 -83.9455
      96 -82.5872      97 -61.4721      98 -61.5811      99 -61.1157     100 -61.4698
     101 -61.5770     102 -61.0961     103 -61.4603     104 -61.6198     105 -61.0736
     106 -40.6967     107 -40.6819     108 -40.6227     109 -40.9083     110 -40.8412
     111 -40.4668     112 -40.6598     113 -40.6716     114 -40.4709     115 -39.9404
     116-102.9207     117-102.7641     118-102.9454     119-102.7424     120-102.7323
```

The point-charge model gives +0.205 eV for the images. Beyond 4.89 Å the 77 far atoms' potentials differ from the model's by +0.044 V, with a scatter of 0.051 V. So E_corr = 0.205 − (−1)(0.044) = +0.249 eV.

E_defect − E_perfect = −1379.7418 − (−1395.0920) = 15.350 eV.

With the second sampling of k the same atoms gave this.

```
   1 F= -.13797486E+04 E0= -.13797486E+04  d E =-.169886E-13
```

There the difference is −1379.7486 − (−1395.0995) = 15.351 eV. The error bar is √(0.001² + 0.051² + 0.001²), which is rounded to 0.05 eV.

Against the pure elements, with E_F = 0, E_f = 15.350 + (0.249) − (−31.730) + (−55.900) + (−1)(−3.512) = −5.06 ± 0.05 eV. It becomes −5.06 − (−18.15) + (−10.08) = 3.01 eV when F-rich and −5.06 − (−15.56) + (−6.63) = 3.87 eV when F-poor.

##### Its transition levels

Its lowest states cross where E_F = (−6.69 − (−7.50))/1 = 0.81 eV, from +1 to 0 and E_F = (−5.06 − (−6.69))/1 = 1.63 eV, from 0 to −1.

#### The V vacancy, on site V2

##### Charge −1

VASP printed this energy after each step of the relaxation, in eV, and then these last iterations.

```
   1 F= -.13594681E+04 E0= -.13594681E+04  d E =-.762021E-16  mag=     4.0000
   1 F= -.13613315E+04 E0= -.13613315E+04  d E =-.136133E+04  mag=     4.0000
   2 F= -.13617385E+04 E0= -.13617385E+04  d E =-.136174E+04  mag=     4.0000
   3 F= -.13618916E+04 E0= -.13618916E+04  d E =-.136189E+04  mag=     4.0000
   4 F= -.13619834E+04 E0= -.13619834E+04  d E =-.136198E+04  mag=     4.0000
   5 F= -.13620746E+04 E0= -.13620746E+04  d E =-.136207E+04  mag=     4.0000
   6 F= -.13622848E+04 E0= -.13622848E+04  d E =-.136228E+04  mag=     4.0000
   7 F= -.13623930E+04 E0= -.13623930E+04  d E =-.136239E+04  mag=     4.0000
   8 F= -.13625156E+04 E0= -.13625156E+04  d E =-.136252E+04  mag=     4.0000
   9 F= -.13625952E+04 E0= -.13625952E+04  d E =-.136260E+04  mag=     4.0000
  10 F= -.13626296E+04 E0= -.13626296E+04  d E =-.136263E+04  mag=     4.0000
  11 F= -.13626499E+04 E0= -.13626499E+04  d E =-.136265E+04  mag=     4.0000
  12 F= -.13626717E+04 E0= -.13626717E+04  d E =-.136267E+04  mag=     4.0000
  13 F= -.13626796E+04 E0= -.13626796E+04  d E =-.136268E+04  mag=     4.0000
  14 F= -.13626816E+04 E0= -.13626816E+04  d E =-.136268E+04  mag=     4.0000
  15 F= -.13627094E+04 E0= -.13627094E+04  d E =-.136271E+04  mag=     4.0000
  16 F= -.13627299E+04 E0= -.13627299E+04  d E =-.136273E+04  mag=     4.0000
  17 F= -.13627704E+04 E0= -.13627704E+04  d E =-.136277E+04  mag=     4.0000
  18 F= -.13627772E+04 E0= -.13627772E+04  d E =-.136278E+04  mag=     4.0000
  19 F= -.13628002E+04 E0= -.13628002E+04  d E =-.136280E+04  mag=     4.0000
  20 F= -.13628081E+04 E0= -.13628081E+04  d E =-.136281E+04  mag=     4.0000
  21 F= -.13628147E+04 E0= -.13628147E+04  d E =-.136281E+04  mag=     4.0000
  22 F= -.13628201E+04 E0= -.13628201E+04  d E =-.136282E+04  mag=     4.0000
  23 F= -.13628227E+04 E0= -.13628227E+04  d E =-.136282E+04  mag=     4.0000
  24 F= -.13628264E+04 E0= -.13628264E+04  d E =-.136283E+04  mag=     4.0000
  25 F= -.13628270E+04 E0= -.13628270E+04  d E =-.136283E+04  mag=     4.0000
  26 F= -.13628307E+04 E0= -.13628307E+04  d E =-.136283E+04  mag=     4.0000
  27 F= -.13628233E+04 E0= -.13628233E+04  d E =-.136282E+04  mag=     4.0000
  28 F= -.13628348E+04 E0= -.13628348E+04  d E =-.136283E+04  mag=     4.0000
  29 F= -.13628357E+04 E0= -.13628357E+04  d E =-.136284E+04  mag=     4.0000
  30 F= -.13628218E+04 E0= -.13628218E+04  d E =-.136282E+04  mag=     4.0000
  31 F= -.13628370E+04 E0= -.13628370E+04  d E =-.136284E+04  mag=     4.0000
  32 F= -.13628384E+04 E0= -.13628384E+04  d E =-.136284E+04  mag=     4.0000
  33 F= -.13628340E+04 E0= -.13628340E+04  d E =-.136283E+04  mag=     4.0000
  34 F= -.13628393E+04 E0= -.13628393E+04  d E =-.136284E+04  mag=     4.0000
  35 F= -.13628388E+04 E0= -.13628388E+04  d E =-.136284E+04  mag=     4.0000
   1 F= -.13628396E+04 E0= -.13628396E+04  d E =-.180118E-12  mag=     4.0000

       N       E                     dE             d eps       ncg     rms          rms(c)
DAV:   1    -0.136283964334E+04   -0.13628E+04   -0.15834E-04  1035   0.119E-02    0.248E-02
DAV:   2    -0.136283964106E+04    0.22827E-05   -0.11027E-05  1005   0.737E-03    0.240E-02
DAV:   3    -0.136283964145E+04   -0.38606E-06   -0.39751E-06  1005   0.408E-03
   1 F= -.13628396E+04 E0= -.13628396E+04  d E =-.180118E-12  mag=     4.0000

  free  energy   TOTEN  =     -1362.83964145 eV
  energy  without entropy=    -1362.83964145  energy(sigma->0) =    -1362.83964145
```

It has 4 holes more than the nominal charges would give. It started from the perfect crystal's positions, with the bonds round one or two ions bent to hold the extra charge, slightly shaken. In 37 steps F fell by 3.37 eV, E0 ended at −1362.8396 eV, and the largest force ended at 0.181 eV/Å. The cell's moment is 4.00 μB. The relaxation and the second sampling of k took 102 min of wall time on 60 CPU cores.

Its atoms are F 1 to 96, V 97 to 104, Dy 105 to 113 and Pb 114 to 119. These are the relaxed atoms nearest to the defect, and any others that moved far or hold much spin, with the moments that VASP found in their spheres.

| Atom | From the defect (Å) | Offset x, y, z (Å) | Moved (Å) | Moment (μB) |
|---|---|---|---|---|
| F82 | 1.11 | 0.58 0.88 −0.36 | 0.90 | 0.95 |
| F79 | 1.89 | −1.16 −1.40 0.51 | 0.52 | 0.52 |
| F77 | 2.03 | 0.20 0.04 −2.02 | 0.52 | 0.36 |
| F72 | 2.06 | −1.05 1.77 0.09 | 0.34 | 0.65 |
| F84 | 2.19 | −0.73 0.77 1.91 | 1.21 | 0.79 |
| F76 | 2.47 | 0.09 −2.38 −0.65 | 1.26 | 0.39 |
| F88 | 3.09 | 1.96 1.71 1.66 | 0.33 | 0.01 |
| F66 | 3.47 | −2.24 −1.66 −2.07 | 0.22 | 0.00 |
| F37 | 3.56 | −0.06 2.87 −2.12 | 0.10 | 0.00 |
| F15 | 3.72 | 3.54 −1.16 0.15 | 0.12 | 0.00 |
| F50 | 3.76 | −3.63 0.88 −0.42 | 0.06 | 0.00 |
| F93 | 3.79 | −0.19 −2.50 2.85 | 0.21 | 0.00 |
| Dy113 | 3.81 | −1.12 −0.60 −3.59 | 0.24 | 0.04 |
| Dy111 | 3.81 | −2.16 −3.10 −0.48 | 0.25 | −0.02 |
| F71 | 4.35 | −0.76 −4.17 0.95 | 0.46 | 0.00 |
| F75 | 5.98 | −1.19 −4.86 3.27 | 0.36 | 0.00 |

These pairs are much closer than any of their kind in the perfect crystal: F–F at 1.90 Å, F–F at 1.91 Å and F–F at 1.97 Å.

VASP's levels round the last filled one were these, in eV.

```
 spin component 1
 k-point     1 :       0.2300   -0.2300    0.2920
  band No.  band energies     occupation
    460      -2.6037      1.00000
    461      -2.5820      1.00000
    462      -2.5444      1.00000
    463      -2.4773      1.00000
    464      -2.4061      1.00000
    465      -2.3376      1.00000
    466       0.3340      0.00000
    467       0.3521      0.00000
    468       0.3894      0.00000
    469       0.3948      0.00000
    470       0.4147      0.00000
    471       0.4245      0.00000
 spin component 2
 k-point     1 :       0.2300   -0.2300    0.2920
  band No.  band energies     occupation
    456      -2.4681      1.00000
    457      -2.4267      1.00000
    458      -2.2438      1.00000
    459      -2.0284      1.00000
    460      -1.7841      1.00000
    461      -1.6962      1.00000
    462      -0.0225      0.00000
    463       0.2147      0.00000
    464       0.3322      0.00000
    465       0.3520      0.00000
    466       0.3889      0.00000
    467       0.3962      0.00000
```

The mean potential at the atoms differs from the perfect cell's so that +0.109 eV is added to each, and the perfect cell's highest filled level, −2.440 eV, is taken away. The shares are from VASP's projections on the atoms.

| Spin | Band | Level (eV) | Filling | Atoms spanned | Largest shares |
|---|---|---|---|---|---|
| up | 464 | 0.14 | 1.00 | 6.7 | F76 27%, F77 18%, F84 16% |
| up | 465 | 0.21 | 1.00 | 5.3 | F84 32%, F76 22%, F79 17% |
| up | 466 | 2.88 | 0.00 | 1.7 | V103 77%, F90 7%, F80 6% |
| down | 457 | 0.12 | 1.00 | 5.3 | F77 38%, F66 15%, F79 10% |
| down | 458 | 0.30 | 1.00 | 6 | F79 26%, F77 24%, F82 15% |
| down | 459 | 0.52 | 1.00 | 4.9 | F76 32%, F77 26%, F79 17% |
| down | 460 | 0.76 | 1.00 | 1.8 | F84 74%, F82 8%, F72 5% |
| down | 461 | 0.85 | 1.00 | 1.6 | F84 79%, F79 6%, F72 3% |
| down | 462 | 2.53 | 0.00 | 3.1 | F82 47%, F72 25%, F77 19% |
| down | 463 | 2.76 | 0.00 | 2.4 | F79 51%, F76 39%, V101 4% |

VASP's potentials at the atoms were these, in eV.

```
       1 -83.6338       2 -82.2483       3 -83.7370       4 -82.8055       5 -83.1309
       6 -83.5787       7 -82.8330       8 -83.9584       9 -83.0382      10 -83.1783
      11 -83.7279      12 -83.6339      13 -83.5235      14 -83.2008      15 -83.5781
      16 -84.2623      17 -83.2810      18 -84.0083      19 -83.1299      20 -84.1776
      21 -82.4954      22 -83.3281      23 -83.6809      24 -83.1289      25 -83.1534
      26 -84.1946      27 -83.1849      28 -82.9903      29 -83.2577      30 -83.0630
      31 -84.1104      32 -83.1783      33 -83.4429      34 -82.0745      35 -83.6126
      36 -82.6065      37 -83.2192      38 -83.4341      39 -82.8597      40 -83.7510
      41 -83.0447      42 -83.0311      43 -83.5979      44 -83.5310      45 -83.4756
      46 -83.1436      47 -83.5072      48 -84.0676      49 -83.2408      50 -83.9280
      51 -83.0787      52 -84.0928      53 -82.4161      54 -83.3102      55 -83.6197
      56 -83.3940      57 -83.2925      58 -84.1953      59 -82.9965      60 -82.9218
      61 -83.0712      62 -83.0422      63 -84.1346      64 -83.0729      65 -83.5288
      66 -82.0835      67 -83.4744      68 -82.9449      69 -83.2357      70 -83.6049
      71 -82.9502      72 -83.1403      73 -83.0786      74 -83.3359      75 -83.6182
      76 -82.6861      77 -82.4373      78 -83.2281      79 -82.6991      80 -84.2662
      81 -83.3591      82 -83.9284      83 -83.1994      84 -82.3598      85 -82.3903
      86 -83.4436      87 -83.7389      88 -83.1711      89 -83.2878      90 -84.2344
      91 -83.1292      92 -82.9205      93 -83.2349      94 -82.9756      95 -84.0341
      96 -83.3618      97 -61.6138      98 -61.5729      99 -61.0272     100 -61.5089
     101 -61.4795     102 -60.9275     103 -61.6183     104 -60.9388     105 -41.0288
     106 -41.0005     107 -40.8433     108 -40.7601     109 -40.9230     110 -40.7384
     111 -40.5730     112 -40.9603     113 -40.6608     114-102.9913     115-102.9100
     116-103.0126     117-102.8056     118-103.0208     119-102.9554
```

The point-charge model gives +0.205 eV for the images. Beyond 4.89 Å the 83 far atoms' potentials differ from the model's by +0.099 V, with a scatter of 0.087 V. So E_corr = 0.205 − (−1)(0.099) = +0.304 eV.

E_defect − E_perfect = −1362.8396 − (−1395.0920) = 32.252 eV.

With the second sampling of k the same atoms gave this.

```
   1 F= -.13628465E+04 E0= -.13628465E+04  d E =-.457244E-14  mag=     4.0000
```

There the difference is −1362.8465 − (−1395.0995) = 32.253 eV. The error bar is √(0.001² + 0.087² + 0.006²), which is rounded to 0.09 eV.

Against the pure elements, with E_F = 0, E_f = 32.252 + (0.304) + (−13.814) + (−1)(−3.512) = 22.25 ± 0.09 eV. It becomes 22.25 + (−17.04) = 5.21 eV when F-rich and 22.25 + (−12.73) = 9.53 eV when F-poor.

##### Charge −2

VASP printed this energy after each step of the relaxation, in eV, and then these last iterations.

```
   1 F= -.13601314E+04 E0= -.13601234E+04  d E =-.160554E-01  mag=     4.7822
   1 F= -.13589121E+04 E0= -.13589046E+04  d E =-.135891E+04  mag=     4.1670
   2 F= -.13566330E+04 E0= -.13566313E+04  d E =-.135663E+04  mag=     3.0000
   3 F= -.13609847E+04 E0= -.13609803E+04  d E =-.136098E+04  mag=     3.2925
   4 F= -.13600299E+04 E0= -.13600253E+04  d E =-.136003E+04  mag=     3.0000
   5 F= -.13614461E+04 E0= -.13614407E+04  d E =-.136145E+04  mag=     3.0000
   6 F= -.13620834E+04 E0= -.13620778E+04  d E =-.136208E+04  mag=     3.0000
   7 F= -.13621875E+04 E0= -.13621834E+04  d E =-.136219E+04  mag=     3.0000
   8 F= -.13597957E+04 E0= -.13597957E+04  d E =-.135980E+04  mag=     3.0000
   9 F= -.13624662E+04 E0= -.13624662E+04  d E =-.136247E+04  mag=     3.0000
  10 F= -.13627410E+04 E0= -.13627410E+04  d E =-.136274E+04  mag=     3.0000
  11 F= -.13629094E+04 E0= -.13629094E+04  d E =-.136291E+04  mag=     3.0000
  12 F= -.13630225E+04 E0= -.13630225E+04  d E =-.136302E+04  mag=     3.0000
  13 F= -.13630891E+04 E0= -.13630891E+04  d E =-.136309E+04  mag=     3.0000
  14 F= -.13632196E+04 E0= -.13632196E+04  d E =-.136322E+04  mag=     3.0000
  15 F= -.13633569E+04 E0= -.13633569E+04  d E =-.136336E+04  mag=     3.0000
  16 F= -.13635410E+04 E0= -.13635410E+04  d E =-.136354E+04  mag=     3.0000
  17 F= -.13637537E+04 E0= -.13637537E+04  d E =-.136375E+04  mag=     3.0000
  18 F= -.13638454E+04 E0= -.13638454E+04  d E =-.136385E+04  mag=     3.0000
  19 F= -.13639111E+04 E0= -.13639111E+04  d E =-.136391E+04  mag=     3.0000
  20 F= -.13639401E+04 E0= -.13639401E+04  d E =-.136394E+04  mag=     3.0000
  21 F= -.13639645E+04 E0= -.13639645E+04  d E =-.136396E+04  mag=     3.0000
  22 F= -.13639810E+04 E0= -.13639810E+04  d E =-.136398E+04  mag=     3.0000
  23 F= -.13639851E+04 E0= -.13639851E+04  d E =-.136399E+04  mag=     3.0000
   1 F= -.13639870E+04 E0= -.13639870E+04  d E =-.235320E-20  mag=     3.0000
   1 F= -.13639870E+04 E0= -.13639870E+04  d E =-.226298E-21  mag=     3.0000
   1 F= -.13640302E+04 E0= -.13640302E+04  d E =-.136403E+04  mag=     3.0000
   2 F= -.13640602E+04 E0= -.13640602E+04  d E =-.136406E+04  mag=     3.0000
   3 F= -.13640704E+04 E0= -.13640704E+04  d E =-.136407E+04  mag=     3.0000
   4 F= -.13640807E+04 E0= -.13640807E+04  d E =-.136408E+04  mag=     3.0000
   5 F= -.13640894E+04 E0= -.13640894E+04  d E =-.136409E+04  mag=     3.0000
   6 F= -.13640942E+04 E0= -.13640942E+04  d E =-.136409E+04  mag=     3.0000
   7 F= -.13641024E+04 E0= -.13641024E+04  d E =-.136410E+04  mag=     3.0000
   8 F= -.13641147E+04 E0= -.13641147E+04  d E =-.136411E+04  mag=     3.0000
   9 F= -.13641168E+04 E0= -.13641168E+04  d E =-.136412E+04  mag=     3.0000
  10 F= -.13641117E+04 E0= -.13641117E+04  d E =-.136411E+04  mag=     3.0000
  11 F= -.13641237E+04 E0= -.13641237E+04  d E =-.136412E+04  mag=     3.0000
  12 F= -.13641304E+04 E0= -.13641304E+04  d E =-.136413E+04  mag=     3.0000
  13 F= -.13641343E+04 E0= -.13641343E+04  d E =-.136413E+04  mag=     3.0000
  14 F= -.13641206E+04 E0= -.13641206E+04  d E =-.136412E+04  mag=     3.0000
  15 F= -.13641389E+04 E0= -.13641389E+04  d E =-.136414E+04  mag=     3.0000
  16 F= -.13641434E+04 E0= -.13641434E+04  d E =-.136414E+04  mag=     3.0000
  17 F= -.13641440E+04 E0= -.13641440E+04  d E =-.136414E+04  mag=     3.0000
  18 F= -.13640664E+04 E0= -.13640664E+04  d E =-.136407E+04  mag=     3.0000
  19 F= -.13641423E+04 E0= -.13641423E+04  d E =-.136414E+04  mag=     3.0000
  20 F= -.13640961E+04 E0= -.13640961E+04  d E =-.136410E+04  mag=     3.0000
  21 F= -.13641368E+04 E0= -.13641368E+04  d E =-.136414E+04  mag=     3.0000
  22 F= -.13640962E+04 E0= -.13640962E+04  d E =-.136410E+04  mag=     3.0000
   1 F= -.13641385E+04 E0= -.13641385E+04  d E =-.157653E-15  mag=     3.0000

       N       E                     dE             d eps       ncg     rms          rms(c)
DAV:   1    -0.136413853342E+04   -0.13641E+04   -0.95194E-04  1050   0.472E-02    0.633E-02
DAV:   2    -0.136413854296E+04   -0.95435E-05   -0.11981E-04  1020   0.294E-02    0.584E-02
DAV:   3    -0.136413854603E+04   -0.30679E-05   -0.40520E-05  1005   0.163E-02
   1 F= -.13641385E+04 E0= -.13641385E+04  d E =-.157653E-15  mag=     3.0000

  free  energy   TOTEN  =     -1364.13854603 eV
  energy  without entropy=    -1364.13854603  energy(sigma->0) =    -1364.13854603
```

It has 3 holes more than the nominal charges would give. It started from the perfect crystal's positions, with the bonds round one or two ions bent to hold the extra charge, slightly shaken. In 49 steps F fell by 4.01 eV, E0 ended at −1364.1385 eV, and the largest force ended at 0.226 eV/Å. The cell's moment is 3.00 μB. The last 24 of those steps, a run of their own, and the second sampling of k took 44 min of wall time on 60 CPU cores.

Its atoms are F 1 to 96, V 97 to 104, Dy 105 to 113 and Pb 114 to 119. These are the relaxed atoms nearest to the defect, and any others that moved far or hold much spin, with the moments that VASP found in their spheres.

| Atom | From the defect (Å) | Offset x, y, z (Å) | Moved (Å) | Moment (μB) |
|---|---|---|---|---|
| F84 | 0.89 | −0.43 0.40 0.67 | 1.27 | 0.94 |
| F82 | 1.85 | 1.44 0.91 −0.74 | 0.38 | 0.75 |
| F77 | 2.11 | 0.30 0.00 −2.09 | 0.66 | 0.22 |
| F72 | 2.27 | −1.29 1.86 −0.21 | 0.55 | 0.50 |
| F79 | 2.30 | −1.84 −0.95 1.00 | 0.89 | 0.35 |
| F76 | 2.42 | 0.32 −2.36 −0.41 | 1.01 | 0.00 |
| F88 | 3.14 | 2.10 1.70 1.61 | 0.28 | 0.01 |
| F66 | 3.29 | −2.12 −1.55 −1.98 | 0.41 | 0.00 |
| Dy111 | 3.31 | −1.86 −2.73 −0.24 | 0.75 | 0.00 |
| F37 | 3.68 | 0.08 2.97 −2.17 | 0.29 | 0.00 |
| F15 | 3.75 | 3.54 −1.20 0.16 | 0.12 | 0.00 |
| Dy113 | 3.76 | −1.01 −0.57 −3.58 | 0.36 | 0.04 |
| F39 | 3.78 | 0.79 3.64 0.66 | 0.15 | 0.00 |
| F93 | 3.87 | −0.23 −2.60 2.86 | 0.29 | 0.00 |
| F86 | 4.17 | 2.57 1.11 −3.10 | 0.34 | 0.00 |
| F71 | 4.42 | −0.72 −4.25 0.99 | 0.53 | 0.00 |
| F36 | 4.66 | 2.78 3.51 −1.29 | 0.52 | 0.00 |
| F64 | 4.72 | 0.01 1.08 −4.60 | 0.31 | 0.00 |
| Pb116 | 4.75 | 1.90 3.04 −3.11 | 0.62 | 0.00 |
| F68 | 4.85 | 1.12 −4.40 −1.72 | 0.38 | 0.00 |
| F42 | 5.59 | −2.94 −1.25 −4.59 | 0.31 | 0.00 |
| F75 | 6.08 | −1.20 −4.96 3.30 | 0.44 | 0.00 |
| F49 | 6.14 | 1.09 3.25 −5.10 | 0.38 | 0.00 |
| F41 | 6.19 | 1.57 5.10 −3.13 | 0.53 | 0.00 |

These pairs are much closer than any of their kind in the perfect crystal: F–F at 1.91 Å, F–F at 1.98 Å and F–F at 1.98 Å.

VASP's levels round the last filled one were these, in eV.

```
 spin component 1
 k-point     1 :       0.2300   -0.2300    0.2920
  band No.  band energies     occupation
    460      -2.2471      1.00000
    461      -2.1992      1.00000
    462      -2.1261      1.00000
    463      -1.9711      1.00000
    464      -1.9043      1.00000
    465      -1.7998      1.00000
    466       0.2404      0.00000
    467       0.2738      0.00000
    468       0.2848      0.00000
    469       0.3219      0.00000
    470       0.3298      0.00000
    471       0.3684      0.00000
 spin component 2
 k-point     1 :       0.2300   -0.2300    0.2920
  band No.  band energies     occupation
    457      -2.1062      1.00000
    458      -1.9618      1.00000
    459      -1.8865      1.00000
    460      -1.6843      1.00000
    461      -1.4788      1.00000
    462      -1.3686      1.00000
    463       0.1876      0.00000
    464       0.2413      0.00000
    465       0.2738      0.00000
    466       0.2847      0.00000
    467       0.3218      0.00000
    468       0.3298      0.00000
```

The mean potential at the atoms differs from the perfect cell's so that +0.078 eV is added to each, and the perfect cell's highest filled level, −2.440 eV, is taken away. The shares are from VASP's projections on the atoms.

| Spin | Band | Level (eV) | Filling | Atoms spanned | Largest shares |
|---|---|---|---|---|---|
| up | 460 | 0.27 | 1.00 | 3.7 | F76 50%, F71 6%, F2 6% |
| up | 461 | 0.32 | 1.00 | 3.3 | F76 51%, F68 19%, F72 5% |
| up | 462 | 0.39 | 1.00 | 5.6 | F79 29%, F84 21%, F72 18% |
| up | 463 | 0.55 | 1.00 | 2.8 | F77 53%, F82 25%, Dy113 14% |
| up | 464 | 0.61 | 1.00 | 2.3 | F77 63%, F82 22% |
| up | 465 | 0.72 | 1.00 | 2.3 | F77 63%, F82 12%, F76 12% |
| up | 466 | 2.76 | 0.00 | 1.6 | V103 78%, F90 7%, F80 6% |
| down | 457 | 0.41 | 1.00 | 5.8 | F76 30%, F82 23%, F79 11% |
| down | 458 | 0.56 | 1.00 | 6.3 | F72 25%, F79 24%, F76 14% |
| down | 459 | 0.63 | 1.00 | 3.7 | F72 40%, F77 30%, F82 12% |
| down | 460 | 0.83 | 1.00 | 4.5 | F84 29%, F77 26%, F72 24% |
| down | 461 | 1.04 | 1.00 | 2.5 | F82 47%, F77 43% |
| down | 462 | 1.15 | 1.00 | 2.9 | F82 54%, F77 20%, F79 9% |
| down | 463 | 2.71 | 0.00 | 3.2 | F84 48%, F79 21%, F72 16% |
| down | 464 | 2.76 | 0.00 | 1.7 | V103 76%, F90 6%, F80 6% |

VASP's potentials at the atoms were these, in eV.

```
       1 -83.8399       2 -82.1293       3 -83.5597       4 -82.8370       5 -82.9861
       6 -83.6621       7 -82.7307       8 -84.0109       9 -82.9531      10 -83.2217
      11 -83.6189      12 -83.5503      13 -83.5177      14 -83.1388      15 -83.5191
      16 -84.4065      17 -83.2783      18 -83.9636      19 -83.1924      20 -84.1571
      21 -82.5566      22 -83.3070      23 -83.7879      24 -83.3325      25 -83.1403
      26 -84.2185      27 -83.3203      28 -82.9621      29 -83.1722      30 -83.0623
      31 -84.2251      32 -83.2602      33 -83.4905      34 -82.1401      35 -83.6353
      36 -82.8618      37 -83.3100      38 -83.5204      39 -83.0474      40 -83.5402
      41 -83.1892      42 -82.9089      43 -83.5831      44 -83.5237      45 -83.3752
      46 -83.0966      47 -83.3202      48 -84.1086      49 -83.2564      50 -83.8462
      51 -83.1012      52 -83.9911      53 -82.4546      54 -83.1104      55 -83.6931
      56 -83.2790      57 -83.2703      58 -84.2910      59 -82.8934      60 -82.9885
      61 -83.1646      62 -83.0539      63 -84.2373      64 -82.4000      65 -83.5992
      66 -82.1291      67 -83.6951      68 -82.7350      69 -82.9626      70 -83.6858
      71 -83.0488      72 -82.2507      73 -83.0577      74 -83.3859      75 -83.7313
      76 -81.6510      77 -81.3921      78 -83.4671      79 -82.0789      80 -84.3001
      81 -83.3565      82 -82.1905      83 -83.1407      84 -83.5180      85 -82.3772
      86 -83.5940      87 -83.8210      88 -83.2410      89 -83.3585      90 -84.3318
      91 -83.1132      92 -82.9557      93 -83.2875      94 -82.9674      95 -84.1338
      96 -83.3356      97 -61.7035      98 -61.5044      99 -60.9901     100 -61.5835
     101 -61.3553     102 -61.0416     103 -61.7137     104 -61.0815     105 -40.8569
     106 -41.0277     107 -40.8685     108 -40.6808     109 -40.8721     110 -40.7859
     111 -40.5544     112 -41.0928     113 -40.1979     114-102.9265     115-102.9950
     116-103.0862     117-102.8063     118-102.9601     119-102.9895
```

The point-charge model gives +0.821 eV for the images. Beyond 4.89 Å the 83 far atoms' potentials differ from the model's by +0.037 V, with a scatter of 0.128 V. So E_corr = 0.821 − (−2)(0.037) = +0.894 eV.

E_defect − E_perfect = −1364.1385 − (−1395.0920) = 30.953 eV.

With the second sampling of k the same atoms gave this.

```
   1 F= -.13641463E+04 E0= -.13641463E+04  d E =-.150779E-13  mag=     3.0000
```

There the difference is −1364.1463 − (−1395.0995) = 30.953 eV. The error bar is √(0.000² + 0.255² + 0.010²), which is rounded to 0.26 eV.

Against the pure elements, with E_F = 0, E_f = 30.953 + (0.894) + (−13.814) + (−2)(−3.512) = 25.06 ± 0.26 eV. It becomes 25.06 + (−17.04) = 8.01 eV when F-rich and 25.06 + (−12.73) = 12.33 eV when F-poor.

##### Charge −4

VASP printed this energy after each step of the relaxation, in eV, and then these last iterations.

```
   1 F= -.13594650E+04 E0= -.13594560E+04  d E =-.180384E-01  mag=     4.4991
   1 F= -.13611674E+04 E0= -.13611576E+04  d E =-.136117E+04  mag=     3.4281
   2 F= -.13603886E+04 E0= -.13603798E+04  d E =-.136039E+04  mag=     3.1907
   3 F= -.13618976E+04 E0= -.13618879E+04  d E =-.136190E+04  mag=     3.4649
   4 F= -.13621875E+04 E0= -.13621791E+04  d E =-.136219E+04  mag=     3.1922
   5 F= -.13622661E+04 E0= -.13622591E+04  d E =-.136227E+04  mag=     3.0000
   6 F= -.13629547E+04 E0= -.13629478E+04  d E =-.136295E+04  mag=     3.0000
   7 F= -.13632609E+04 E0= -.13632540E+04  d E =-.136326E+04  mag=     3.0000
   8 F= -.13592415E+04 E0= -.13592342E+04  d E =-.135924E+04  mag=     3.0000
   9 F= -.13630756E+04 E0= -.13630686E+04  d E =-.136308E+04  mag=     3.0000
  10 F= -.13633525E+04 E0= -.13633455E+04  d E =-.136335E+04  mag=     3.0000
  11 F= -.13634417E+04 E0= -.13634347E+04  d E =-.136344E+04  mag=     3.0000
   1 F= -.13634721E+04 E0= -.13634654E+04  d E =-.134176E-01  mag=     3.0000
   1 F= -.13635601E+04 E0= -.13635532E+04  d E =-.136356E+04  mag=     3.0000
   2 F= -.13622979E+04 E0= -.13622912E+04  d E =-.136230E+04  mag=     3.0000
   3 F= -.13633803E+04 E0= -.13633735E+04  d E =-.136338E+04  mag=     3.0000
   4 F= -.13635946E+04 E0= -.13635877E+04  d E =-.136359E+04  mag=     3.0000
   5 F= -.13634918E+04 E0= -.13634849E+04  d E =-.136349E+04  mag=     3.0000
   6 F= -.13630444E+04 E0= -.13630375E+04  d E =-.136304E+04  mag=     3.0000
   7 F= -.13635319E+04 E0= -.13635249E+04  d E =-.136353E+04  mag=     3.0000
   8 F= -.13634875E+04 E0= -.13634806E+04  d E =-.136349E+04  mag=     3.0000
   9 F= -.13635421E+04 E0= -.13635352E+04  d E =-.136354E+04  mag=     3.0000
  10 F= -.13631862E+04 E0= -.13631793E+04  d E =-.136319E+04  mag=     3.0000
  11 F= -.13636112E+04 E0= -.13636042E+04  d E =-.136361E+04  mag=     3.0000
  12 F= -.13636498E+04 E0= -.13636429E+04  d E =-.136365E+04  mag=     3.0000
  13 F= -.13637116E+04 E0= -.13637046E+04  d E =-.136371E+04  mag=     3.0000
  14 F= -.13613293E+04 E0= -.13613222E+04  d E =-.136133E+04  mag=     3.0000
   1 F= -.13623309E+04 E0= -.13623238E+04  d E =-.141952E-01  mag=     3.0000
   1 F= -.13637408E+04 E0= -.13637339E+04  d E =-.137431E-01  mag=     3.0000

       N       E                     dE             d eps       ncg     rms          rms(c)
DAV:   1    -0.136376049546E+04   -0.13638E+04   -0.10399E-01  1470   0.199E-01    0.785E+00
DAV:   2    -0.136373601235E+04    0.24483E-01   -0.27088E-02  1530   0.226E-01    0.334E+00
DAV:   3    -0.136374114755E+04   -0.51352E-02   -0.50971E-02  1350   0.130E-01    0.261E+00
DAV:   4    -0.136374078409E+04    0.36346E-03   -0.14142E-02  1380   0.126E-01
   1 F= -.13637408E+04 E0= -.13637339E+04  d E =-.137431E-01  mag=     3.0000

  free  energy   TOTEN  =     -1363.74078409 eV
  energy  without entropy=    -1363.72704101  energy(sigma->0) =    -1363.73391255
```

It has 1 hole more than the nominal charges would give. It started from the perfect crystal's positions, with the bonds round one or two ions bent to hold the extra charge, slightly shaken. In 29 steps F fell by 4.28 eV, E0 ended at −1363.7339 eV, and the largest force ended at 0.472 eV/Å. The relaxation hadn't ended, with about 0.05 eV still to gain, so the energy is an upper bound. The cell's moment is 3.00 μB. The last 17 of those steps, a run of their own, and the second sampling of k took 195 min of wall time on 60 CPU cores.

Its atoms are F 1 to 96, V 97 to 104, Dy 105 to 113 and Pb 114 to 119. These are the relaxed atoms nearest to the defect, and any others that moved far or hold much spin, with the moments that VASP found in their spheres.

| Atom | From the defect (Å) | Offset x, y, z (Å) | Moved (Å) | Moment (μB) |
|---|---|---|---|---|
| F84 | 1.20 | 0.15 0.79 0.89 | 1.10 | 0.87 |
| F82 | 1.94 | 1.61 1.03 −0.28 | 0.27 | 0.66 |
| F77 | 2.12 | 0.00 0.03 −2.12 | 0.43 | 0.00 |
| F72 | 2.24 | −1.11 1.94 0.00 | 0.50 | 0.33 |
| F79 | 2.24 | −1.81 −1.20 0.55 | 0.49 | 0.00 |
| F76 | 2.30 | 0.56 −2.20 −0.39 | 0.74 | 0.00 |
| F88 | 3.53 | 2.31 1.80 1.98 | 0.17 | 0.00 |
| F37 | 3.61 | −0.16 2.86 −2.19 | 0.17 | 0.00 |
| Dy111 | 3.65 | −2.13 −2.93 −0.37 | 0.39 | 0.00 |
| F66 | 3.70 | −2.34 −1.83 −2.21 | 0.03 | 0.00 |
| F93 | 3.72 | −0.10 −2.45 2.80 | 0.14 | 0.00 |
| F50 | 3.73 | −3.62 0.79 −0.39 | 0.04 | 0.00 |
| F15 | 3.81 | 3.64 −1.13 0.13 | 0.07 | 0.00 |
| Dy113 | 3.82 | −1.17 −0.62 −3.58 | 0.22 | 0.00 |
| F71 | 4.21 | −0.63 −4.07 0.89 | 0.33 | 0.00 |
| F68 | 4.79 | 1.09 −4.35 −1.67 | 0.31 | 0.00 |
| V100 | 5.49 | −2.44 −0.57 4.89 | 0.08 | 0.24 |
| V103 | 5.61 | 2.64 −0.63 4.90 | 0.03 | 0.39 |
| V97 | 8.35 | −1.01 6.65 4.94 | 0.03 | 0.39 |

These pairs are much closer than any of their kind in the perfect crystal: F–F at 1.90 Å and F–F at 1.93 Å.

VASP's levels round the last filled one were these, in eV.

```
 spin component 1
 k-point     1 :       0.2300   -0.2300    0.2920
  band No.  band energies     occupation
    461      -1.1649      1.00000
    462      -1.1354      1.00000
    463      -1.1186      1.00000
    464      -1.0047      1.00000
    465      -0.9262      1.00000
    466       0.2706      0.56234
    467       0.2811      0.27971
    468       0.2870      0.15795
    469       0.3531      0.00000
    470       0.3778      0.00000
    471       0.4319      0.00000
    472       0.4901      0.00000
 spin component 2
 k-point     1 :       0.2300   -0.2300    0.2920
  band No.  band energies     occupation
    458      -1.1871      1.00000
    459      -1.1476      1.00000
    460      -1.1028      1.00000
    461      -0.9528      1.00000
    462      -0.7582      1.00000
    463      -0.3724      1.00000
    464       0.3716      0.00000
    465       0.3824      0.00000
    466       0.4363      0.00000
    467       0.4867      0.00000
    468       0.5093      0.00000
    469       0.5516      0.00000
```

The mean potential at the atoms differs from the perfect cell's so that +0.010 eV is added to each, and the perfect cell's highest filled level, −2.440 eV, is taken away. The shares are from VASP's projections on the atoms.

| Spin | Band | Level (eV) | Filling | Atoms spanned | Largest shares |
|---|---|---|---|---|---|
| up | 461 | 1.29 | 1.00 | 5.4 | F79 28%, F77 26%, F82 12% |
| up | 462 | 1.32 | 1.00 | 3.2 | F79 53%, F77 12%, F76 9% |
| up | 463 | 1.33 | 1.00 | 5.2 | F77 29%, F82 21%, F84 21% |
| up | 464 | 1.45 | 1.00 | 4.2 | F82 36%, F79 28%, F77 16% |
| up | 465 | 1.52 | 1.00 | 3.8 | F79 44%, F82 24%, F77 8% |
| up | 466 | 2.72 | 0.56 | 4.1 | V97 39%, V103 27%, V100 12% |
| up | 467 | 2.73 | 0.28 | 3.1 | V103 48%, V97 28%, F90 5% |
| up | 468 | 2.74 | 0.16 | 2.2 | V100 67%, V97 8%, F48 6% |
| down | 458 | 1.26 | 1.00 | 5.2 | F72 36%, F77 15%, F79 11% |
| down | 459 | 1.30 | 1.00 | 2.4 | F79 59%, F77 24%, Dy111 4% |
| down | 460 | 1.35 | 1.00 | 4.9 | F77 37%, F76 15%, F79 15% |
| down | 461 | 1.50 | 1.00 | 2.1 | F79 68%, F76 9%, F82 7% |
| down | 462 | 1.69 | 1.00 | 1.7 | F82 75%, F72 9%, F84 5% |
| down | 463 | 2.08 | 1.00 | 2.1 | F82 68%, F84 16%, F77 7% |
| down | 464 | 2.82 | 0.00 | 1.7 | V98 77%, F8 6%, F18 3% |

Some of these orbitals are only partly filled, so a further distortion or another spin state could lower the energy.

VASP's potentials at the atoms were these, in eV.

```
       1 -83.3581       2 -82.4215       3 -83.6029       4 -82.7714       5 -83.1829
       6 -83.4955       7 -83.0386       8 -84.0690       9 -83.2130      10 -83.4110
      11 -83.7433      12 -83.6801      13 -83.6465      14 -83.4196      15 -83.6994
      16 -83.8837      17 -83.4728      18 -84.0752      19 -83.3983      20 -84.3197
      21 -82.5992      22 -83.5294      23 -83.6343      24 -83.4257      25 -83.3865
      26 -83.8277      27 -83.2684      28 -83.0483      29 -83.3156      30 -83.1924
      31 -83.9515      32 -83.2619      33 -83.3804      34 -82.0362      35 -83.3913
      36 -82.3637      37 -83.2189      38 -83.2861      39 -82.9814      40 -83.7681
      41 -83.0456      42 -83.0569      43 -83.5294      44 -83.7162      45 -83.5485
      46 -83.3030      47 -83.4598      48 -83.8825      49 -83.1492      50 -83.9510
      51 -83.1055      52 -84.1912      53 -82.6281      54 -83.3787      55 -83.5748
      56 -83.3598      57 -83.3991      58 -83.9561      59 -83.0692      60 -82.9063
      61 -83.1070      62 -83.2847      63 -83.9829      64 -82.9628      65 -83.3735
      66 -81.9639      67 -83.8009      68 -82.9419      69 -83.1921      70 -83.4466
      71 -82.9923      72 -81.2910      73 -83.1065      74 -83.4538      75 -83.7475
      76 -80.7788      77 -80.3610      78 -83.3652      79 -80.2462      80 -83.6804
      81 -83.4823      82 -81.0173      83 -83.2501      84 -82.2626      85 -82.4807
      86 -83.5685      87 -83.5447      88 -83.1376      89 -83.4979      90 -83.6124
      91 -83.2627      92 -83.0906      93 -83.3359      94 -83.0773      95 -83.9422
      96 -83.5463      97 -60.8139      98 -61.5874      99 -61.0822     100 -61.0091
     101 -61.4605     102 -60.8798     103 -60.6790     104 -61.1231     105 -40.6230
     106 -41.0725     107 -41.0239     108 -40.5500     109 -40.9618     110 -40.8600
     111 -40.1740     112 -41.1255     113 -40.0452     114-103.1492     115-103.1548
     116-103.0830     117-102.9491     118-103.2071     119-103.0873
```

The point-charge model gives +3.284 eV for the images. Beyond 4.89 Å the 83 far atoms' potentials differ from the model's by −0.120 V, with a scatter of 0.263 V. So E_corr = 3.284 − (−4)(−0.120) = +2.805 eV.

E_defect − E_perfect = −1363.7339 − (−1395.0920) = 31.358 eV.

With the second sampling of k the same atoms gave this.

```
   1 F= -.13637432E+04 E0= -.13637363E+04  d E =-.137991E-01  mag=     3.0000
```

There the difference is −1363.7363 − (−1395.0995) = 31.363 eV. The error bar is √(0.005² + 1.052² + 0.051²), which is rounded to 1.05 eV.

Against the pure elements, with E_F = 0, E_f = 31.358 + (2.805) + (−13.814) + (−4)(−3.512) = 34.40 ± 1.05 eV. It becomes 34.40 + (−17.04) = 17.35 eV when F-rich and 34.40 + (−12.73) = 21.67 eV when F-poor.

##### Its transition levels

Its lowest states cross where E_F = (25.06 − (22.25))/1 = 2.80 eV, from −1 to −2. This leaves out charges −5 and −3, for which no run reached a usable energy, and which could add a level or replace one.

#### The V interstitial, from void 3

##### Charge +5

VASP printed this energy after each step of the relaxation, in eV, and then these last iterations.

```
   1 F= -.14079924E+04 E0= -.14079738E+04  d E =-.373479E-01
   1 F= -.14101980E+04 E0= -.14101873E+04  d E =-.141020E+04
   2 F= -.14061565E+04 E0= -.14061536E+04  d E =-.140616E+04
   3 F= -.14114782E+04 E0= -.14114703E+04  d E =-.141148E+04
   4 F= -.14120647E+04 E0= -.14120597E+04  d E =-.141206E+04
   5 F= -.14124993E+04 E0= -.14124957E+04  d E =-.141250E+04
   6 F= -.14129297E+04 E0= -.14129286E+04  d E =-.141293E+04
   7 F= -.14133155E+04 E0= -.14133155E+04  d E =-.141332E+04
   8 F= -.14136301E+04 E0= -.14136301E+04  d E =-.141363E+04
   9 F= -.14141311E+04 E0= -.14141311E+04  d E =-.141413E+04
  10 F= -.14143393E+04 E0= -.14143393E+04  d E =-.141434E+04
  11 F= -.14144070E+04 E0= -.14144070E+04  d E =-.141441E+04
  12 F= -.14135628E+04 E0= -.14135628E+04  d E =-.141356E+04
  13 F= -.14146740E+04 E0= -.14146740E+04  d E =-.141467E+04
  14 F= -.14147381E+04 E0= -.14147381E+04  d E =-.141474E+04
  15 F= -.14148299E+04 E0= -.14148299E+04  d E =-.141483E+04
  16 F= -.14148836E+04 E0= -.14148836E+04  d E =-.141488E+04
  17 F= -.14149357E+04 E0= -.14149357E+04  d E =-.141494E+04
  18 F= -.14149706E+04 E0= -.14149706E+04  d E =-.141497E+04
  19 F= -.14150051E+04 E0= -.14150051E+04  d E =-.141501E+04
  20 F= -.14150263E+04 E0= -.14150263E+04  d E =-.141503E+04
  21 F= -.14150405E+04 E0= -.14150405E+04  d E =-.141504E+04
  22 F= -.14150573E+04 E0= -.14150573E+04  d E =-.141506E+04
  23 F= -.14150676E+04 E0= -.14150676E+04  d E =-.141507E+04
  24 F= -.14150764E+04 E0= -.14150764E+04  d E =-.141508E+04
  25 F= -.14150859E+04 E0= -.14150859E+04  d E =-.141509E+04
  26 F= -.14150954E+04 E0= -.14150954E+04  d E =-.141510E+04
  27 F= -.14151037E+04 E0= -.14151037E+04  d E =-.141510E+04
  28 F= -.14151131E+04 E0= -.14151131E+04  d E =-.141511E+04
  29 F= -.14151215E+04 E0= -.14151215E+04  d E =-.141512E+04
  30 F= -.14151302E+04 E0= -.14151302E+04  d E =-.141513E+04
  31 F= -.14151465E+04 E0= -.14151465E+04  d E =-.141515E+04
  32 F= -.14151478E+04 E0= -.14151478E+04  d E =-.141515E+04
  33 F= -.14151611E+04 E0= -.14151611E+04  d E =-.141516E+04
  34 F= -.14151725E+04 E0= -.14151725E+04  d E =-.141517E+04
  35 F= -.14151821E+04 E0= -.14151821E+04  d E =-.141518E+04
  36 F= -.14151948E+04 E0= -.14151948E+04  d E =-.141519E+04
  37 F= -.14151966E+04 E0= -.14151966E+04  d E =-.141520E+04
  38 F= -.14152000E+04 E0= -.14152000E+04  d E =-.141520E+04
  39 F= -.14152052E+04 E0= -.14152052E+04  d E =-.141521E+04
  40 F= -.14152085E+04 E0= -.14152085E+04  d E =-.141521E+04
   1 F= -.14152103E+04 E0= -.14152103E+04  d E =-.502073E-42

       N       E                     dE             d eps       ncg     rms          rms(c)
DAV:   1    -0.141521025982E+04   -0.14152E+04   -0.28286E-04   615   0.331E-02    0.205E-02
DAV:   2    -0.141521026384E+04   -0.40203E-05   -0.54682E-05   540   0.198E-02    0.972E-03
DAV:   3    -0.141521026511E+04   -0.12712E-05   -0.19662E-05   540   0.109E-02    0.117E-02
DAV:   4    -0.141521026627E+04   -0.11580E-05   -0.11640E-05   540   0.916E-03
   1 F= -.14152103E+04 E0= -.14152103E+04  d E =-.502073E-42

  free  energy   TOTEN  =     -1415.21026627 eV
  energy  without entropy=    -1415.21026627  energy(sigma->0) =    -1415.21026627
```

At this charge every ion could keep its nominal one. It started from PET-OMat's structure, slightly shaken. In 42 steps F fell by 7.22 eV, E0 ended at −1415.2103 eV, and the largest force ended at 0.081 eV/Å. Its electrons are even in number, and this run had no unpaired spins. The relaxation and the second sampling of k took 109 min of wall time on 60 CPU cores.

Its atoms are F 1 to 96, V 97 to 106, Dy 107 to 115 and Pb 116 to 121. These are the relaxed atoms nearest to the defect, and any others that moved far.

| Atom | From the defect (Å) | Offset x, y, z (Å) | Moved (Å) |
|---|---|---|---|
| V106 (the defect's) | 0.00 | 0.00 0.00 0.00 |  |
| F35 | 1.73 | −1.54 −0.79 −0.04 | 1.01 |
| F48 | 1.74 | −0.84 1.33 −0.74 | 0.27 |
| F33 | 1.79 | 0.45 1.15 1.30 | 0.96 |
| F21 | 1.83 | 0.35 −1.18 1.35 | 0.24 |
| F93 | 1.87 | 1.46 0.66 −0.96 | 0.90 |
| F75 | 1.88 | 0.54 −1.41 −1.12 | 0.47 |
| V105 | 3.16 | 2.27 −0.93 −1.99 | 0.58 |
| F67 | 3.19 | 2.94 −1.17 −0.44 | 0.53 |
| F57 | 3.24 | −2.04 0.06 2.52 | 0.09 |
| F55 | 3.36 | −1.86 2.36 1.49 | 0.45 |
| F71 | 3.48 | 1.11 −0.46 −3.27 | 0.51 |
| F60 | 3.50 | −1.83 0.02 −2.99 | 0.14 |
| F95 | 3.56 | 0.52 3.52 −0.08 | 0.20 |
| F61 | 3.62 | −3.38 0.61 −1.13 | 0.82 |
| V100 | 3.85 | −0.92 3.65 0.80 | 0.87 |
| F88 | 3.89 | −2.48 −2.11 −2.12 | 0.52 |
| F80 | 4.18 | 3.93 1.43 −0.20 | 0.40 |
| F87 | 4.20 | 2.69 2.71 1.76 | 0.49 |
| F94 | 4.29 | 0.19 3.53 2.42 | 1.42 |
| F92 | 4.41 | 3.50 0.08 −2.68 | 0.31 |
| F84 | 4.42 | 1.87 3.07 −2.56 | 0.49 |
| F24 | 4.46 | 2.69 −2.43 −2.60 | 0.44 |
| F85 | 5.34 | −4.86 −1.57 1.57 | 0.38 |

These pairs are much closer than any of their kind in the perfect crystal: V–V at 3.16 Å.

VASP's levels round the last filled one were these, in eV.

```
 k-point     1 :       0.2300   -0.2300    0.2920
  band No.  band energies     occupation
    466      -2.2062      2.00000
    467      -2.1892      2.00000
    468      -2.1492      2.00000
    469      -2.1166      2.00000
    470      -2.0834      2.00000
    471      -2.0659      2.00000
    472      -0.4583      0.00000
    473      -0.2925      0.00000
    474      -0.2308      0.00000
    475      -0.2058      0.00000
    476      -0.0484      0.00000
    477       0.0092      0.00000
```

The mean potential at the atoms differs from the perfect cell's so that −0.015 eV is added to each, and the perfect cell's highest filled level, −2.440 eV, is taken away. The shares are from VASP's projections on the atoms.

| Band | Level (eV) | Filling | Atoms spanned | Largest shares |
|---|---|---|---|---|
| 466 | 0.22 | 1.00 | 6.3 | F66 34%, F73 15%, F44 7% |
| 467 | 0.24 | 1.00 | 6.8 | F34 30%, F56 16%, F28 15% |
| 468 | 0.28 | 1.00 | 4 | F34 44%, F41 23%, F28 4% |
| 469 | 0.31 | 1.00 | 4.9 | F53 32%, F2 25%, F9 19% |
| 470 | 0.34 | 1.00 | 4.2 | F53 43%, F9 16%, F2 16% |
| 471 | 0.36 | 1.00 | 2.1 | F53 69%, F89 4%, F34 4% |
| 472 | 1.97 | 0.00 | 2.8 | V106 48%, V105 34%, F24 4% |
| 473 | 2.13 | 0.00 | 3.2 | V106 42%, V105 36%, F24 3% |
| 474 | 2.19 | 0.00 | 1.7 | V100 76%, F58 8%, F38 4% |
| 475 | 2.22 | 0.00 | 2.7 | V106 58%, V105 17%, F48 5% |
| 476 | 2.38 | 0.00 | 2.3 | V105 63%, V106 15%, F67 5% |
| 477 | 2.43 | 0.00 | 1.7 | V100 76%, F58 7%, F95 6% |

VASP's potentials at the atoms were these, in eV.

```
       1 -82.9100       2 -81.7761       3 -83.1500       4 -82.3703       5 -82.6727
       6 -82.8467       7 -82.3977       8 -83.3551       9 -82.2816      10 -82.5488
      11 -83.0879      12 -83.1138      13 -83.0213      14 -82.7245      15 -83.1035
      16 -83.5379      17 -82.6537      18 -83.3669      19 -82.3691      20 -83.5483
      21 -84.3914      22 -82.8286      23 -83.0733      24 -85.3727      25 -82.9422
      26 -83.5374      27 -82.3015      28 -82.4308      29 -82.6072      30 -82.7495
      31 -83.8190      32 -82.5440      33 -84.6779      34 -81.6579      35 -84.7039
      36 -82.4079      37 -82.5922      38 -85.2954      39 -84.8747      40 -83.3736
      41 -82.3272      42 -83.1491      43 -84.2955      44 -82.8963      45 -82.9040
      46 -82.6762      47 -82.8367      48 -84.6201      49 -82.6402      50 -83.4571
      51 -82.9812      52 -83.4062      53 -81.8534      54 -82.7144      55 -85.0340
      56 -82.5701      57 -83.1448      58 -84.8652      59 -83.2490      60 -83.6696
      61 -84.6548      62 -82.2718      63 -83.3843      64 -82.6671      65 -83.3594
      66 -81.8084      67 -84.6470      68 -82.2611      69 -82.8571      70 -83.1922
      71 -84.3441      72 -83.5754      73 -82.4529      74 -82.7875      75 -84.8698
      76 -83.0149      77 -83.0872      78 -82.5122      79 -83.0509      80 -84.0081
      81 -82.7878      82 -83.5607      83 -82.7334      84 -83.5365      85 -82.5804
      86 -82.4662      87 -83.2191      88 -84.5062      89 -82.4947      90 -83.7961
      91 -83.0523      92 -85.2840      93 -84.6517      94 -83.8034      95 -84.9809
      96 -82.4602      97 -60.9705      98 -61.0711      99 -60.4334     100 -62.0316
     101 -60.9542     102 -61.6889     103 -61.2472     104 -61.1105     105 -62.1778
     106 -62.2977     107 -40.4119     108 -40.3550     109 -40.0276     110 -40.3102
     111 -40.6181     112 -40.0549     113 -40.5862     114 -40.7370     115 -40.1794
     116-102.2518     117-102.0874     118-102.2107     119-102.7299     120-102.3261
     121-102.7341
```

F39, 5.6 Å away, lies 2.2 V from the far atoms' median. So the alignment leaves out F39. F38, 5.5 Å away, lies 1.9 V from the far atoms' median. So the alignment leaves out F38.

The point-charge model gives +5.131 eV for the images. Beyond 4.89 Å the 81 remaining far atoms' potentials differ from the model's by +0.051 V, with a scatter of 0.296 V. So E_corr = 5.131 − (+5)(0.051) = +4.874 eV.

E_defect − E_perfect = −1415.2103 − (−1395.0920) = −20.118 eV.

With the second sampling of k the same atoms gave this.

```
   1 F= -.14152169E+04 E0= -.14152169E+04  d E =-.713238E-44
```

There the difference is −1415.2169 − (−1395.0995) = −20.117 eV. The error bar is √(0.001² + 1.481² + 0.010²), which is rounded to 1.48 eV.

Against the pure elements, with E_F = 0, E_f = −20.118 + (4.874) − (−13.814) + (+5)(−3.512) = −18.99 ± 1.48 eV. It becomes −18.99 − (−17.04) = −1.95 eV when F-rich and −18.99 − (−12.73) = −6.26 eV when F-poor.

##### Charge +4

VASP printed this energy after each step of the relaxation, in eV, and then these last iterations.

```
   1 F= -.14102116E+04 E0= -.14102047E+04  d E =-.137344E-01  mag=     1.0000
   1 F= -.14129617E+04 E0= -.14129562E+04  d E =-.141296E+04  mag=     1.0000
   2 F= -.14118586E+04 E0= -.14118586E+04  d E =-.141186E+04  mag=     1.0000
   3 F= -.14138271E+04 E0= -.14138253E+04  d E =-.141383E+04  mag=     1.0000
   4 F= -.14139292E+04 E0= -.14139292E+04  d E =-.141393E+04  mag=     1.0000
   5 F= -.14145410E+04 E0= -.14145410E+04  d E =-.141454E+04  mag=     1.0000
   6 F= -.14146039E+04 E0= -.14146039E+04  d E =-.141460E+04  mag=     1.0000
   7 F= -.14147647E+04 E0= -.14147647E+04  d E =-.141476E+04  mag=     1.0000
   8 F= -.14148399E+04 E0= -.14148399E+04  d E =-.141484E+04  mag=     1.0000
   9 F= -.14149969E+04 E0= -.14149969E+04  d E =-.141500E+04  mag=     1.0000
  10 F= -.14151321E+04 E0= -.14151321E+04  d E =-.141513E+04  mag=     1.0000
  11 F= -.14151510E+04 E0= -.14151510E+04  d E =-.141515E+04  mag=     1.0000
  12 F= -.14150155E+04 E0= -.14150155E+04  d E =-.141502E+04  mag=     1.0000
  13 F= -.14152924E+04 E0= -.14152924E+04  d E =-.141529E+04  mag=     1.0000
  14 F= -.14153356E+04 E0= -.14153356E+04  d E =-.141534E+04  mag=     1.0000
  15 F= -.14154047E+04 E0= -.14154047E+04  d E =-.141540E+04  mag=     1.0000
  16 F= -.14153856E+04 E0= -.14153856E+04  d E =-.141539E+04  mag=     1.0000
  17 F= -.14155400E+04 E0= -.14155400E+04  d E =-.141554E+04  mag=     1.0000
  18 F= -.14155818E+04 E0= -.14155818E+04  d E =-.141558E+04  mag=     1.0000
  19 F= -.14156605E+04 E0= -.14156605E+04  d E =-.141566E+04  mag=     1.0000
  20 F= -.14156709E+04 E0= -.14156709E+04  d E =-.141567E+04  mag=     1.0000
  21 F= -.14157265E+04 E0= -.14157265E+04  d E =-.141573E+04  mag=     1.0000
  22 F= -.14157427E+04 E0= -.14157427E+04  d E =-.141574E+04  mag=     1.0000
  23 F= -.14157586E+04 E0= -.14157586E+04  d E =-.141576E+04  mag=     1.0000
  24 F= -.14157652E+04 E0= -.14157652E+04  d E =-.141577E+04  mag=     1.0000
  25 F= -.14157736E+04 E0= -.14157736E+04  d E =-.141577E+04  mag=     1.0000
  26 F= -.14157777E+04 E0= -.14157777E+04  d E =-.141578E+04  mag=     1.0000
  27 F= -.14157805E+04 E0= -.14157805E+04  d E =-.141578E+04  mag=     1.0000
   1 F= -.14157811E+04 E0= -.14157811E+04  d E =-.876609E-42  mag=     1.0000

       N       E                     dE             d eps       ncg     rms          rms(c)
DAV:   1    -0.141578108579E+04   -0.14158E+04   -0.64778E-04  1365   0.519E-02    0.652E-02
DAV:   2    -0.141578107495E+04    0.10840E-04   -0.91619E-05  1125   0.272E-02    0.401E-02
DAV:   3    -0.141578106914E+04    0.58069E-05   -0.66347E-05  1065   0.165E-02    0.210E-02
DAV:   4    -0.141578107180E+04   -0.26551E-05   -0.19789E-05  1035   0.114E-02
   1 F= -.14157811E+04 E0= -.14157811E+04  d E =-.876609E-42  mag=     1.0000

  free  energy   TOTEN  =     -1415.78107180 eV
  energy  without entropy=    -1415.78107180  energy(sigma->0) =    -1415.78107180
```

It has 1 electron more than the nominal charges would give. It started from PET-OMat's structure, with the bonds round one or two ions bent to hold the extra charge, slightly shaken. In 29 steps F fell by 5.57 eV, E0 ended at −1415.7811 eV, and the largest force ended at 0.050 eV/Å. The cell's moment is 1.00 μB. The relaxation and the second sampling of k took 59 min of wall time on 60 CPU cores.

Its atoms are F 1 to 96, V 97 to 106, Dy 107 to 115 and Pb 116 to 121. These are the relaxed atoms nearest to the defect, and any others that moved far or hold much spin, with the moments that VASP found in their spheres.

| Atom | From the defect (Å) | Offset x, y, z (Å) | Moved (Å) | Moment (μB) |
|---|---|---|---|---|
| V106 (the defect's) | 0.00 | 0.00 0.00 0.00 |  | 0.91 |
| F35 | 1.82 | −1.69 −0.60 −0.32 | 0.73 | 0.00 |
| F33 | 1.83 | 0.58 1.03 1.40 | 0.96 | −0.01 |
| F21 | 1.84 | 0.23 −1.29 1.30 | 0.25 | 0.00 |
| F93 | 1.87 | 1.34 0.69 −1.10 | 0.71 | −0.02 |
| F48 | 1.91 | −0.84 1.65 −0.44 | 0.32 | −0.01 |
| F75 | 1.93 | 0.56 −1.44 −1.15 | 0.36 | −0.02 |
| F67 | 3.12 | 2.90 −1.06 −0.41 | 0.30 | −0.01 |
| V105 | 3.14 | 2.24 −0.93 −1.99 | 0.44 | 0.08 |
| F57 | 3.21 | −1.95 −0.03 2.56 | 0.10 | 0.00 |
| F60 | 3.23 | −1.51 0.04 −2.85 | 0.15 | 0.00 |
| F55 | 3.43 | −1.80 2.39 1.67 | 0.48 | 0.00 |
| V100 | 3.53 | −0.92 3.37 0.53 | 0.64 | 0.03 |
| F71 | 3.60 | 1.16 −0.53 −3.37 | 0.37 | 0.00 |
| F61 | 3.69 | −3.23 1.04 −1.44 | 0.38 | 0.00 |
| F88 | 3.86 | −2.33 −2.12 −2.22 | 0.43 | 0.00 |
| F87 | 4.19 | 2.86 2.54 1.71 | 0.36 | 0.00 |
| F94 | 4.35 | 0.54 3.38 2.68 | 1.10 | 0.00 |
| F58 | 4.35 | −1.93 3.84 −0.71 | 0.31 | 0.00 |
| F24 | 4.45 | 2.73 −2.45 −2.52 | 0.35 | 0.00 |
| F84 | 4.48 | 1.91 3.15 −2.55 | 0.32 | 0.00 |
| F43 | 4.56 | −4.30 −1.17 −0.99 | 0.59 | 0.00 |
| F38 | 5.16 | −1.11 4.84 1.42 | 0.78 | 0.00 |
| F85 | 5.23 | −4.70 −1.60 1.64 | 0.34 | 0.00 |

These pairs are much closer than any of their kind in the perfect crystal: V–V at 3.14 Å and V–V at 3.53 Å.

VASP's levels round the last filled one were these, in eV.

```
 spin component 1
 k-point     1 :       0.2300   -0.2300    0.2920
  band No.  band energies     occupation
    467      -2.2516      1.00000
    468      -2.1881      1.00000
    469      -2.1737      1.00000
    470      -2.1204      1.00000
    471      -2.1103      1.00000
    472      -0.7971      1.00000
    473      -0.3867      0.00000
    474      -0.2958      0.00000
    475      -0.1290      0.00000
    476      -0.0909      0.00000
    477       0.0509      0.00000
    478       0.1923      0.00000
 spin component 2
 k-point     1 :       0.2300   -0.2300    0.2920
  band No.  band energies     occupation
    466      -2.2654      1.00000
    467      -2.2516      1.00000
    468      -2.1882      1.00000
    469      -2.1738      1.00000
    470      -2.1206      1.00000
    471      -2.1107      1.00000
    472      -0.2967      0.00000
    473      -0.1043      0.00000
    474      -0.0589      0.00000
    475      -0.0036      0.00000
    476       0.1524      0.00000
    477       0.2721      0.00000
```

The mean potential at the atoms differs from the perfect cell's so that −0.044 eV is added to each, and the perfect cell's highest filled level, −2.440 eV, is taken away. The shares are from VASP's projections on the atoms.

| Spin | Band | Level (eV) | Filling | Atoms spanned | Largest shares |
|---|---|---|---|---|---|
| up | 467 | 0.14 | 1.00 | 4.9 | F66 38%, F73 20%, F34 10% |
| up | 468 | 0.21 | 1.00 | 6 | F2 28%, F9 24%, F53 11% |
| up | 469 | 0.22 | 1.00 | 4.9 | F34 37%, F41 22%, F2 8% |
| up | 470 | 0.28 | 1.00 | 2.7 | F53 60%, F9 8%, F2 6% |
| up | 471 | 0.29 | 1.00 | 1.9 | F53 72%, F34 4%, F62 4% |
| up | 472 | 1.60 | 1.00 | 1.7 | V106 75%, V105 6%, F35 5% |
| up | 473 | 2.01 | 0.00 | 2.1 | V100 69%, V106 7%, F58 7% |
| up | 474 | 2.10 | 0.00 | 2.4 | V105 62%, V106 13%, F24 7% |
| up | 475 | 2.27 | 0.00 | 3.6 | V100 45%, V105 26%, V106 9% |
| up | 476 | 2.31 | 0.00 | 3.2 | V105 46%, V100 31%, F67 4% |
| up | 477 | 2.45 | 0.00 | 3 | V105 54%, V106 19%, V100 6% |
| up | 478 | 2.59 | 0.00 | 4.9 | V106 32%, V102 24%, V105 21% |
| down | 466 | 0.13 | 1.00 | 4.7 | F34 44%, F66 9%, F73 5% |
| down | 467 | 0.14 | 1.00 | 4.9 | F66 38%, F73 20%, F34 10% |
| down | 468 | 0.21 | 1.00 | 6 | F2 28%, F9 24%, F53 11% |
| down | 469 | 0.22 | 1.00 | 4.9 | F34 37%, F41 22%, F2 8% |
| down | 470 | 0.28 | 1.00 | 2.7 | F53 60%, F9 8%, F2 6% |
| down | 471 | 0.29 | 1.00 | 1.9 | F53 72%, F34 4%, F62 4% |
| down | 472 | 2.10 | 0.00 | 1.6 | V100 80%, F58 8%, F38 6% |
| down | 473 | 2.29 | 0.00 | 1.9 | V105 71%, V100 8%, F24 5% |
| down | 474 | 2.34 | 0.00 | 2 | V100 70%, V105 9%, F95 7% |
| down | 475 | 2.39 | 0.00 | 1.6 | V105 78%, F92 6%, F67 4% |
| down | 476 | 2.55 | 0.00 | 1.6 | V105 77%, F24 7%, F67 7% |
| down | 477 | 2.67 | 0.00 | 1.6 | V102 79%, F43 9%, F39 5% |

VASP's potentials at the atoms were these, in eV.

```
       1 -82.9500       2 -81.8538       3 -83.3109       4 -82.4066       5 -82.7526
       6 -82.9015       7 -82.5130       8 -83.4379       9 -82.3651      10 -82.5795
      11 -83.2597      12 -83.1700      13 -83.0541      14 -82.7287      15 -83.1461
      16 -83.5899      17 -82.7027      18 -83.4474      19 -82.4188      20 -83.6213
      21 -84.1288      22 -82.8071      23 -83.1619      24 -85.2020      25 -82.6888
      26 -83.5957      27 -82.3831      28 -82.5685      29 -82.8467      30 -82.6562
      31 -83.6994      32 -82.5813      33 -83.9632      34 -81.7168      35 -84.0953
      36 -82.4396      37 -82.7482      38 -85.0078      39 -84.8040      40 -83.4112
      41 -82.3655      42 -82.9210      43 -84.2531      44 -82.9789      45 -83.0967
      46 -82.6974      47 -82.9968      48 -84.3330      49 -82.6396      50 -83.5867
      51 -82.7984      52 -83.5432      53 -81.8719      54 -82.7477      55 -84.9138
      56 -82.7531      57 -83.0716      58 -85.3930      59 -82.9027      60 -83.4564
      61 -83.8676      62 -82.3057      63 -83.4665      64 -82.6373      65 -83.1998
      66 -81.8291      67 -84.5672      68 -82.2837      69 -82.8527      70 -83.1175
      71 -84.2763      72 -83.6453      73 -82.4595      74 -82.7790      75 -84.5349
      76 -83.0824      77 -83.1439      78 -82.5289      79 -83.1072      80 -83.9019
      81 -82.7370      82 -83.6321      83 -82.6789      84 -83.6177      85 -82.2966
      86 -82.5818      87 -83.1948      88 -83.8408      89 -82.4818      90 -83.7197
      91 -82.9801      92 -85.0326      93 -84.4242      94 -82.7886      95 -84.9446
      96 -82.4970      97 -61.0307      98 -61.1274      99 -60.6088     100 -62.0766
     101 -61.0629     102 -61.5212     103 -61.1629     104 -61.1787     105 -62.0240
     106 -60.5629     107 -40.5114     108 -40.4082     109 -40.1218     110 -40.5111
     111 -40.6316     112 -40.1458     113 -40.6600     114 -40.5531     115 -40.1204
     116-102.3204     117-102.1288     118-102.2939     119-102.4690     120-102.3752
     121-102.7100
```

F39, 5.3 Å away, lies 2.1 V from the far atoms' median. So the alignment leaves out F39. F38, 5.2 Å away, lies 1.6 V from the far atoms' median. So the alignment leaves out F38.

The point-charge model gives +3.284 eV for the images. Beyond 4.89 Å the 81 remaining far atoms' potentials differ from the model's by −0.002 V, with a scatter of 0.215 V. So E_corr = 3.284 − (+4)(−0.002) = +3.291 eV.

E_defect − E_perfect = −1415.7811 − (−1395.0920) = −20.689 eV.

With the second sampling of k the same atoms gave this.

```
   1 F= -.14157881E+04 E0= -.14157881E+04  d E =-.306419E-42  mag=     1.0000
```

There the difference is −1415.7881 − (−1395.0995) = −20.689 eV. The error bar is √(0.000² + 0.861² + 0.001²), which is rounded to 0.86 eV.

Against the pure elements, with E_F = 0, E_f = −20.689 + (3.291) − (−13.814) + (+4)(−3.512) = −17.63 ± 0.86 eV. It becomes −17.63 − (−17.04) = −0.59 eV when F-rich and −17.63 − (−12.73) = −4.90 eV when F-poor.

##### Charge +3

VASP printed this energy after each step of the relaxation, in eV, and then these last iterations.

```
   1 F= -.14106553E+04 E0= -.14106484E+04  d E =-.138591E-01  mag=     2.0000
   1 F= -.14146309E+04 E0= -.14146309E+04  d E =-.141463E+04  mag=     2.0000
   2 F= -.14147963E+04 E0= -.14147963E+04  d E =-.141480E+04  mag=     2.0000
   3 F= -.14152295E+04 E0= -.14152295E+04  d E =-.141523E+04  mag=     2.0000
   4 F= -.14153116E+04 E0= -.14153116E+04  d E =-.141531E+04  mag=     2.0000
   5 F= -.14154073E+04 E0= -.14154073E+04  d E =-.141541E+04  mag=     2.0000
   6 F= -.14153866E+04 E0= -.14153866E+04  d E =-.141539E+04  mag=     2.0000
   7 F= -.14154773E+04 E0= -.14154772E+04  d E =-.141548E+04  mag=     2.0000
   8 F= -.14155294E+04 E0= -.14155294E+04  d E =-.141553E+04  mag=     2.0000
   9 F= -.14155248E+04 E0= -.14155248E+04  d E =-.141552E+04  mag=     2.0000
  10 F= -.14155644E+04 E0= -.14155644E+04  d E =-.141556E+04  mag=     2.0000
  11 F= -.14155679E+04 E0= -.14155677E+04  d E =-.141557E+04  mag=     2.0000
  12 F= -.14156016E+04 E0= -.14156016E+04  d E =-.141560E+04  mag=     2.0000
  13 F= -.14156085E+04 E0= -.14156085E+04  d E =-.141561E+04  mag=     2.0000
  14 F= -.14156130E+04 E0= -.14156130E+04  d E =-.141561E+04  mag=     2.0000
  15 F= -.14156198E+04 E0= -.14156198E+04  d E =-.141562E+04  mag=     2.0000
  16 F= -.14156220E+04 E0= -.14156220E+04  d E =-.141562E+04  mag=     2.0000
  17 F= -.14156262E+04 E0= -.14156262E+04  d E =-.141563E+04  mag=     2.0000
  18 F= -.14156302E+04 E0= -.14156302E+04  d E =-.141563E+04  mag=     2.0000
  19 F= -.14156355E+04 E0= -.14156355E+04  d E =-.141564E+04  mag=     2.0000
  20 F= -.14156381E+04 E0= -.14156381E+04  d E =-.141564E+04  mag=     2.0000
  21 F= -.14156394E+04 E0= -.14156394E+04  d E =-.141564E+04  mag=     2.0000
  22 F= -.14156444E+04 E0= -.14156444E+04  d E =-.141564E+04  mag=     2.0000
  23 F= -.14156487E+04 E0= -.14156487E+04  d E =-.141565E+04  mag=     2.0000
  24 F= -.14156511E+04 E0= -.14156511E+04  d E =-.141565E+04  mag=     2.0000
  25 F= -.14156537E+04 E0= -.14156537E+04  d E =-.141565E+04  mag=     2.0000
  26 F= -.14156570E+04 E0= -.14156570E+04  d E =-.141566E+04  mag=     2.0000
  27 F= -.14155629E+04 E0= -.14155628E+04  d E =-.141556E+04  mag=     2.0000
  28 F= -.14156568E+04 E0= -.14156568E+04  d E =-.141566E+04  mag=     2.0000
  29 F= -.14155712E+04 E0= -.14155711E+04  d E =-.141557E+04  mag=     2.0000
  30 F= -.14156445E+04 E0= -.14156444E+04  d E =-.141564E+04  mag=     2.0000
   1 F= -.14156450E+04 E0= -.14156450E+04  d E =-.107498E-03  mag=     2.0000

       N       E                     dE             d eps       ncg     rms          rms(c)
DAV:   1    -0.141564509369E+04   -0.14156E+04   -0.93556E-04  1305   0.264E-02    0.245E-01
DAV:   2    -0.141564501860E+04    0.75094E-04   -0.10525E-03  1245   0.360E-02    0.954E-02
DAV:   3    -0.141564503783E+04   -0.19239E-04   -0.14057E-04  1110   0.191E-02    0.314E-02
DAV:   4    -0.141564503497E+04    0.28687E-05   -0.15361E-05  1080   0.972E-03
   1 F= -.14156450E+04 E0= -.14156450E+04  d E =-.107498E-03  mag=     2.0000

  free  energy   TOTEN  =     -1415.64503497 eV
  energy  without entropy=    -1415.64492747  energy(sigma->0) =    -1415.64498122
```

It has 2 electrons more than the nominal charges would give. It started from PET-OMat's structure, with the bonds round one or two ions bent to hold the extra charge, slightly shaken. In 32 steps F fell by 4.99 eV, E0 ended at −1415.6450 eV, and the largest force ended at 0.452 eV/Å. The cell's moment is 2.00 μB. The relaxation and the second sampling of k took 147 min of wall time on 60 CPU cores.

Its atoms are F 1 to 96, V 97 to 106, Dy 107 to 115 and Pb 116 to 121. These are the relaxed atoms nearest to the defect, and any others that moved far or hold much spin, with the moments that VASP found in their spheres.

| Atom | From the defect (Å) | Offset x, y, z (Å) | Moved (Å) | Moment (μB) |
|---|---|---|---|---|
| V106 (the defect's) | 0.00 | 0.00 0.00 0.00 |  | 0.92 |
| F21 | 1.77 | −0.51 −1.26 1.14 | 0.46 | −0.03 |
| F33 | 1.80 | 0.50 1.08 1.35 | 1.32 | 0.01 |
| F48 | 1.85 | −1.38 1.24 −0.13 | 0.32 | −0.01 |
| F93 | 1.86 | 0.69 0.89 −1.47 | 0.32 | −0.03 |
| F67 | 1.93 | 1.72 −0.82 −0.29 | 0.37 | 0.00 |
| F75 | 1.96 | −0.31 −1.28 −1.44 | 0.09 | 0.01 |
| V105 | 2.79 | 1.41 −0.91 −2.23 | 0.44 | 0.88 |
| F35 | 3.09 | −2.94 −0.84 −0.45 | 0.09 | 0.00 |
| F95 | 3.34 | 0.06 3.34 −0.05 | 0.05 | −0.01 |
| V100 | 3.57 | −1.51 3.18 0.58 | 0.43 | 0.18 |
| F80 | 3.60 | 3.35 1.32 −0.14 | 0.39 | 0.00 |
| F60 | 3.65 | −2.25 0.01 −2.87 | 0.05 | 0.00 |
| F89 | 3.66 | 2.51 0.08 2.66 | 0.17 | 0.00 |
| F91 | 3.75 | −0.24 −0.13 3.74 | 0.36 | 0.00 |
| F55 | 3.82 | −2.49 2.32 1.75 | 0.46 | 0.00 |
| F24 | 4.00 | 2.16 −2.42 −2.35 | 0.43 | −0.04 |
| F87 | 4.03 | 2.34 2.72 1.85 | 0.57 | 0.00 |
| F70 | 4.10 | −2.53 −2.80 1.60 | 0.37 | 0.00 |
| F94 | 4.21 | −0.19 3.32 2.58 | 1.25 | 0.00 |
| F58 | 4.29 | −2.52 3.39 −0.74 | 0.44 | 0.00 |
| F38 | 5.21 | −1.74 4.76 1.25 | 0.81 | 0.00 |
| F85 | 5.87 | −5.41 −1.64 1.58 | 0.37 | 0.00 |
| F42 | 6.84 | 0.59 4.74 4.89 | 0.67 | 0.00 |

These pairs are much closer than any of their kind in the perfect crystal: V–V at 2.79 Å and V–V at 3.57 Å.

VASP's levels round the last filled one were these, in eV.

```
 spin component 1
 k-point     1 :       0.2300   -0.2300    0.2920
  band No.  band energies     occupation
    468      -2.2485      1.00000
    469      -2.2369      1.00000
    470      -2.1558      1.00000
    471      -2.0959      1.00000
    472      -1.0846      1.00000
    473      -0.5734      0.99886
    474      -0.4871      0.00114
    475      -0.0995      0.00000
    476       0.0587      0.00000
    477       0.1159      0.00000
    478       0.5955      0.00000
    479       0.6346      0.00000
 spin component 2
 k-point     1 :       0.2300   -0.2300    0.2920
  band No.  band energies     occupation
    466      -2.2738      1.00000
    467      -2.2551      1.00000
    468      -2.2487      1.00000
    469      -2.2371      1.00000
    470      -2.1558      1.00000
    471      -2.0959      1.00000
    472       0.0025      0.00000
    473       0.0911      0.00000
    474       0.6239      0.00000
    475       0.6918      0.00000
    476       0.7171      0.00000
    477       0.7397      0.00000
```

The mean potential at the atoms differs from the perfect cell's so that −0.091 eV is added to each, and the perfect cell's highest filled level, −2.440 eV, is taken away. The shares are from VASP's projections on the atoms.

| Spin | Band | Level (eV) | Filling | Atoms spanned | Largest shares |
|---|---|---|---|---|---|
| up | 468 | 0.10 | 1.00 | 4.4 | F53 45%, F28 9%, F56 8% |
| up | 469 | 0.11 | 1.00 | 3.6 | F53 51%, F2 8%, F9 7% |
| up | 470 | 0.19 | 1.00 | 2.6 | F34 61%, F47 7%, F53 6% |
| up | 471 | 0.25 | 1.00 | 2.4 | F34 61%, F41 21%, F12 4% |
| up | 472 | 1.26 | 1.00 | 1.8 | V106 75%, F33 6%, V105 5% |
| up | 473 | 1.78 | 1.00 | 2.1 | V105 68%, V100 9%, F92 6% |
| up | 474 | 1.86 | 0.00 | 2.2 | V100 67%, F58 8%, V106 7% |
| up | 475 | 2.25 | 0.00 | 2.2 | V100 65%, V106 14%, F95 6% |
| up | 476 | 2.41 | 0.00 | 1.6 | V106 79%, F33 5%, F21 4% |
| up | 477 | 2.46 | 0.00 | 2.3 | V106 64%, V100 15%, F48 5% |
| down | 469 | 0.11 | 1.00 | 3.7 | F53 50%, F2 8%, F9 7% |
| down | 470 | 0.19 | 1.00 | 2.6 | F34 61%, F47 7%, F53 5% |
| down | 471 | 0.25 | 1.00 | 2.4 | F34 61%, F41 21%, F12 4% |
| down | 472 | 2.35 | 0.00 | 1.5 | V100 81%, F58 8%, F38 5% |
| down | 473 | 2.44 | 0.00 | 1.6 | V100 79%, F95 6%, F38 5% |

VASP's potentials at the atoms were these, in eV.

```
       1 -83.1030       2 -81.9025       3 -83.2534       4 -82.3604       5 -82.8621
       6 -82.9691       7 -82.5062       8 -83.4687       9 -82.5330      10 -82.7181
      11 -83.1867      12 -83.2148      13 -83.1819      14 -82.7692      15 -83.1590
      16 -83.7728      17 -82.8409      18 -83.5002      19 -82.5592      20 -83.6327
      21 -84.7830      22 -82.8740      23 -83.3022      24 -84.6434      25 -82.9542
      26 -83.6927      27 -82.5228      28 -82.4763      29 -82.7290      30 -82.9146
      31 -83.9748      32 -82.6354      33 -84.2930      34 -81.5924      35 -83.1886
      36 -82.4714      37 -82.7838      38 -85.0753      39 -82.5907      40 -83.3017
      41 -82.4274      42 -83.0186      43 -83.3386      44 -83.0594      45 -82.9534
      46 -82.8948      47 -82.9665      48 -84.3918      49 -82.8018      50 -83.4542
      51 -83.0503      52 -83.6112      53 -81.9818      54 -82.9220      55 -84.7703
      56 -82.7049      57 -83.2359      58 -85.2376      59 -83.0109      60 -82.4429
      61 -82.7790      62 -82.4535      63 -83.6072      64 -82.6302      65 -83.3043
      66 -81.7610      67 -84.1489      68 -82.3846      69 -82.7747      70 -83.2301
      71 -83.9707      72 -83.5224      73 -82.4780      74 -82.9255      75 -84.0123
      76 -82.9754      77 -82.9673      78 -82.6443      79 -83.0040      80 -84.1421
      81 -82.9513      82 -83.5634      83 -82.8007      84 -83.6384      85 -82.6011
      86 -82.7036      87 -83.2959      88 -82.8505      89 -82.6414      90 -83.9189
      91 -83.1174      92 -83.8144      93 -84.2303      94 -83.0635      95 -84.8658
      96 -82.5876      97 -61.1348      98 -61.1404      99 -60.5633     100 -61.8666
     101 -61.0046     102 -60.6207     103 -61.3246     104 -61.0685     105 -60.2096
     106 -60.6215     107 -40.4028     108 -40.6066     109 -40.2157     110 -40.3743
     111 -40.7675     112 -40.2463     113 -40.4602     114 -40.7568     115 -40.2131
     116-102.4531     117-102.2620     118-102.4005     119-102.7592     120-102.4560
     121-102.9003
```

F38, 5.2 Å away, lies 1.8 V from the far atoms' median. So the alignment leaves out F38.

The point-charge model gives +1.847 eV for the images. Beyond 4.89 Å the 81 remaining far atoms' potentials differ from the model's by −0.029 V, with a scatter of 0.194 V. So E_corr = 1.847 − (+3)(−0.029) = +1.933 eV.

E_defect − E_perfect = −1415.6450 − (−1395.0920) = −20.553 eV.

With the second sampling of k the same atoms gave this.

```
   1 F= -.14156503E+04 E0= -.14156502E+04  d E =-.186979E-03  mag=     2.0000
```

There the difference is −1415.6502 − (−1395.0995) = −20.551 eV. The error bar is √(0.002² + 0.583² + 0.018²), which is rounded to 0.59 eV.

Against the pure elements, with E_F = 0, E_f = −20.553 + (1.933) − (−13.814) + (+3)(−3.512) = −15.34 ± 0.59 eV. It becomes −15.34 − (−17.04) = 1.70 eV when F-rich and −15.34 − (−12.73) = −2.61 eV when F-poor.

##### Its transition levels

Its lowest states cross where E_F = (−17.63 − (−18.99))/1 = 1.36 eV, from +5 to +4 and E_F = (−15.34 − (−17.63))/1 = 2.29 eV, from +4 to +3.

#### The V-on-Dy antisite, on site Dy3

##### Charge +2

VASP printed this energy after each step of the relaxation, in eV, and then these last iterations.

```
   1 F= -.13650419E+04 E0= -.13650324E+04  d E =-.191811E-01
   1 F= -.13691268E+04 E0= -.13691268E+04  d E =-.136913E+04
   2 F= -.13702183E+04 E0= -.13702183E+04  d E =-.137022E+04
   3 F= -.13708294E+04 E0= -.13708294E+04  d E =-.137083E+04
   4 F= -.13710901E+04 E0= -.13710901E+04  d E =-.137109E+04
   5 F= -.13713083E+04 E0= -.13713083E+04  d E =-.137131E+04
   6 F= -.13714642E+04 E0= -.13714642E+04  d E =-.137146E+04
   7 F= -.13715108E+04 E0= -.13715108E+04  d E =-.137151E+04
   8 F= -.13715804E+04 E0= -.13715804E+04  d E =-.137158E+04
   9 F= -.13716104E+04 E0= -.13716104E+04  d E =-.137161E+04
  10 F= -.13716483E+04 E0= -.13716483E+04  d E =-.137165E+04
  11 F= -.13716726E+04 E0= -.13716726E+04  d E =-.137167E+04
  12 F= -.13717020E+04 E0= -.13717020E+04  d E =-.137170E+04
  13 F= -.13717138E+04 E0= -.13717138E+04  d E =-.137171E+04
  14 F= -.13717254E+04 E0= -.13717254E+04  d E =-.137173E+04
  15 F= -.13717298E+04 E0= -.13717298E+04  d E =-.137173E+04
  16 F= -.13717358E+04 E0= -.13717358E+04  d E =-.137174E+04
  17 F= -.13717389E+04 E0= -.13717389E+04  d E =-.137174E+04
  18 F= -.13717438E+04 E0= -.13717438E+04  d E =-.137174E+04
   1 F= -.13717456E+04 E0= -.13717456E+04  d E =-.159804E-38

       N       E                     dE             d eps       ncg     rms          rms(c)
DAV:   1    -0.137174557176E+04   -0.13717E+04   -0.30279E-04   555   0.344E-02    0.218E-02
DAV:   2    -0.137174557162E+04    0.13552E-06   -0.73288E-05   525   0.240E-02    0.897E-03
DAV:   3    -0.137174557496E+04   -0.33393E-05   -0.27672E-05   525   0.129E-02    0.122E-02
DAV:   4    -0.137174557602E+04   -0.10625E-05   -0.17196E-05   525   0.108E-02
   1 F= -.13717456E+04 E0= -.13717456E+04  d E =-.159804E-38

  free  energy   TOTEN  =     -1371.74557602 eV
  energy  without entropy=    -1371.74557602  energy(sigma->0) =    -1371.74557602
```

At this charge every ion could keep its nominal one. It started from the perfect crystal's positions, slightly shaken. In 20 steps F fell by 6.70 eV, E0 ended at −1371.7456 eV, and the largest force ended at 0.071 eV/Å. Its electrons are even in number, and this run had no unpaired spins. The relaxation and the second sampling of k took 41 min of wall time on 60 CPU cores.

Its atoms are F 1 to 96, V 97 to 106, Dy 107 to 114 and Pb 115 to 120. These are the relaxed atoms nearest to the defect, and any others that moved far.

| Atom | From the defect (Å) | Offset x, y, z (Å) | Moved (Å) |
|---|---|---|---|
| V106 (the defect's) | 0.00 | 0.00 0.00 0.00 | 0.28 |
| F42 | 1.77 | −1.56 −0.33 −0.77 | 0.42 |
| F83 | 1.78 | 0.53 −0.52 −1.62 | 0.71 |
| F64 | 1.78 | 0.92 1.44 −0.51 | 0.80 |
| F73 | 1.84 | 1.14 −1.39 0.41 | 0.40 |
| F66 | 1.88 | −0.93 −0.87 1.39 | 0.11 |
| F77 | 2.02 | 0.92 0.66 1.68 | 0.21 |
| F54 | 2.05 | −1.21 1.53 0.62 | 0.22 |
| F59 | 3.13 | −1.20 1.56 −2.43 | 0.45 |
| F74 | 3.45 | 3.21 −0.50 −1.18 | 0.14 |
| F81 | 3.69 | 0.87 −3.14 −1.74 | 0.29 |
| F94 | 3.72 | −1.35 −1.89 −2.90 | 0.19 |
| F46 | 3.82 | −0.33 3.72 −0.80 | 0.18 |
| F69 | 3.82 | −0.12 −3.53 1.46 | 0.16 |
| F57 | 3.88 | 1.60 1.34 −3.27 | 0.44 |
| F51 | 4.36 | −3.83 −0.47 −2.04 | 0.34 |
| F49 | 4.47 | 2.20 3.54 −1.63 | 0.55 |
| Pb120 | 4.48 | 3.12 −0.10 −3.21 | 0.31 |
| F70 | 4.61 | 1.61 −1.36 −4.10 | 0.38 |
| F25 | 5.43 | −3.57 1.48 −3.82 | 0.33 |
| F90 | 6.70 | 0.62 −1.73 −6.45 | 0.34 |
| F31 | 7.06 | 3.10 −2.08 −5.99 | 0.39 |

VASP's levels round the last filled one were these, in eV.

```
 k-point     1 :       0.2300   -0.2300    0.2920
  band No.  band energies     occupation
    463      -2.5410      2.00000
    464      -2.5322      2.00000
    465      -2.4884      2.00000
    466      -2.4683      2.00000
    467      -2.4567      2.00000
    468      -2.4371      2.00000
    469       0.1145      0.00000
    470       0.2149      0.00000
    471       0.4501      0.00000
    472       0.4764      0.00000
    473       0.5172      0.00000
    474       0.5288      0.00000
```

The mean potential at the atoms differs from the perfect cell's so that +0.094 eV is added to each, and the perfect cell's highest filled level, −2.440 eV, is taken away. The shares are from VASP's projections on the atoms.

| Band | Level (eV) | Filling | Atoms spanned | Largest shares |
|---|---|---|---|---|
| 468 | 0.10 | 1.00 | 1.9 | F53 73%, F27 5%, F34 3% |
| 469 | 2.65 | 0.00 | 1.7 | V106 76%, F83 4%, F64 3% |
| 470 | 2.75 | 0.00 | 1.8 | V106 75%, F42 4%, F64 4% |

VASP's potentials at the atoms were these, in eV.

```
       1 -83.2432       2 -82.0912       3 -83.4459       4 -82.7721       5 -83.0311
       6 -83.1998       7 -82.5400       8 -83.8125       9 -82.6556      10 -83.0378
      11 -83.4322      12 -83.4539      13 -83.3127      14 -83.2149      15 -83.4271
      16 -83.9336      17 -82.9902      18 -83.8772      19 -82.9833      20 -84.0544
      21 -82.5928      22 -83.2543      23 -83.3202      24 -83.0566      25 -83.1278
      26 -83.9120      27 -82.8110      28 -82.7082      29 -82.9296      30 -82.9839
      31 -84.0991      32 -83.2089      33 -83.3189      34 -81.9723      35 -83.4954
      36 -83.1971      37 -83.3227      38 -83.3449      39 -82.6334      40 -83.6976
      41 -83.1168      42 -83.9842      43 -83.5595      44 -83.3017      45 -83.2245
      46 -83.1926      47 -83.3343      48 -84.0866      49 -83.4349      50 -83.7576
      51 -83.2237      52 -83.9152      53 -82.1941      54 -83.1643      55 -83.4843
      56 -82.9383      57 -83.3396      58 -84.0392      59 -83.0850      60 -82.7890
      61 -83.0448      62 -82.7832      63 -83.7449      64 -83.9333      65 -83.4775
      66 -83.3938      67 -83.5957      68 -83.1072      69 -83.3954      70 -83.4068
      71 -82.6791      72 -83.8977      73 -83.8831      74 -83.3116      75 -83.5146
      76 -83.5277      77 -83.5064      78 -83.3446      79 -83.5860      80 -84.3424
      81 -83.5160      82 -84.0122      83 -83.6803      84 -84.2208      85 -82.3727
      86 -83.4322      87 -83.7257      88 -83.0421      89 -82.9856      90 -84.1357
      91 -83.2713      92 -82.8050      93 -83.0196      94 -83.0612      95 -83.9175
      96 -83.0995      97 -61.2415      98 -61.4326      99 -60.7235     100 -61.3836
     101 -61.3114     102 -60.8007     103 -61.5147     104 -61.5151     105 -60.8019
     106 -61.8015     107 -40.7850     108 -40.8360     109 -40.7752     110 -40.7067
     111 -40.9320     112 -40.6339     113 -40.9307     114 -40.8367     115-102.8532
     116-102.6137     117-102.9338     118-102.7341     119-103.1479     120-102.8864
```

The point-charge model gives +0.821 eV for the images. Beyond 4.89 Å the 77 far atoms' potentials differ from the model's by +0.159 V, with a scatter of 0.156 V. So E_corr = 0.821 − (+2)(0.159) = +0.503 eV.

E_defect − E_perfect = −1371.7456 − (−1395.0920) = 23.346 eV.

With the second sampling of k the same atoms gave this.

```
   1 F= -.13717523E+04 E0= -.13717523E+04  d E =-.196230E-43
```

There the difference is −1371.7523 − (−1395.0995) = 23.347 eV. The error bar is √(0.001² + 0.312² + 0.002²), which is rounded to 0.31 eV.

Against the pure elements, with E_F = 0, E_f = 23.346 + (0.503) + (−31.730) − (−13.814) + (+2)(−3.512) = −1.09 ± 0.31 eV. It becomes −1.09 + (−18.15) − (−17.04) = −2.20 eV when F-rich and −1.09 + (−15.56) − (−12.73) = −3.93 eV when F-poor.

##### Charge +1

VASP printed this energy after each step of the relaxation, in eV, and then these last iterations.

```
   1 F= -.13656472E+04 E0= -.13656387E+04  d E =-.171162E-01  mag=     1.0000
   1 F= -.13695408E+04 E0= -.13695408E+04  d E =-.136954E+04  mag=     1.0000
   2 F= -.13711174E+04 E0= -.13711174E+04  d E =-.137112E+04  mag=     1.0000
   3 F= -.13713267E+04 E0= -.13713267E+04  d E =-.137133E+04  mag=     1.0000
   4 F= -.13714415E+04 E0= -.13714415E+04  d E =-.137144E+04  mag=     1.0000
   5 F= -.13716831E+04 E0= -.13716831E+04  d E =-.137168E+04  mag=     1.0000
   6 F= -.13716806E+04 E0= -.13716806E+04  d E =-.137168E+04  mag=     1.0000
   7 F= -.13717403E+04 E0= -.13717403E+04  d E =-.137174E+04  mag=     1.0000
   8 F= -.13717595E+04 E0= -.13717595E+04  d E =-.137176E+04  mag=     1.0000
   9 F= -.13718038E+04 E0= -.13718038E+04  d E =-.137180E+04  mag=     1.0000
  10 F= -.13718019E+04 E0= -.13718019E+04  d E =-.137180E+04  mag=     1.0000
  11 F= -.13718252E+04 E0= -.13718252E+04  d E =-.137183E+04  mag=     1.0000
  12 F= -.13718080E+04 E0= -.13718080E+04  d E =-.137181E+04  mag=     1.0000
  13 F= -.13718456E+04 E0= -.13718456E+04  d E =-.137185E+04  mag=     1.0000
  14 F= -.13718587E+04 E0= -.13718587E+04  d E =-.137186E+04  mag=     1.0000
  15 F= -.13718664E+04 E0= -.13718664E+04  d E =-.137187E+04  mag=     1.0000
  16 F= -.13718769E+04 E0= -.13718769E+04  d E =-.137188E+04  mag=     1.0000
  17 F= -.13718855E+04 E0= -.13718855E+04  d E =-.137189E+04  mag=     1.0000
  18 F= -.13718879E+04 E0= -.13718879E+04  d E =-.137189E+04  mag=     1.0000
  19 F= -.13718999E+04 E0= -.13718999E+04  d E =-.137190E+04  mag=     1.0000
  20 F= -.13718911E+04 E0= -.13718911E+04  d E =-.137189E+04  mag=     1.0000
  21 F= -.13719125E+04 E0= -.13719125E+04  d E =-.137191E+04  mag=     1.0000
  22 F= -.13719174E+04 E0= -.13719174E+04  d E =-.137192E+04  mag=     1.0000
  23 F= -.13719233E+04 E0= -.13719233E+04  d E =-.137192E+04  mag=     1.0000
  24 F= -.13719152E+04 E0= -.13719152E+04  d E =-.137192E+04  mag=     1.0000
   1 F= -.13719166E+04 E0= -.13719166E+04  d E =-.256358E-18  mag=     1.0000
   1 F= -.13719168E+04 E0= -.13719168E+04  d E =-.746426E-17  mag=     1.0000
   1 F= -.13719198E+04 E0= -.13719198E+04  d E =-.137192E+04  mag=     1.0000
   2 F= -.13719437E+04 E0= -.13719437E+04  d E =-.137194E+04  mag=     1.0000
   3 F= -.13719441E+04 E0= -.13719441E+04  d E =-.137194E+04  mag=     1.0000
   4 F= -.13719484E+04 E0= -.13719484E+04  d E =-.137195E+04  mag=     1.0000
   5 F= -.13719463E+04 E0= -.13719463E+04  d E =-.137195E+04  mag=     1.0000
   6 F= -.13719530E+04 E0= -.13719530E+04  d E =-.137195E+04  mag=     1.0000
   7 F= -.13719479E+04 E0= -.13719479E+04  d E =-.137195E+04  mag=     1.0000
   8 F= -.13719545E+04 E0= -.13719545E+04  d E =-.137195E+04  mag=     1.0000
   9 F= -.13719448E+04 E0= -.13719448E+04  d E =-.137194E+04  mag=     1.0000
  10 F= -.13719570E+04 E0= -.13719570E+04  d E =-.137196E+04  mag=     1.0000
  11 F= -.13719434E+04 E0= -.13719434E+04  d E =-.137194E+04  mag=     1.0000
  12 F= -.13719592E+04 E0= -.13719592E+04  d E =-.137196E+04  mag=     1.0000
  13 F= -.13719580E+04 E0= -.13719580E+04  d E =-.137196E+04  mag=     1.0000
  14 F= -.13719596E+04 E0= -.13719596E+04  d E =-.137196E+04  mag=     1.0000
  15 F= -.13719246E+04 E0= -.13719246E+04  d E =-.137192E+04  mag=     1.0000
   1 F= -.13719601E+04 E0= -.13719601E+04  d E =-.521331E-13  mag=     1.0000

       N       E                     dE             d eps       ncg     rms          rms(c)
DAV:   1    -0.137196005212E+04   -0.13720E+04   -0.27327E-03  1140   0.842E-02    0.127E-01
DAV:   2    -0.137196008226E+04   -0.30143E-04   -0.35818E-04  1125   0.482E-02    0.936E-02
DAV:   3    -0.137196009133E+04   -0.90617E-05   -0.10421E-04  1080   0.247E-02
   1 F= -.13719601E+04 E0= -.13719601E+04  d E =-.521331E-13  mag=     1.0000

  free  energy   TOTEN  =     -1371.96009133 eV
  energy  without entropy=    -1371.96009133  energy(sigma->0) =    -1371.96009133
```

It has 1 electron more than the nominal charges would give. It started from the perfect crystal's positions, with the bonds round one or two ions bent to hold the extra charge, slightly shaken. In 43 steps F fell by 6.31 eV, E0 ended at −1371.9601 eV, and the largest force ended at 0.193 eV/Å. The cell's moment is 1.00 μB. The last 17 of those steps, a run of their own, and the second sampling of k took 33 min of wall time on 60 CPU cores.

Its atoms are F 1 to 96, V 97 to 106, Dy 107 to 114 and Pb 115 to 120. These are the relaxed atoms nearest to the defect, and any others that moved far or hold much spin, with the moments that VASP found in their spheres.

| Atom | From the defect (Å) | Offset x, y, z (Å) | Moved (Å) | Moment (μB) |
|---|---|---|---|---|
| V106 (the defect's) | 0.00 | 0.00 0.00 0.00 | 0.24 | 0.95 |
| F64 | 1.79 | 1.04 1.36 −0.51 | 0.69 | −0.03 |
| F42 | 1.81 | −1.40 −0.61 −0.98 | 0.54 | 0.00 |
| F73 | 1.88 | 1.05 −1.55 0.16 | 0.21 | 0.01 |
| F66 | 1.91 | −0.99 −0.88 1.37 | 0.16 | −0.01 |
| F54 | 2.01 | −1.30 1.46 0.46 | 0.27 | 0.00 |
| F77 | 2.02 | 0.91 0.57 1.71 | 0.15 | 0.00 |
| F83 | 2.22 | 0.77 −0.46 −2.03 | 0.18 | 0.00 |
| F59 | 3.05 | −1.21 1.57 −2.32 | 0.33 | 0.00 |
| F74 | 3.42 | 3.21 −0.61 −1.02 | 0.11 | 0.00 |
| F46 | 3.80 | −0.38 3.69 −0.79 | 0.15 | 0.00 |
| F79 | 3.85 | −0.16 −0.30 3.84 | 0.12 | 0.00 |
| V104 | 3.87 | 1.34 0.77 3.55 | 0.02 | 0.01 |
| F69 | 3.88 | −0.20 −3.60 1.45 | 0.16 | 0.00 |
| F51 | 4.37 | −3.86 −0.54 −1.98 | 0.42 | 0.00 |
| F49 | 4.47 | 2.15 3.56 −1.63 | 0.48 | 0.00 |

VASP's levels round the last filled one were these, in eV.

```
 spin component 1
 k-point     1 :       0.2300   -0.2300    0.2920
  band No.  band energies     occupation
    464      -2.4907      1.00000
    465      -2.4647      1.00000
    466      -2.4562      1.00000
    467      -2.3354      1.00000
    468      -2.2793      1.00000
    469      -0.4779      1.00000
    470       0.3240      0.00000
    471       0.3935      0.00000
    472       0.4351      0.00000
    473       0.4601      0.00000
    474       0.4941      0.00000
    475       0.5020      0.00000
 spin component 2
 k-point     1 :       0.2300   -0.2300    0.2920
  band No.  band energies     occupation
    463      -2.5446      1.00000
    464      -2.4905      1.00000
    465      -2.4645      1.00000
    466      -2.4561      1.00000
    467      -2.3350      1.00000
    468      -2.2786      1.00000
    469       0.3455      0.00000
    470       0.4250      0.00000
    471       0.4619      0.00000
    472       0.4641      0.00000
    473       0.5023      0.00000
    474       0.5329      0.00000
```

The mean potential at the atoms differs from the perfect cell's so that +0.069 eV is added to each, and the perfect cell's highest filled level, −2.440 eV, is taken away. The shares are from VASP's projections on the atoms.

| Spin | Band | Level (eV) | Filling | Atoms spanned | Largest shares |
|---|---|---|---|---|---|
| up | 467 | 0.17 | 1.00 | 1.5 | F21 81%, F91 9% |
| up | 468 | 0.23 | 1.00 | 1.7 | F21 76%, F30 9%, F57 4% |
| up | 469 | 2.03 | 1.00 | 1.6 | V106 79%, F42 4%, F73 4% |
| up | 470 | 2.83 | 0.00 | 2.1 | V104 69%, V106 8%, F72 5% |
| down | 467 | 0.17 | 1.00 | 1.5 | F21 81%, F91 9% |
| down | 468 | 0.23 | 1.00 | 1.7 | F21 75%, F30 9%, F83 4% |
| down | 469 | 2.85 | 0.00 | 1.8 | V104 74%, F72 5%, F82 5% |

VASP's potentials at the atoms were these, in eV.

```
       1 -83.3587       2 -82.0304       3 -83.5975       4 -82.8084       5 -83.0525
       6 -83.3172       7 -82.6505       8 -83.8807       9 -82.6653      10 -83.0248
      11 -83.5655      12 -83.4722      13 -83.3577      14 -83.1310      15 -83.4623
      16 -83.9922      17 -82.9926      18 -83.8820      19 -82.8928      20 -84.0423
      21 -82.0338      22 -83.1293      23 -83.4111      24 -83.1653      25 -82.8974
      26 -83.9885      27 -82.9516      28 -82.8376      29 -83.1052      30 -82.5494
      31 -83.7765      32 -83.1969      33 -83.2634      34 -82.0892      35 -83.6180
      36 -83.2701      37 -83.3515      38 -83.2368      39 -82.6970      40 -83.8578
      41 -83.1031      42 -83.6382      43 -83.6483      44 -83.4800      45 -83.4050
      46 -83.1370      47 -83.5058      48 -83.9339      49 -83.4724      50 -83.9021
      51 -83.2311      52 -84.0888      53 -82.1959      54 -83.2518      55 -83.4159
      56 -83.0659      57 -82.9942      58 -83.9463      59 -83.0585      60 -82.8860
      61 -83.1691      62 -82.9286      63 -83.8247      64 -83.6915      65 -83.1850
      66 -83.1011      67 -83.7089      68 -82.9871      69 -83.3763      70 -83.2626
      71 -82.8031      72 -83.9771      73 -83.5754      74 -82.9641      75 -83.6228
      76 -83.6211      77 -83.6702      78 -83.3636      79 -83.6450      80 -83.8943
      81 -83.3076      82 -84.1224      83 -82.6737      84 -84.2583      85 -82.2965
      86 -83.3899      87 -83.3893      88 -83.1439      89 -83.0847      90 -83.8818
      91 -82.6918      92 -82.8886      93 -83.1533      94 -82.9374      95 -83.8328
      96 -83.0395      97 -61.3386      98 -61.4609      99 -60.8496     100 -61.3291
     101 -61.4805     102 -60.9009     103 -61.2871     104 -61.5986     105 -60.9223
     106 -60.0775     107 -40.8386     108 -40.7397     109 -40.5967     110 -40.8355
     111 -40.8095     112 -40.7134     113 -41.0122     114 -40.7852     115-102.8707
     116-102.6310     117-103.0016     118-102.7154     119-103.0638     120-102.5055
```

The point-charge model gives +0.205 eV for the images. Beyond 4.89 Å the 75 far atoms' potentials differ from the model's by +0.077 V, with a scatter of 0.081 V. So E_corr = 0.205 − (+1)(0.077) = +0.128 eV.

E_defect − E_perfect = −1371.9601 − (−1395.0920) = 23.132 eV.

With the second sampling of k the same atoms gave this.

```
   1 F= -.13719677E+04 E0= -.13719677E+04  d E =-.111013E-12  mag=     1.0000
```

There the difference is −1371.9677 − (−1395.0995) = 23.132 eV. The error bar is √(0.000² + 0.081² + 0.006²), which is rounded to 0.08 eV.

Against the pure elements, with E_F = 0, E_f = 23.132 + (0.128) + (−31.730) − (−13.814) + (+1)(−3.512) = 1.83 ± 0.08 eV. It becomes 1.83 + (−18.15) − (−17.04) = 0.72 eV when F-rich and 1.83 + (−15.56) − (−12.73) = −1.00 eV when F-poor.

##### Charge 0

VASP printed this energy after each step of the relaxation, in eV, and then these last iterations.

```
   1 F= -.13703329E+04 E0= -.13703329E+04  d E =-.353108E-10  mag=     2.0000
   1 F= -.13714529E+04 E0= -.13714529E+04  d E =-.137145E+04  mag=     2.0000
   2 F= -.13716384E+04 E0= -.13716384E+04  d E =-.137164E+04  mag=     2.0000
   3 F= -.13716844E+04 E0= -.13716844E+04  d E =-.137168E+04  mag=     2.0000
   4 F= -.13717018E+04 E0= -.13717018E+04  d E =-.137170E+04  mag=     2.0000
   5 F= -.13717118E+04 E0= -.13717118E+04  d E =-.137171E+04  mag=     2.0000
   6 F= -.13717195E+04 E0= -.13717195E+04  d E =-.137172E+04  mag=     2.0000
   7 F= -.13717256E+04 E0= -.13717256E+04  d E =-.137173E+04  mag=     2.0000
   8 F= -.13714222E+04 E0= -.13714222E+04  d E =-.137142E+04  mag=     2.0000
   9 F= -.13717277E+04 E0= -.13717277E+04  d E =-.137173E+04  mag=     2.0000
  10 F= -.13717322E+04 E0= -.13717322E+04  d E =-.137173E+04  mag=     2.0000
  11 F= -.13717340E+04 E0= -.13717340E+04  d E =-.137173E+04  mag=     2.0000
  12 F= -.13717351E+04 E0= -.13717351E+04  d E =-.137174E+04  mag=     2.0000
  13 F= -.13717350E+04 E0= -.13717350E+04  d E =-.137174E+04  mag=     2.0000
  14 F= -.13717288E+04 E0= -.13717288E+04  d E =-.137173E+04  mag=     2.0000
  15 F= -.13717364E+04 E0= -.13717364E+04  d E =-.137174E+04  mag=     2.0000
  16 F= -.13717375E+04 E0= -.13717375E+04  d E =-.137174E+04  mag=     2.0000
  17 F= -.13717381E+04 E0= -.13717381E+04  d E =-.137174E+04  mag=     2.0000
   1 F= -.13717379E+04 E0= -.13717379E+04  d E =-.331190E-13  mag=     2.0000

       N       E                     dE             d eps       ncg     rms          rms(c)
DAV:   1    -0.137173822743E+04   -0.13717E+04   -0.38622E-03  1530   0.638E-02    0.444E-01
DAV:   2    -0.137173774781E+04    0.47962E-03   -0.25942E-03  1320   0.707E-02    0.492E-02
DAV:   3    -0.137173788921E+04   -0.14140E-03   -0.12992E-04  1110   0.223E-02    0.328E-02
DAV:   4    -0.137173790563E+04   -0.16421E-04   -0.37981E-05  1080   0.172E-02
   1 F= -.13717379E+04 E0= -.13717379E+04  d E =-.331190E-13  mag=     2.0000

  free  energy   TOTEN  =     -1371.73790563 eV
  energy  without entropy=    -1371.73790563  energy(sigma->0) =    -1371.73790563
```

It has 2 electrons more than the nominal charges would give. It started from PET-OMat's structure, with the bonds round one or two ions bent to hold the extra charge, slightly shaken. In 19 steps F fell by 1.40 eV, E0 ended at −1371.7379 eV, and the largest force ended at 0.101 eV/Å. The cell's moment is 2.00 μB. The relaxation and the second sampling of k took 57 min of wall time on 60 CPU cores.

Its atoms are F 1 to 96, V 97 to 106, Dy 107 to 114 and Pb 115 to 120. These are the relaxed atoms nearest to the defect, and any others that moved far or hold much spin, with the moments that VASP found in their spheres.

| Atom | From the defect (Å) | Offset x, y, z (Å) | Moved (Å) | Moment (μB) |
|---|---|---|---|---|
| V106 (the defect's) | 0.00 | 0.00 0.00 0.00 | 0.15 | 1.59 |
| F42 | 1.93 | −1.56 −0.54 −0.99 | 0.39 | 0.00 |
| F64 | 1.94 | 0.93 1.55 −0.70 | 0.51 | 0.00 |
| F66 | 1.96 | −1.01 −0.98 1.36 | 0.14 | 0.00 |
| F73 | 1.99 | 1.06 −1.66 0.26 | 0.15 | 0.00 |
| F77 | 1.99 | 0.98 0.57 1.64 | 0.13 | −0.02 |
| F54 | 2.06 | −1.32 1.48 0.55 | 0.21 | −0.01 |
| F83 | 2.10 | 0.73 −0.53 −1.89 | 0.24 | −0.01 |
| F59 | 3.09 | −1.32 1.63 −2.26 | 0.45 | 0.00 |
| F74 | 3.38 | 3.18 −0.65 −0.94 | 0.10 | 0.00 |
| F79 | 3.79 | −0.18 −0.29 3.77 | 0.10 | 0.00 |
| Pb118 | 3.79 | −2.27 −0.19 −3.03 | 0.10 | 0.01 |
| V104 | 3.83 | 1.34 0.76 3.50 | 0.12 | 0.26 |
| F46 | 3.90 | −0.46 3.81 −0.70 | 0.03 | 0.01 |
| F49 | 4.57 | 2.21 3.65 −1.63 | 0.31 | 0.00 |

VASP's levels round the last filled one were these, in eV.

```
 spin component 1
 k-point     1 :       0.2300   -0.2300    0.2920
  band No.  band energies     occupation
    465      -2.4385      1.00000
    466      -2.4026      1.00000
    467      -2.3678      1.00000
    468      -2.3102      1.00000
    469       0.1482      1.00000
    470       0.1748      1.00000
    471       0.4102      0.00000
    472       0.4459      0.00000
    473       0.4658      0.00000
    474       0.4903      0.00000
    475       0.5182      0.00000
    476       0.5517      0.00000
 spin component 2
 k-point     1 :       0.2300   -0.2300    0.2920
  band No.  band energies     occupation
    463      -2.4745      1.00000
    464      -2.4515      1.00000
    465      -2.4345      1.00000
    466      -2.3924      1.00000
    467      -2.3664      1.00000
    468      -2.3086      1.00000
    469       0.4210      0.00000
    470       0.4656      0.00000
    471       0.4981      0.00000
    472       0.5249      0.00000
    473       0.5536      0.00000
    474       0.5705      0.00000
```

The mean potential at the atoms differs from the perfect cell's so that +0.039 eV is added to each, and the perfect cell's highest filled level, −2.440 eV, is taken away. The shares are from VASP's projections on the atoms.

| Spin | Band | Level (eV) | Filling | Atoms spanned | Largest shares |
|---|---|---|---|---|---|
| up | 467 | 0.11 | 1.00 | 1.5 | F21 82%, F91 8% |
| up | 468 | 0.17 | 1.00 | 1.8 | F21 74%, F30 8%, F83 4% |
| up | 469 | 2.63 | 1.00 | 1.8 | V106 74%, V104 7%, F64 3% |
| up | 470 | 2.65 | 1.00 | 1.9 | V106 70%, V104 13%, F64 3% |
| up | 471 | 2.89 | 0.00 | 3 | V101 55%, V98 14%, V104 9% |
| down | 467 | 0.11 | 1.00 | 1.5 | F21 81%, F91 8% |
| down | 468 | 0.17 | 1.00 | 1.8 | F21 74%, F30 8%, F83 4% |
| down | 469 | 2.90 | 0.00 | 2.1 | V101 68%, V98 12%, F40 5% |

E_defect − E_perfect = −1371.7379 − (−1395.0920) = 23.354 eV.

With the second sampling of k the same atoms gave this.

```
   1 F= -.13717465E+04 E0= -.13717465E+04  d E =-.331716E-14  mag=     2.0000
```

There the difference is −1371.7465 − (−1395.0995) = 23.353 eV. The error bar is √(0.001² + 0.002²), which is rounded to 0.01 eV.

Against the pure elements, with E_F = 0, E_f = 23.354 + (−31.730) − (−13.814) = 5.44 ± 0.01 eV. It becomes 5.44 + (−18.15) − (−17.04) = 4.33 eV when F-rich and 5.44 + (−15.56) − (−12.73) = 2.60 eV when F-poor.

##### Its transition levels

Its lowest states cross where E_F = (1.83 − (−1.09))/1 = 2.92 eV, from +2 to +1 and E_F = (5.44 − (1.83))/1 = 3.61 eV, from +1 to 0.

#### The V-on-Pb antisite, on site Pb2

##### Charge +1

VASP printed this energy after each step of the relaxation, in eV, and then these last iterations.

```
   1 F= -.13532092E+04 E0= -.13532083E+04  d E =-.193865E-02
   1 F= -.13559805E+04 E0= -.13559805E+04  d E =-.135598E+04
   2 F= -.13566344E+04 E0= -.13566344E+04  d E =-.135663E+04
   3 F= -.13569089E+04 E0= -.13569089E+04  d E =-.135691E+04
   4 F= -.13569721E+04 E0= -.13569721E+04  d E =-.135697E+04
   5 F= -.13570906E+04 E0= -.13570906E+04  d E =-.135709E+04
   6 F= -.13571005E+04 E0= -.13571005E+04  d E =-.135710E+04
   7 F= -.13571277E+04 E0= -.13571277E+04  d E =-.135713E+04
   8 F= -.13571341E+04 E0= -.13571341E+04  d E =-.135713E+04
   9 F= -.13571467E+04 E0= -.13571467E+04  d E =-.135715E+04
  10 F= -.13571665E+04 E0= -.13571665E+04  d E =-.135717E+04
  11 F= -.13571868E+04 E0= -.13571868E+04  d E =-.135719E+04
  12 F= -.13572448E+04 E0= -.13572448E+04  d E =-.135724E+04
  13 F= -.13571521E+04 E0= -.13571521E+04  d E =-.135715E+04
  14 F= -.13572891E+04 E0= -.13572891E+04  d E =-.135729E+04
  15 F= -.13573611E+04 E0= -.13573611E+04  d E =-.135736E+04
  16 F= -.13573797E+04 E0= -.13573797E+04  d E =-.135738E+04
  17 F= -.13574713E+04 E0= -.13574713E+04  d E =-.135747E+04
  18 F= -.13575002E+04 E0= -.13575002E+04  d E =-.135750E+04
  19 F= -.13575216E+04 E0= -.13575216E+04  d E =-.135752E+04
  20 F= -.13575317E+04 E0= -.13575317E+04  d E =-.135753E+04
  21 F= -.13575375E+04 E0= -.13575375E+04  d E =-.135754E+04
  22 F= -.13575421E+04 E0= -.13575421E+04  d E =-.135754E+04
  23 F= -.13575461E+04 E0= -.13575461E+04  d E =-.135755E+04
   1 F= -.13575490E+04 E0= -.13575490E+04  d E =-.461401E-11

       N       E                     dE             d eps       ncg     rms          rms(c)
DAV:   1    -0.135754901994E+04   -0.13575E+04   -0.26088E-04   570   0.308E-02    0.353E-02
DAV:   2    -0.135754902507E+04   -0.51334E-05   -0.68523E-05   525   0.242E-02    0.104E-02
DAV:   3    -0.135754902701E+04   -0.19387E-05   -0.28025E-05   525   0.109E-02    0.988E-03
DAV:   4    -0.135754902750E+04   -0.49639E-06   -0.13880E-05   525   0.103E-02
   1 F= -.13575490E+04 E0= -.13575490E+04  d E =-.461401E-11

  free  energy   TOTEN  =     -1357.54902750 eV
  energy  without entropy=    -1357.54902750  energy(sigma->0) =    -1357.54902750
```

At this charge every ion could keep its nominal one. It started from the perfect crystal's positions, slightly shaken. In 25 steps F fell by 4.34 eV, E0 ended at −1357.5490 eV, and the largest force ended at 0.057 eV/Å. Its electrons are even in number, and this run had no unpaired spins. The relaxation and the second sampling of k took 61 min of wall time on 60 CPU cores.

Its atoms are F 1 to 96, V 97 to 106, Dy 107 to 115 and Pb 116 to 120. These are the relaxed atoms nearest to the defect, and any others that moved far.

| Atom | From the defect (Å) | Offset x, y, z (Å) | Moved (Å) |
|---|---|---|---|
| V106 (the defect's) | 0.00 | 0.00 0.00 0.00 | 0.45 |
| F21 | 1.72 | 1.37 0.59 −0.86 | 0.68 |
| F70 | 1.78 | −0.85 −0.74 −1.37 | 0.29 |
| F74 | 1.80 | 0.66 0.13 1.67 | 0.47 |
| F57 | 1.82 | −0.65 1.68 −0.24 | 0.41 |
| F30 | 1.82 | 0.80 −1.63 0.11 | 0.56 |
| F83 | 1.83 | −1.57 −0.21 0.92 | 0.20 |
| F91 | 3.14 | 1.87 2.15 1.32 | 0.41 |
| F81 | 3.49 | −1.43 −2.93 1.22 | 0.09 |
| F64 | 3.53 | −1.09 2.38 2.37 | 0.04 |
| F73 | 3.68 | −1.23 −1.22 3.25 | 0.10 |
| F19 | 3.69 | 3.56 0.00 0.96 | 0.03 |
| F31 | 3.69 | 0.59 −1.89 −3.11 | 0.08 |
| F65 | 3.80 | 0.07 −3.55 −1.36 | 0.17 |

VASP's levels round the last filled one were these, in eV.

```
 k-point     1 :       0.2300   -0.2300    0.2920
  band No.  band energies     occupation
    461      -2.5898      2.00000
    462      -2.5628      2.00000
    463      -2.5557      2.00000
    464      -2.5148      2.00000
    465      -2.4568      2.00000
    466      -2.4393      2.00000
    467      -0.3867      0.00000
    468      -0.2252      0.00000
    469      -0.1087      0.00000
    470       0.1197      0.00000
    471       0.1751      0.00000
    472       0.4295      0.00000
```

The mean potential at the atoms differs from the perfect cell's so that +0.148 eV is added to each, and the perfect cell's highest filled level, −2.440 eV, is taken away. The shares are from VASP's projections on the atoms.

| Band | Level (eV) | Filling | Atoms spanned | Largest shares |
|---|---|---|---|---|
| 465 | 0.13 | 1.00 | 2.9 | F34 55%, F41 20%, F12 4% |
| 466 | 0.15 | 1.00 | 2.8 | F2 55%, F9 23%, F34 4% |
| 467 | 2.20 | 0.00 | 1.5 | V106 81%, F70 5%, F57 4% |
| 468 | 2.36 | 0.00 | 1.5 | V106 80%, F21 7%, F83 5% |
| 469 | 2.48 | 0.00 | 1.6 | V106 78%, F21 7%, F70 5% |
| 470 | 2.71 | 0.00 | 1.6 | V103 78%, F90 8%, F80 7% |
| 471 | 2.76 | 0.00 | 1.6 | V103 78%, F90 7%, F31 6% |

VASP's potentials at the atoms were these, in eV.

```
       1 -83.4311       2 -81.9901       3 -83.5370       4 -82.7196       5 -83.1939
       6 -83.4257       7 -82.6791       8 -83.8231       9 -82.8371      10 -83.0531
      11 -83.5607      12 -83.5137      13 -83.4167      14 -83.0780      15 -83.5010
      16 -84.1436      17 -83.2376      18 -84.0077      19 -82.9181      20 -84.0737
      21 -84.6237      22 -83.1105      23 -83.5240      24 -83.2058      25 -83.2271
      26 -84.0579      27 -83.0664      28 -82.8486      29 -83.0747      30 -84.3920
      31 -84.5232      32 -83.0358      33 -83.3769      34 -81.9684      35 -83.5420
      36 -82.6622      37 -82.9416      38 -83.4675      39 -82.7498      40 -83.7886
      41 -82.8137      42 -83.0911      43 -83.5583      44 -83.3730      45 -83.2841
      46 -83.1740      47 -83.3654      48 -84.1068      49 -83.2274      50 -83.8149
      51 -83.0438      52 -83.9487      53 -82.3014      54 -83.2478      55 -83.5402
      56 -83.1495      57 -84.4068      58 -84.0985      59 -82.9887      60 -82.8196
      61 -83.1042      62 -82.7278      63 -84.0383      64 -82.9256      65 -84.0380
      66 -82.0740      67 -83.5581      68 -82.8123      69 -83.0615      70 -84.7306
      71 -82.8509      72 -83.8208      73 -82.9195      74 -84.5292      75 -83.6155
      76 -83.4619      77 -83.3888      78 -82.9009      79 -83.4424      80 -85.2408
      81 -83.1961      82 -83.8992      83 -84.1682      84 -84.0024      85 -82.3858
      86 -83.2760      87 -84.3071      88 -83.1048      89 -82.9854      90 -84.5454
      91 -82.3174      92 -82.8697      93 -83.1226      94 -82.9557      95 -84.0433
      96 -83.0389      97 -61.4893      98 -61.4819      99 -60.8970     100 -61.5010
     101 -61.3519     102 -60.8980     103 -61.8845     104 -61.4343     105 -60.9570
     106 -62.2897     107 -40.7637     108 -41.0761     109 -40.7474     110 -40.7319
     111 -41.0226     112 -40.5390     113 -40.7082     114 -40.6578     115 -40.7887
     116-102.8692     117-102.6833     118-102.7985     119-102.7844     120-102.8333
```

The point-charge model gives +0.205 eV for the images. Beyond 4.89 Å the 79 far atoms' potentials differ from the model's by +0.113 V, with a scatter of 0.157 V. So E_corr = 0.205 − (+1)(0.113) = +0.092 eV.

E_defect − E_perfect = −1357.5490 − (−1395.0920) = 37.543 eV.

With the second sampling of k the same atoms gave this.

```
   1 F= -.13575563E+04 E0= -.13575563E+04  d E =-.110796E-59
```

There the difference is −1357.5563 − (−1395.0995) = 37.543 eV. The error bar is √(0.000² + 0.157² + 0.002²), which is rounded to 0.16 eV.

Against the pure elements, with E_F = 0, E_f = 37.543 + (0.092) − (−13.814) + (−55.900) + (+1)(−3.512) = −7.96 ± 0.16 eV. It becomes −7.96 − (−17.04) + (−10.08) = −1.00 eV when F-rich and −7.96 − (−12.73) + (−6.63) = −1.87 eV when F-poor.

##### Charge 0

VASP printed this energy after each step of the relaxation, in eV, and then these last iterations.

```
   1 F= -.13566729E+04 E0= -.13566729E+04  d E =-.717171E-34  mag=     1.0000
   1 F= -.13574542E+04 E0= -.13574542E+04  d E =-.135745E+04  mag=     1.0000
   2 F= -.13577245E+04 E0= -.13577245E+04  d E =-.135772E+04  mag=     1.0000
   3 F= -.13578128E+04 E0= -.13578128E+04  d E =-.135781E+04  mag=     1.0000
   4 F= -.13578682E+04 E0= -.13578682E+04  d E =-.135787E+04  mag=     1.0000
   5 F= -.13578790E+04 E0= -.13578790E+04  d E =-.135788E+04  mag=     1.0000
   6 F= -.13578850E+04 E0= -.13578850E+04  d E =-.135788E+04  mag=     1.0000
   7 F= -.13578885E+04 E0= -.13578885E+04  d E =-.135789E+04  mag=     1.0000
   8 F= -.13578917E+04 E0= -.13578917E+04  d E =-.135789E+04  mag=     1.0000
   9 F= -.13578915E+04 E0= -.13578915E+04  d E =-.135789E+04  mag=     1.0000
  10 F= -.13578953E+04 E0= -.13578953E+04  d E =-.135790E+04  mag=     1.0000
  11 F= -.13578968E+04 E0= -.13578968E+04  d E =-.135790E+04  mag=     1.0000
  12 F= -.13578969E+04 E0= -.13578969E+04  d E =-.135790E+04  mag=     1.0000
  13 F= -.13578953E+04 E0= -.13578953E+04  d E =-.135790E+04  mag=     1.0000
  14 F= -.13578967E+04 E0= -.13578967E+04  d E =-.135790E+04  mag=     1.0000
  15 F= -.13578917E+04 E0= -.13578917E+04  d E =-.135789E+04  mag=     1.0000
   1 F= -.13578918E+04 E0= -.13578918E+04  d E =-.241844E-14  mag=     1.0000

       N       E                     dE             d eps       ncg     rms          rms(c)
DAV:   1    -0.135789182309E+04   -0.13579E+04   -0.52868E-05  1050   0.921E-03    0.246E-02
DAV:   2    -0.135789182365E+04   -0.55674E-06   -0.56131E-06  1050   0.616E-03    0.182E-02
DAV:   3    -0.135789182346E+04    0.18690E-06   -0.19698E-06  1050   0.257E-03    0.177E-02
DAV:   4    -0.135789182377E+04   -0.30977E-06   -0.11109E-06  1050   0.229E-03
   1 F= -.13578918E+04 E0= -.13578918E+04  d E =-.241844E-14  mag=     1.0000

  free  energy   TOTEN  =     -1357.89182377 eV
  energy  without entropy=    -1357.89182377  energy(sigma->0) =    -1357.89182377
```

It has 1 electron more than the nominal charges would give. It started from PET-OMat's structure, with the bonds round one or two ions bent to hold the extra charge, slightly shaken. In 17 steps F fell by 1.22 eV, E0 ended at −1357.8918 eV, and the largest force ended at 0.153 eV/Å. The cell's moment is 1.00 μB. The relaxation and the second sampling of k took 51 min of wall time on 60 CPU cores.

Its atoms are F 1 to 96, V 97 to 106, Dy 107 to 115 and Pb 116 to 120. These are the relaxed atoms nearest to the defect, and any others that moved far or hold much spin, with the moments that VASP found in their spheres.

| Atom | From the defect (Å) | Offset x, y, z (Å) | Moved (Å) | Moment (μB) |
|---|---|---|---|---|
| V106 (the defect's) | 0.00 | 0.00 0.00 0.00 | 0.42 | 0.94 |
| F21 | 1.73 | 1.26 0.64 −1.00 | 0.61 | −0.04 |
| F30 | 1.86 | 0.93 −1.61 0.17 | 0.43 | 0.01 |
| F74 | 1.87 | 0.58 0.17 1.77 | 0.39 | 0.01 |
| F83 | 1.89 | −1.64 −0.23 0.90 | 0.22 | −0.01 |
| F70 | 1.90 | −0.93 −0.95 −1.36 | 0.12 | 0.00 |
| F57 | 1.92 | −0.78 1.73 −0.29 | 0.35 | 0.01 |
| F91 | 3.09 | 1.84 2.15 1.24 | 0.39 | 0.00 |
| F81 | 3.53 | −1.47 −2.98 1.18 | 0.08 | 0.00 |
| F64 | 3.54 | −1.11 2.41 2.35 | 0.07 | 0.00 |
| F19 | 3.65 | 3.53 −0.04 0.92 | 0.01 | 0.00 |
| F31 | 3.68 | 0.59 −1.84 −3.13 | 0.14 | 0.00 |
| F73 | 3.72 | −1.27 −1.29 3.25 | 0.03 | 0.00 |
| V103 | 3.74 | −0.91 −2.51 −2.61 | 0.04 | 0.03 |

VASP's levels round the last filled one were these, in eV.

```
 spin component 1
 k-point     1 :       0.2300   -0.2300    0.2920
  band No.  band energies     occupation
    462      -2.6006      1.00000
    463      -2.5768      1.00000
    464      -2.5549      1.00000
    465      -2.5454      1.00000
    466      -2.4922      1.00000
    467      -0.1964      1.00000
    468       0.2804      0.00000
    469       0.3434      0.00000
    470       0.4007      0.00000
    471       0.4158      0.00000
    472       0.4253      0.00000
    473       0.4396      0.00000
 spin component 2
 k-point     1 :       0.2300   -0.2300    0.2920
  band No.  band energies     occupation
    461      -2.6122      1.00000
    462      -2.6004      1.00000
    463      -2.5765      1.00000
    464      -2.5546      1.00000
    465      -2.5449      1.00000
    466      -2.4922      1.00000
    467       0.3416      0.00000
    468       0.3541      0.00000
    469       0.4014      0.00000
    470       0.4258      0.00000
    471       0.4383      0.00000
    472       0.4414      0.00000
```

The mean potential at the atoms differs from the perfect cell's so that +0.123 eV is added to each, and the perfect cell's highest filled level, −2.440 eV, is taken away. The shares are from VASP's projections on the atoms.

| Spin | Band | Level (eV) | Filling | Atoms spanned | Largest shares |
|---|---|---|---|---|---|
| up | 467 | 2.37 | 1.00 | 1.6 | V106 79%, F57 5%, F74 4% |
| up | 468 | 2.84 | 0.00 | 1.7 | V103 76%, F80 7%, F90 7% |
| down | 466 | 0.07 | 1.00 | 2.9 | F2 51%, F9 28%, F76 3% |
| down | 467 | 2.90 | 0.00 | 4.7 | V98 33%, V104 29%, V101 10% |

E_defect − E_perfect = −1357.8918 − (−1395.0920) = 37.200 eV.

With the second sampling of k the same atoms gave this.

```
   1 F= -.13578994E+04 E0= -.13578994E+04  d E =-.904497E-29  mag=     1.0000
```

There the difference is −1357.8994 − (−1395.0995) = 37.200 eV. The error bar is √(0.000² + 0.011²), which is rounded to 0.01 eV.

Against the pure elements, with E_F = 0, E_f = 37.200 − (−13.814) + (−55.900) = −4.89 ± 0.01 eV. It becomes −4.89 − (−17.04) + (−10.08) = 2.07 eV when F-rich and −4.89 − (−12.73) + (−6.63) = 1.21 eV when F-poor.

##### Charge −1

VASP printed this energy after each step of the relaxation, in eV, and then these last iterations.

```
   1 F= -.13535965E+04 E0= -.13535965E+04  d E =-.173376E-08  mag=     2.0000
   1 F= -.13561587E+04 E0= -.13561558E+04  d E =-.135616E+04  mag=     1.7594
   2 F= -.13566523E+04 E0= -.13566457E+04  d E =-.135665E+04  mag=     1.0855
   3 F= -.13557876E+04 E0= -.13557796E+04  d E =-.135579E+04  mag=     0.4058
   4 F= -.13568449E+04 E0= -.13568373E+04  d E =-.135684E+04  mag=     0.6188
   5 F= -.13561840E+04 E0= -.13561765E+04  d E =-.135618E+04  mag=     0.1371
   6 F= -.13520251E+04 E0= -.13520225E+04  d E =-.135203E+04  mag=     0.2144
   7 F= -.13567931E+04 E0= -.13567865E+04  d E =-.135679E+04  mag=     0.3530
   8 F= -.13568468E+04 E0= -.13568412E+04  d E =-.135685E+04  mag=     0.4053
   9 F= -.13571740E+04 E0= -.13571680E+04  d E =-.135717E+04  mag=     0.4386
  10 F= -.13567177E+04 E0= -.13567109E+04  d E =-.135672E+04  mag=     0.4605
  11 F= -.13572175E+04 E0= -.13572107E+04  d E =-.135722E+04  mag=     0.5964
  12 F= -.13559739E+04 E0= -.13559678E+04  d E =-.135597E+04  mag=     0.6271
  13 F= -.13540033E+04 E0= -.13539962E+04  d E =-.135400E+04  mag=     1.0502
  14 F= -.13569259E+04 E0= -.13569191E+04  d E =-.135693E+04  mag=     1.1357
  15 F= -.13571458E+04 E0= -.13571374E+04  d E =-.135715E+04  mag=     0.9911
  16 F= -.13566397E+04 E0= -.13566306E+04  d E =-.135664E+04  mag=     0.9240
   1 F= -.13567066E+04 E0= -.13566978E+04  d E =-.174128E-01  mag=     0.8670
   1 F= -.13573322E+04 E0= -.13573243E+04  d E =-.159026E-01  mag=     1.0938
   1 F= -.13573308E+04 E0= -.13573230E+04  d E =-.156186E-01  mag=     1.5615
   1 F= -.13572974E+04 E0= -.13572894E+04  d E =-.135730E+04  mag=     1.6096
   2 F= -.13568358E+04 E0= -.13568264E+04  d E =-.135684E+04  mag=     1.3339
   3 F= -.13567230E+04 E0= -.13567150E+04  d E =-.135672E+04  mag=     1.3951
   4 F= -.13573355E+04 E0= -.13573274E+04  d E =-.135734E+04  mag=     1.5102
   5 F= -.13573839E+04 E0= -.13573756E+04  d E =-.135738E+04  mag=     1.5415
   6 F= -.13565847E+04 E0= -.13565770E+04  d E =-.135658E+04  mag=     1.4304
   7 F= -.13573934E+04 E0= -.13573855E+04  d E =-.135739E+04  mag=     1.4331
   8 F= -.13573758E+04 E0= -.13573679E+04  d E =-.135738E+04  mag=     1.4319
   9 F= -.13556994E+04 E0= -.13556913E+04  d E =-.135570E+04  mag=     1.3520
  10 F= -.13571375E+04 E0= -.13571294E+04  d E =-.135714E+04  mag=     1.3976
  11 F= -.13552247E+04 E0= -.13552170E+04  d E =-.135522E+04  mag=     1.1315
  12 F= -.13570137E+04 E0= -.13570058E+04  d E =-.135701E+04  mag=     1.2757
  13 F= -.13565730E+04 E0= -.13565653E+04  d E =-.135657E+04  mag=     1.3264
  14 F= -.13570944E+04 E0= -.13570866E+04  d E =-.135709E+04  mag=     1.3530
   1 F= -.13571056E+04 E0= -.13570978E+04  d E =-.155534E-01  mag=     1.3726
   1 F= -.13574012E+04 E0= -.13573933E+04  d E =-.158291E-01  mag=     1.4292

       N       E                     dE             d eps       ncg     rms          rms(c)
DAV:   1    -0.135740461410E+04   -0.13574E+04   -0.32319E-02  1200   0.164E-01    0.384E+00
DAV:   2    -0.135739947737E+04    0.51367E-02   -0.11207E-02  1170   0.122E-01    0.924E-01
DAV:   3    -0.135740117975E+04   -0.17024E-02   -0.46173E-03  1170   0.831E-02
   1 F= -.13574012E+04 E0= -.13573933E+04  d E =-.158291E-01  mag=     1.4292

  free  energy   TOTEN  =     -1357.40117975 eV
  energy  without entropy=    -1357.38535062  energy(sigma->0) =    -1357.39326518
```

It has 2 electrons more than the nominal charges would give. It started from the perfect crystal's positions, with the bonds round one or two ions bent to hold the extra charge, slightly shaken. In 36 steps F fell by 3.80 eV, E0 ended at −1357.3933 eV, and the largest force ended at 0.363 eV/Å. The relaxation hadn't ended, with about 0.05 eV still to gain, so the energy is an upper bound. The cell's moment is 1.34 μB. The last 17 of those steps, a run of their own, and the second sampling of k took 174 min of wall time on 60 CPU cores.

Its atoms are F 1 to 96, V 97 to 106, Dy 107 to 115 and Pb 116 to 120. These are the relaxed atoms nearest to the defect, and any others that moved far or hold much spin, with the moments that VASP found in their spheres.

| Atom | From the defect (Å) | Offset x, y, z (Å) | Moved (Å) | Moment (μB) |
|---|---|---|---|---|
| V106 (the defect's) | 0.00 | 0.00 0.00 0.00 | 0.42 | 0.96 |
| F21 | 1.73 | 1.20 0.58 −1.11 | 0.57 | −0.04 |
| F74 | 1.88 | 0.53 0.16 1.80 | 0.37 | 0.01 |
| F70 | 1.88 | −0.94 −0.94 −1.33 | 0.16 | 0.01 |
| F30 | 1.89 | 1.00 −1.59 0.18 | 0.37 | 0.01 |
| F83 | 1.91 | −1.66 −0.21 0.91 | 0.20 | −0.01 |
| F57 | 1.92 | −0.74 1.75 −0.27 | 0.36 | 0.01 |
| F91 | 2.98 | 1.86 2.05 1.12 | 0.28 | 0.00 |
| F81 | 3.53 | −1.51 −2.96 1.19 | 0.05 | 0.00 |
| F64 | 3.55 | −1.12 2.39 2.37 | 0.09 | 0.00 |
| F19 | 3.68 | 3.57 −0.06 0.91 | 0.06 | 0.00 |
| F31 | 3.70 | 0.56 −1.85 −3.16 | 0.13 | −0.02 |
| F73 | 3.76 | −1.30 −1.30 3.28 | 0.05 | 0.00 |
| F65 | 3.77 | 0.03 −3.53 −1.33 | 0.06 | 0.00 |
| V103 | 3.77 | −0.95 −2.51 −2.65 | 0.08 | 0.29 |
| V97 | 5.51 | 4.20 −2.53 −2.52 | 0.08 | 0.17 |
| V104 | 6.85 | −1.17 1.25 6.63 | 0.07 | 0.24 |
| V98 | 7.76 | 3.96 1.20 6.57 | 0.05 | −0.32 |

VASP's levels round the last filled one were these, in eV.

```
 spin component 1
 k-point     1 :       0.2300   -0.2300    0.2920
  band No.  band energies     occupation
    463      -2.6100      1.00000
    464      -2.5977      1.00000
    465      -2.5631      1.00000
    466      -2.5260      1.00000
    467      -0.1593      1.00000
    468       0.3940      0.44384
    469       0.4049      0.18125
    470       0.4164      0.04281
    471       0.4318      0.00249
    472       0.4821      0.00000
    473       0.5225      0.00000
    474       0.5275      0.00000
 spin component 2
 k-point     1 :       0.2300   -0.2300    0.2920
  band No.  band energies     occupation
    461      -2.6652      1.00000
    462      -2.6398      1.00000
    463      -2.6098      1.00000
    464      -2.5966      1.00000
    465      -2.5625      1.00000
    466      -2.5264      1.00000
    467       0.3983      0.32960
    468       0.4689      0.00000
    469       0.5009      0.00000
    470       0.5132      0.00000
    471       0.5478      0.00000
    472       0.5565      0.00000
```

The mean potential at the atoms differs from the perfect cell's so that +0.071 eV is added to each, and the perfect cell's highest filled level, −2.440 eV, is taken away. The shares are from VASP's projections on the atoms.

| Spin | Band | Level (eV) | Filling | Atoms spanned | Largest shares |
|---|---|---|---|---|---|
| up | 467 | 2.35 | 1.00 | 1.5 | V106 80%, F57 5%, F70 3% |
| up | 468 | 2.90 | 0.44 | 3.7 | V103 41%, V104 31%, F80 4% |
| up | 469 | 2.92 | 0.18 | 2.6 | V97 60%, V104 13%, V100 6% |
| down | 466 | −0.02 | 1.00 | 3 | F2 52%, F9 24%, F76 5% |
| down | 467 | 2.91 | 0.33 | 1.7 | V98 75%, F8 6%, V101 5% |

Some of these orbitals are only partly filled, so a further distortion or another spin state could lower the energy.

VASP's potentials at the atoms were these, in eV.

```
       1 -83.3441       2 -82.0723       3 -83.6700       4 -82.8662       5 -83.2551
       6 -83.4006       7 -82.9034       8 -83.4271       9 -82.8772      10 -83.1359
      11 -83.7298      12 -83.2453      13 -83.1956      14 -83.1602      15 -83.3397
      16 -83.8662      17 -83.2637      18 -83.6548      19 -82.9585      20 -83.7926
      21 -83.6084      22 -83.2430      23 -83.5423      24 -83.2867      25 -83.2345
      26 -83.7597      27 -83.1466      28 -83.0459      29 -83.2234      30 -83.3514
      31 -83.8117      32 -83.1186      33 -83.4860      34 -82.1276      35 -83.7619
      36 -82.8044      37 -83.1480      38 -83.4821      39 -82.9714      40 -83.9170
      41 -82.9897      42 -83.1360      43 -83.7831      44 -83.5998      45 -83.5044
      46 -83.1725      47 -83.4830      48 -84.1440      49 -83.3468      50 -83.9853
      51 -83.1239      52 -84.1211      53 -82.3355      54 -83.2686      55 -83.5604
      56 -83.3173      57 -82.9292      58 -84.1166      59 -83.0073      60 -83.0497
      61 -83.2807      62 -82.7799      63 -83.8574      64 -82.9307      65 -83.1300
      66 -82.1656      67 -83.7546      68 -82.8774      69 -83.2769      70 -83.5196
      71 -83.0185      72 -83.6120      73 -82.8445      74 -83.2838      75 -83.7222
      76 -83.2304      77 -83.3344      78 -83.0433      79 -83.4167      80 -83.9036
      81 -83.2184      82 -83.6633      83 -83.0790      84 -83.8886      85 -82.4328
      86 -83.3934      87 -83.5584      88 -83.3613      89 -83.0510      90 -83.6541
      91 -82.2485      92 -83.0854      93 -83.3062      94 -82.9648      95 -84.0630
      96 -83.1073      97 -61.1188      98 -60.8458      99 -61.0496     100 -61.5155
     101 -61.4331     102 -61.0704     103 -60.7517     104 -60.9707     105 -61.0748
     106 -59.6416     107 -40.9115     108 -40.9187     109 -40.7450     110 -40.8495
     111 -40.9259     112 -40.6685     113 -40.8612     114 -40.6942     115 -40.7316
     116-102.9694     117-102.7661     118-102.9535     119-102.8631     120-102.9578
```

The point-charge model gives +0.205 eV for the images. Beyond 4.89 Å the 80 far atoms' potentials differ from the model's by −0.036 V, with a scatter of 0.200 V. So E_corr = 0.205 − (−1)(−0.036) = +0.170 eV.

E_defect − E_perfect = −1357.3933 − (−1395.0920) = 37.699 eV.

With the second sampling of k the same atoms gave this.

```
   1 F= -.13574077E+04 E0= -.13574001E+04  d E =-.151827E-01  mag=     1.0000
```

There the difference is −1357.4001 − (−1395.0995) = 37.699 eV. The error bar is √(0.001² + 0.200² + 0.053²), which is rounded to 0.21 eV.

Against the pure elements, with E_F = 0, E_f = 37.699 + (0.170) − (−13.814) + (−55.900) + (−1)(−3.512) = −0.71 ± 0.21 eV. It becomes −0.71 − (−17.04) + (−10.08) = 6.25 eV when F-rich and −0.71 − (−12.73) + (−6.63) = 5.39 eV when F-poor.

##### Its transition levels

Its lowest states cross where E_F = (−4.89 − (−7.96))/1 = 3.08 eV, from +1 to 0 and E_F = (−0.71 − (−4.89))/1 = 4.18 eV, from 0 to −1.

#### The Pb vacancy, on site Pb2

##### Charge 0

VASP printed this energy after each step of the relaxation, in eV, and then these last iterations.

```
   1 F= -.13257685E+04 E0= -.13257654E+04  d E =-.619183E-02  mag=     4.0000
   1 F= -.13258726E+04 E0= -.13258715E+04  d E =-.132587E+04  mag=     4.0000
   2 F= -.13249181E+04 E0= -.13249178E+04  d E =-.132492E+04  mag=     4.0000
   3 F= -.13259355E+04 E0= -.13259350E+04  d E =-.132594E+04  mag=     4.0000
   4 F= -.13259366E+04 E0= -.13259365E+04  d E =-.132594E+04  mag=     4.0000
   5 F= -.13260263E+04 E0= -.13260262E+04  d E =-.132603E+04  mag=     4.0000
   6 F= -.13260527E+04 E0= -.13260527E+04  d E =-.132605E+04  mag=     4.0000
   7 F= -.13261300E+04 E0= -.13261300E+04  d E =-.132613E+04  mag=     4.0000
   8 F= -.13262364E+04 E0= -.13262364E+04  d E =-.132624E+04  mag=     4.0000
   9 F= -.13263749E+04 E0= -.13263749E+04  d E =-.132637E+04  mag=     4.0000
  10 F= -.13264714E+04 E0= -.13264714E+04  d E =-.132647E+04  mag=     4.0000
  11 F= -.13264939E+04 E0= -.13264939E+04  d E =-.132649E+04  mag=     4.0000
  12 F= -.13265330E+04 E0= -.13265330E+04  d E =-.132653E+04  mag=     4.0000
  13 F= -.13265428E+04 E0= -.13265428E+04  d E =-.132654E+04  mag=     4.0000
  14 F= -.13265479E+04 E0= -.13265479E+04  d E =-.132655E+04  mag=     4.0000
  15 F= -.13265505E+04 E0= -.13265505E+04  d E =-.132655E+04  mag=     4.0000
  16 F= -.13265529E+04 E0= -.13265529E+04  d E =-.132655E+04  mag=     4.0000
  17 F= -.13265573E+04 E0= -.13265573E+04  d E =-.132656E+04  mag=     4.0000
  18 F= -.13265570E+04 E0= -.13265570E+04  d E =-.132656E+04  mag=     4.0000
  19 F= -.13265604E+04 E0= -.13265604E+04  d E =-.132656E+04  mag=     4.0000
  20 F= -.13264645E+04 E0= -.13264645E+04  d E =-.132646E+04  mag=     4.0000
  21 F= -.13265608E+04 E0= -.13265608E+04  d E =-.132656E+04  mag=     4.0000
  22 F= -.13264816E+04 E0= -.13264816E+04  d E =-.132648E+04  mag=     4.0000
  23 F= -.13265535E+04 E0= -.13265535E+04  d E =-.132655E+04  mag=     4.0000
  24 F= -.13265379E+04 E0= -.13265379E+04  d E =-.132654E+04  mag=     4.0000
   1 F= -.13265393E+04 E0= -.13265393E+04  d E =-.420895E-34  mag=     4.0000
   1 F= -.13265620E+04 E0= -.13265620E+04  d E =-.137139E-14  mag=     4.0000

       N       E                     dE             d eps       ncg     rms          rms(c)
DAV:   1    -0.132656200244E+04   -0.13266E+04   -0.46520E-04  1125   0.466E-02    0.544E-02
DAV:   2    -0.132656200727E+04   -0.48332E-05   -0.95612E-05  1065   0.259E-02    0.491E-02
DAV:   3    -0.132656200668E+04    0.58911E-06   -0.30435E-05  1005   0.147E-02
   1 F= -.13265620E+04 E0= -.13265620E+04  d E =-.137139E-14  mag=     4.0000

  free  energy   TOTEN  =     -1326.56200668 eV
  energy  without entropy=    -1326.56200668  energy(sigma->0) =    -1326.56200668
```

It has 4 holes more than the nominal charges would give. It started from PET-OMat's structure, slightly shaken. In 27 steps F fell by 0.79 eV, E0 ended at −1326.5620 eV, and the largest force ended at 0.054 eV/Å. The cell's moment is 4.00 μB. The relaxation and the second sampling of k took 61 min of wall time on 60 CPU cores.

Its atoms are F 1 to 96, V 97 to 105, Dy 106 to 114 and Pb 115 to 119. These are the relaxed atoms nearest to the defect, and any others that moved far or hold much spin, with the moments that VASP found in their spheres.

| Atom | From the defect (Å) | Offset x, y, z (Å) | Moved (Å) | Moment (μB) |
|---|---|---|---|---|
| F21 | 1.42 | 0.53 −0.55 −1.20 | 1.25 | 0.97 |
| F30 | 1.96 | 1.11 −1.59 0.26 | 0.33 | 0.70 |
| F57 | 1.98 | −1.47 1.31 −0.25 | 0.60 | 0.48 |
| F74 | 2.02 | 0.45 −0.69 1.84 | 0.41 | 0.60 |
| F70 | 2.25 | −1.18 −1.33 −1.37 | 0.03 | 0.47 |
| F83 | 2.36 | −2.22 −0.14 0.81 | 0.38 | 0.44 |
| F91 | 2.56 | 1.52 1.70 1.17 | 0.24 | 0.00 |
| F19 | 3.50 | 3.36 −0.31 0.93 | 0.16 | 0.00 |
| F64 | 3.53 | −1.47 2.13 2.40 | 0.11 | 0.00 |
| Dy108 | 3.62 | 2.29 0.33 2.78 | 0.14 | −0.01 |
| F33 | 3.86 | 1.24 3.42 −1.27 | 0.17 | 0.00 |
| F81 | 3.87 | −1.84 −3.20 1.18 | 0.03 | 0.00 |
| F73 | 3.88 | −1.63 −1.51 3.18 | 0.10 | 0.01 |
| F65 | 3.91 | −0.22 −3.71 −1.22 | 0.09 | 0.00 |
| F55 | 4.19 | −1.20 3.71 −1.56 | 0.32 | 0.01 |

These pairs are much closer than any of their kind in the perfect crystal: F–F at 1.88 Å, F–F at 1.89 Å, F–F at 1.94 Å and F–F at 1.95 Å.

VASP's levels round the last filled one were these, in eV.

```
 spin component 1
 k-point     1 :       0.2300   -0.2300    0.2920
  band No.  band energies     occupation
    458      -2.7522      1.00000
    459      -2.7410      1.00000
    460      -2.7281      1.00000
    461      -2.7120      1.00000
    462      -2.6719      1.00000
    463      -2.6524      1.00000
    464       0.1983      0.00000
    465       0.2247      0.00000
    466       0.2623      0.00000
    467       0.2860      0.00000
    468       0.2929      0.00000
    469       0.3000      0.00000
 spin component 2
 k-point     1 :       0.2300   -0.2300    0.2920
  band No.  band energies     occupation
    454      -2.7086      1.00000
    455      -2.6901      1.00000
    456      -2.6717      1.00000
    457      -2.6570      1.00000
    458      -2.6349      1.00000
    459      -2.4925      1.00000
    460      -1.0409      0.00000
    461      -0.7759      0.00000
    462      -0.3030      0.00000
    463      -0.1180      0.00000
    464       0.1984      0.00000
    465       0.2264      0.00000
```

The mean potential at the atoms differs from the perfect cell's so that +0.270 eV is added to each, and the perfect cell's highest filled level, −2.440 eV, is taken away. The shares are from VASP's projections on the atoms.

| Spin | Band | Level (eV) | Filling | Atoms spanned | Largest shares |
|---|---|---|---|---|---|
| up | 463 | 0.06 | 1.00 | 3.2 | F2 51%, F9 23%, F19 4% |
| up | 464 | 2.91 | 0.00 | 3 | V98 55%, V104 16%, V101 10% |
| down | 459 | 0.22 | 1.00 | 3.4 | F83 43%, F57 32%, F74 3% |
| down | 460 | 1.67 | 0.00 | 3.8 | F21 35%, F30 28%, F74 25% |
| down | 461 | 1.93 | 0.00 | 3.7 | F21 37%, F70 33%, F74 10% |
| down | 462 | 2.41 | 0.00 | 3.5 | F30 38%, F21 27%, F74 26% |
| down | 463 | 2.59 | 0.00 | 2.4 | F57 48%, F83 43% |

E_defect − E_perfect = −1326.5620 − (−1395.0920) = 68.530 eV.

With the second sampling of k the same atoms gave this.

```
   1 F= -.13265695E+04 E0= -.13265695E+04  d E =-.316108E-12  mag=     4.0000
```

There the difference is −1326.5695 − (−1395.0995) = 68.530 eV. The error bar is √(0.000² + 0.002²), which is rounded to 0.01 eV.

Against the pure elements, with E_F = 0, E_f = 68.530 + (−55.900) = 12.63 ± 0.01 eV. It becomes 12.63 + (−10.08) = 2.55 eV when F-rich and 12.63 + (−6.63) = 6.00 eV when F-poor.

##### Charge −1, from the atoms of charge −2

VASP printed this energy after each step of the relaxation, in eV, and then these last iterations.

```
   1 F= -.13278799E+04 E0= -.13278754E+04  d E =-.901673E-02  mag=     3.0000
   1 F= -.13280972E+04 E0= -.13280971E+04  d E =-.132810E+04  mag=     3.0000
   2 F= -.13281739E+04 E0= -.13281739E+04  d E =-.132817E+04  mag=     3.0000
   3 F= -.13282753E+04 E0= -.13282753E+04  d E =-.132828E+04  mag=     3.0000
   4 F= -.13283439E+04 E0= -.13283439E+04  d E =-.132834E+04  mag=     3.0000
   5 F= -.13283913E+04 E0= -.13283913E+04  d E =-.132839E+04  mag=     3.0000
   6 F= -.13284120E+04 E0= -.13284120E+04  d E =-.132841E+04  mag=     3.0000
   7 F= -.13284229E+04 E0= -.13284229E+04  d E =-.132842E+04  mag=     3.0000
   8 F= -.13284528E+04 E0= -.13284528E+04  d E =-.132845E+04  mag=     3.0000
   9 F= -.13284914E+04 E0= -.13284914E+04  d E =-.132849E+04  mag=     3.0000
  10 F= -.13285286E+04 E0= -.13285286E+04  d E =-.132853E+04  mag=     3.0000
  11 F= -.13285692E+04 E0= -.13285692E+04  d E =-.132857E+04  mag=     3.0000
  12 F= -.13285716E+04 E0= -.13285716E+04  d E =-.132857E+04  mag=     3.0000
  13 F= -.13285702E+04 E0= -.13285702E+04  d E =-.132857E+04  mag=     3.0000
  14 F= -.13285915E+04 E0= -.13285915E+04  d E =-.132859E+04  mag=     3.0000
  15 F= -.13285977E+04 E0= -.13285977E+04  d E =-.132860E+04  mag=     3.0000
  16 F= -.13286008E+04 E0= -.13286008E+04  d E =-.132860E+04  mag=     3.0000
  17 F= -.13284701E+04 E0= -.13284701E+04  d E =-.132847E+04  mag=     3.0000
  18 F= -.13286045E+04 E0= -.13286045E+04  d E =-.132860E+04  mag=     3.0000
  19 F= -.13285581E+04 E0= -.13285581E+04  d E =-.132856E+04  mag=     3.0000
  20 F= -.13286067E+04 E0= -.13286067E+04  d E =-.132861E+04  mag=     3.0000
  21 F= -.13285716E+04 E0= -.13285716E+04  d E =-.132857E+04  mag=     3.0000
  22 F= -.13286060E+04 E0= -.13286060E+04  d E =-.132861E+04  mag=     3.0000
  23 F= -.13285675E+04 E0= -.13285675E+04  d E =-.132857E+04  mag=     3.0000
   1 F= -.13286069E+04 E0= -.13286069E+04  d E =-.742101E-43  mag=     3.0000

       N       E                     dE             d eps       ncg     rms          rms(c)
DAV:   1    -0.132860688081E+04   -0.13286E+04   -0.32749E-04  1095   0.420E-02    0.518E-02
DAV:   2    -0.132860688976E+04   -0.89468E-05   -0.83096E-05  1050   0.246E-02    0.284E-02
DAV:   3    -0.132860689331E+04   -0.35562E-05   -0.31407E-05   960   0.143E-02
   1 F= -.13286069E+04 E0= -.13286069E+04  d E =-.742101E-43  mag=     3.0000

  free  energy   TOTEN  =     -1328.60689331 eV
  energy  without entropy=    -1328.60689331  energy(sigma->0) =    -1328.60689331
```

It has 3 holes more than the nominal charges would give. It started from an earlier relaxed structure of charge −2, whose atoms had ended in other places. In 25 steps F fell by 0.73 eV, E0 ended at −1328.6069 eV, and the largest force ended at 0.110 eV/Å. The cell's moment is 3.00 μB. The relaxation and the second sampling of k took 104 min of wall time on 60 CPU cores.

Its atoms are F 1 to 96, V 97 to 105, Dy 106 to 114 and Pb 115 to 119. These are the relaxed atoms nearest to the defect, and any others that moved far or hold much spin, with the moments that VASP found in their spheres.

| Atom | From the defect (Å) | Offset x, y, z (Å) | Moved (Å) | Moment (μB) |
|---|---|---|---|---|
| F57 | 2.05 | −1.54 1.30 −0.37 | 0.61 | 0.52 |
| F70 | 2.07 | −0.93 −1.33 −1.28 | 0.26 | 0.00 |
| F74 | 2.09 | −0.06 −0.24 2.08 | 0.49 | 0.47 |
| F30 | 2.16 | 1.23 −1.40 1.10 | 1.18 | 0.44 |
| F21 | 2.25 | 1.69 1.29 −0.74 | 1.30 | 0.65 |
| F91 | 2.49 | 1.42 1.68 1.16 | 0.23 | 0.27 |
| F83 | 2.59 | −2.51 −0.08 0.62 | 0.73 | 0.39 |
| Dy108 | 3.42 | 2.13 0.07 2.68 | 0.35 | −0.02 |
| F64 | 3.45 | −1.45 2.09 2.33 | 0.07 | 0.01 |
| F19 | 3.59 | 3.47 −0.30 0.89 | 0.27 | 0.01 |
| V103 | 3.77 | −1.18 −2.59 −2.47 | 0.26 | 0.00 |
| F65 | 3.82 | −0.14 −3.64 −1.17 | 0.23 | 0.00 |
| Dy114 | 3.90 | −2.64 0.21 2.87 | 0.12 | 0.00 |
| F35 | 3.95 | −1.44 1.03 −3.53 | 0.13 | 0.00 |
| F23 | 3.97 | 2.40 −2.88 −1.32 | 0.54 | 0.00 |
| F33 | 4.17 | 1.26 3.67 −1.51 | 0.33 | 0.00 |
| F59 | 4.51 | −3.96 1.96 0.87 | 0.43 | 0.00 |
| F6 | 4.54 | 4.13 −1.10 −1.53 | 0.35 | 0.00 |
| F89 | 4.65 | 4.25 1.84 −0.44 | 0.32 | 0.00 |
| F48 | 4.99 | 0.09 3.29 −3.76 | 0.30 | 0.00 |
| F16 | 6.34 | 3.46 −4.15 −3.32 | 0.44 | 0.00 |
| F95 | 6.36 | −4.98 −1.98 −3.44 | 0.42 | 0.00 |
| F58 | 6.61 | −1.06 5.53 −3.45 | 0.34 | 0.00 |

These pairs are much closer than any of their kind in the perfect crystal: F–F at 1.96 Å, F–F at 1.96 Å and F–F at 1.99 Å.

VASP's levels round the last filled one were these, in eV.

```
 spin component 1
 k-point     1 :       0.2300   -0.2300    0.2920
  band No.  band energies     occupation
    458      -2.7322      1.00000
    459      -2.7211      1.00000
    460      -2.6982      1.00000
    461      -2.6786      1.00000
    462      -2.6361      1.00000
    463      -2.5926      1.00000
    464       0.0401      0.00000
    465       0.0941      0.00000
    466       0.1386      0.00000
    467       0.1729      0.00000
    468       0.1855      0.00000
    469       0.2241      0.00000
 spin component 2
 k-point     1 :       0.2300   -0.2300    0.2920
  band No.  band energies     occupation
    455      -2.7030      1.00000
    456      -2.6862      1.00000
    457      -2.6544      1.00000
    458      -2.6330      1.00000
    459      -2.5828      1.00000
    460      -2.4901      1.00000
    461      -0.6721      0.00000
    462      -0.4234      0.00000
    463      -0.2409      0.00000
    464       0.0401      0.00000
    465       0.0941      0.00000
    466       0.1388      0.00000
```

The mean potential at the atoms differs from the perfect cell's so that +0.243 eV is added to each, and the perfect cell's highest filled level, −2.440 eV, is taken away. The shares are from VASP's projections on the atoms.

| Spin | Band | Level (eV) | Filling | Atoms spanned | Largest shares |
|---|---|---|---|---|---|
| up | 463 | 0.09 | 1.00 | 2 | F53 70%, F89 6%, F62 6% |
| up | 464 | 2.72 | 0.00 | 1.9 | V101 72%, V104 8%, F40 5% |
| down | 459 | 0.10 | 1.00 | 3 | F53 56%, F21 8%, F89 8% |
| down | 460 | 0.19 | 1.00 | 5.6 | F74 37%, F30 14%, F73 11% |
| down | 461 | 2.01 | 0.00 | 2.3 | F74 49%, F30 45% |
| down | 462 | 2.26 | 0.00 | 2.3 | F57 53%, F83 39% |
| down | 463 | 2.44 | 0.00 | 1.9 | F21 68%, F91 28% |
| down | 464 | 2.72 | 0.00 | 1.9 | V101 72%, V104 8%, F40 5% |

VASP's potentials at the atoms were these, in eV.

```
       1 -83.6263       2 -82.2815       3 -83.8889       4 -83.0938       5 -83.3003
       6 -83.6179       7 -83.0073       8 -84.1194       9 -82.9529      10 -83.0719
      11 -83.8814      12 -83.6627      13 -83.6334      14 -83.1813      15 -83.7319
      16 -84.2050      17 -83.3859      18 -84.1603      19 -82.9612      20 -84.1000
      21 -83.3766      22 -83.2461      23 -83.6674      24 -83.5223      25 -82.9052
      26 -84.2002      27 -83.2651      28 -83.1626      29 -83.4572      30 -83.4320
      31 -83.6201      32 -83.2632      33 -83.6007      34 -82.2907      35 -84.0520
      36 -83.0061      37 -83.2843      38 -83.4190      39 -83.1600      40 -84.3410
      41 -83.1289      42 -83.2214      43 -84.0002      44 -83.9720      45 -83.8784
      46 -83.2635      47 -83.9135      48 -83.8878      49 -83.3582      50 -84.3229
      51 -83.1483      52 -84.4947      53 -82.3432      54 -83.3546      55 -83.3975
      56 -83.4064      57 -83.2910      58 -84.0296      59 -82.9589      60 -83.2768
      61 -83.5330      62 -82.8578      63 -84.1788      64 -83.2068      65 -82.9895
      66 -82.3152      67 -84.0235      68 -82.9102      69 -83.3324      70 -83.1802
      71 -83.1711      72 -84.2326      73 -83.0914      74 -83.2825      75 -83.9667
      76 -83.8732      77 -83.7761      78 -83.1355      79 -83.8404      80 -83.1905
      81 -83.1180      82 -84.3028      83 -83.2629      84 -84.4102      85 -82.5841
      86 -83.4235      87 -83.0999      88 -83.5538      89 -82.9055      90 -83.8316
      91 -83.4178      92 -83.2790      93 -83.5360      94 -82.7907      95 -84.0107
      96 -83.0082      97 -61.6476      98 -61.6690      99 -61.2035     100 -61.4699
     101 -61.8927     102 -61.3053     103 -61.0104     104 -61.8240     105 -61.3135
     106 -41.0510     107 -41.1013     108 -40.8667     109 -41.0645     110 -40.9759
     111 -40.7699     112 -41.1281     113 -40.9189     114 -41.0035     115-103.0849
     116-102.7400     117-103.1194     118-102.8714     119-102.9810
```

The point-charge model gives +0.205 eV for the images. Beyond 4.89 Å the 80 far atoms' potentials differ from the model's by +0.181 V, with a scatter of 0.151 V. So E_corr = 0.205 − (−1)(0.181) = +0.386 eV.

E_defect − E_perfect = −1328.6069 − (−1395.0920) = 66.485 eV.

With the second sampling of k the same atoms gave this.

```
   1 F= -.13286127E+04 E0= -.13286127E+04  d E =-.138707E-40  mag=     3.0000
```

There the difference is −1328.6127 − (−1395.0995) = 66.487 eV. The error bar is √(0.002² + 0.151² + 0.004²), which is rounded to 0.15 eV.

Against the pure elements, with E_F = 0, E_f = 66.485 + (0.386) + (−55.900) + (−1)(−3.512) = 14.48 ± 0.15 eV. It becomes 14.48 + (−10.08) = 4.40 eV when F-rich and 14.48 + (−6.63) = 7.85 eV when F-poor.

##### Charge −1, another start

VASP printed this energy after each step of the relaxation, in eV, and then these last iterations.

```
   1 F= -.13265135E+04 E0= -.13265135E+04  d E =-.241008E-20  mag=     3.0000
   1 F= -.13276802E+04 E0= -.13276802E+04  d E =-.132768E+04  mag=     3.0000
   2 F= -.13281808E+04 E0= -.13281808E+04  d E =-.132818E+04  mag=     3.0000
   3 F= -.13282975E+04 E0= -.13282975E+04  d E =-.132830E+04  mag=     3.0000
   4 F= -.13283952E+04 E0= -.13283952E+04  d E =-.132840E+04  mag=     3.0000
   5 F= -.13284355E+04 E0= -.13284355E+04  d E =-.132844E+04  mag=     3.0000
   6 F= -.13284854E+04 E0= -.13284854E+04  d E =-.132849E+04  mag=     3.0000
   7 F= -.13285132E+04 E0= -.13285132E+04  d E =-.132851E+04  mag=     3.0000
   8 F= -.13285376E+04 E0= -.13285376E+04  d E =-.132854E+04  mag=     3.0000
   9 F= -.13285474E+04 E0= -.13285474E+04  d E =-.132855E+04  mag=     3.0000
  10 F= -.13285499E+04 E0= -.13285499E+04  d E =-.132855E+04  mag=     3.0000
  11 F= -.13285516E+04 E0= -.13285516E+04  d E =-.132855E+04  mag=     3.0000
  12 F= -.13285532E+04 E0= -.13285532E+04  d E =-.132855E+04  mag=     3.0000
  13 F= -.13285544E+04 E0= -.13285544E+04  d E =-.132855E+04  mag=     3.0000
  14 F= -.13285547E+04 E0= -.13285547E+04  d E =-.132855E+04  mag=     3.0000
  15 F= -.13285553E+04 E0= -.13285553E+04  d E =-.132856E+04  mag=     3.0000
  16 F= -.13285508E+04 E0= -.13285508E+04  d E =-.132855E+04  mag=     3.0000
  17 F= -.13285562E+04 E0= -.13285562E+04  d E =-.132856E+04  mag=     3.0000
  18 F= -.13285567E+04 E0= -.13285567E+04  d E =-.132856E+04  mag=     3.0000
   1 F= -.13285570E+04 E0= -.13285570E+04  d E =-.148582E-46  mag=     3.0000

       N       E                     dE             d eps       ncg     rms          rms(c)
DAV:   1    -0.132855702487E+04   -0.13286E+04   -0.18073E-04  1110   0.254E-02    0.202E-02
DAV:   2    -0.132855702116E+04    0.37118E-05   -0.35692E-05  1050   0.159E-02    0.109E-02
DAV:   3    -0.132855701930E+04    0.18563E-05   -0.11510E-05  1050   0.836E-03    0.127E-02
DAV:   4    -0.132855701949E+04   -0.19300E-06   -0.67371E-06  1050   0.680E-03
   1 F= -.13285570E+04 E0= -.13285570E+04  d E =-.148582E-46  mag=     3.0000

  free  energy   TOTEN  =     -1328.55701949 eV
  energy  without entropy=    -1328.55701949  energy(sigma->0) =    -1328.55701949
```

It has 3 holes more than the nominal charges would give. It started from the perfect crystal's positions, with the bonds round one or two ions bent to hold the extra charge, slightly shaken. In 20 steps F fell by 2.04 eV, E0 ended at −1328.5570 eV, and the largest force ended at 0.039 eV/Å. The cell's moment is 3.00 μB. The relaxation and the second sampling of k took 39 min of wall time on 60 CPU cores.

Its atoms are F 1 to 96, V 97 to 105, Dy 106 to 114 and Pb 115 to 119. These are the relaxed atoms nearest to the defect, and any others that moved far or hold much spin, with the moments that VASP found in their spheres.

| Atom | From the defect (Å) | Offset x, y, z (Å) | Moved (Å) | Moment (μB) |
|---|---|---|---|---|
| F57 | 1.96 | −1.43 1.31 −0.30 | 0.56 | 0.48 |
| F30 | 1.99 | 1.07 −1.67 0.15 | 0.21 | 0.50 |
| F74 | 2.07 | 0.61 −0.81 1.81 | 0.55 | 0.42 |
| F21 | 2.27 | 1.74 1.27 −0.71 | 1.30 | 0.65 |
| F83 | 2.32 | −2.18 −0.13 0.78 | 0.37 | 0.44 |
| F70 | 2.38 | −1.30 −1.51 −1.29 | 0.25 | 0.00 |
| F91 | 2.51 | 1.39 1.72 1.18 | 0.24 | 0.27 |
| F64 | 3.49 | −1.45 2.11 2.37 | 0.07 | 0.00 |
| F19 | 3.52 | 3.39 −0.29 0.93 | 0.19 | 0.00 |
| Dy108 | 3.58 | 2.27 0.23 2.77 | 0.16 | 0.00 |
| F31 | 3.88 | 0.22 −2.15 −3.22 | 0.12 | 0.00 |
| F73 | 3.89 | −1.65 −1.57 3.15 | 0.11 | 0.01 |
| F81 | 3.93 | −1.88 −3.25 1.15 | 0.04 | 0.00 |
| F35 | 3.93 | −1.42 0.95 −3.54 | 0.03 | 0.00 |
| F89 | 4.66 | 4.28 1.79 −0.39 | 0.33 | 0.00 |

These pairs are much closer than any of their kind in the perfect crystal: F–F at 1.93 Å, F–F at 1.95 Å and F–F at 1.98 Å.

VASP's levels round the last filled one were these, in eV.

```
 spin component 1
 k-point     1 :       0.2300   -0.2300    0.2920
  band No.  band energies     occupation
    458      -2.7130      1.00000
    459      -2.7071      1.00000
    460      -2.6652      1.00000
    461      -2.6201      1.00000
    462      -2.5947      1.00000
    463      -2.4632      1.00000
    464       0.0486      0.00000
    465       0.1060      0.00000
    466       0.1299      0.00000
    467       0.1544      0.00000
    468       0.1653      0.00000
    469       0.1984      0.00000
 spin component 2
 k-point     1 :       0.2300   -0.2300    0.2920
  band No.  band energies     occupation
    455      -2.6642      1.00000
    456      -2.6068      1.00000
    457      -2.5813      1.00000
    458      -2.5120      1.00000
    459      -2.2824      1.00000
    460      -2.1904      1.00000
    461      -0.2220      0.00000
    462      -0.1411      0.00000
    463       0.0486      0.00000
    464       0.1061      0.00000
    465       0.1300      0.00000
    466       0.1542      0.00000
```

The mean potential at the atoms differs from the perfect cell's so that +0.246 eV is added to each, and the perfect cell's highest filled level, −2.440 eV, is taken away. The shares are from VASP's projections on the atoms.

| Spin | Band | Level (eV) | Filling | Atoms spanned | Largest shares |
|---|---|---|---|---|---|
| up | 463 | 0.22 | 1.00 | 3.5 | F74 43%, F30 26%, F2 17% |
| up | 464 | 2.74 | 0.00 | 3.8 | V101 40%, V104 30%, V98 12% |
| down | 457 | 0.11 | 1.00 | 7.1 | F53 28%, F21 19%, F89 10% |
| down | 458 | 0.17 | 1.00 | 3.6 | F83 41%, F57 31%, F21 5% |
| down | 459 | 0.40 | 1.00 | 2.8 | F30 52%, F74 30%, Dy108 3% |
| down | 460 | 0.50 | 1.00 | 3 | F74 50%, F30 28%, F2 6% |
| down | 461 | 2.46 | 0.00 | 1.9 | F21 68%, F91 28% |
| down | 462 | 2.55 | 0.00 | 2.4 | F57 48%, F83 44% |
| down | 463 | 2.74 | 0.00 | 3.8 | V101 40%, V104 30%, V98 12% |

VASP's potentials at the atoms were these, in eV.

```
       1 -83.5898       2 -82.2905       3 -83.9639       4 -83.0260       5 -83.3756
       6 -83.5703       7 -83.0886       8 -84.1737       9 -83.0560      10 -83.1631
      11 -83.9926      12 -83.8297      13 -83.7432      14 -83.2740      15 -83.8069
      16 -84.2069      17 -83.2869      18 -84.2929      19 -83.0058      20 -84.2851
      21 -83.3158      22 -83.2882      23 -83.7651      24 -83.5540      25 -83.0437
      26 -84.2029      27 -83.1055      28 -83.2169      29 -83.5414      30 -82.7109
      31 -83.5273      32 -83.2351      33 -83.7108      34 -82.3257      35 -84.0477
      36 -83.0225      37 -83.3118      38 -83.5128      39 -83.1188      40 -84.2919
      41 -83.1034      42 -83.2816      43 -84.0170      44 -83.9110      45 -83.8266
      46 -83.2558      47 -83.8835      48 -84.1161      49 -83.3804      50 -84.3221
      51 -83.1597      52 -84.4605      53 -82.3865      54 -83.4289      55 -83.5586
      56 -83.4962      57 -82.9778      58 -84.1587      59 -83.0757      60 -83.2807
      61 -83.5464      62 -82.9470      63 -84.1371      64 -83.2252      65 -82.9411
      66 -82.3460      67 -84.0533      68 -83.0082      69 -83.4250      70 -83.0976
      71 -83.1359      72 -84.2398      73 -83.0809      74 -82.6213      75 -83.9888
      76 -83.9000      77 -83.8043      78 -83.1224      79 -83.8548      80 -83.0762
      81 -83.2270      82 -84.3188      83 -82.9215      84 -84.4169      85 -82.5433
      86 -83.4739      87 -82.9415      88 -83.5682      89 -83.0004      90 -83.6856
      91 -83.3385      92 -83.3169      93 -83.5715      94 -82.8591      95 -84.0829
      96 -83.0880      97 -61.6398      98 -61.7964      99 -61.2739     100 -61.5839
     101 -61.8651     102 -61.3107     103 -60.9044     104 -61.8432     105 -61.3294
     106 -41.1201     107 -40.8345     108 -40.7298     109 -41.1022     110 -40.9622
     111 -40.7802     112 -41.1270     113 -40.8970     114 -40.8187     115-103.0845
     116-102.7879     117-103.1144     118-102.9148     119-103.0656
```

The point-charge model gives +0.205 eV for the images. Beyond 4.89 Å the 80 far atoms' potentials differ from the model's by +0.218 V, with a scatter of 0.141 V. So E_corr = 0.205 − (−1)(0.218) = +0.423 eV.

E_defect − E_perfect = −1328.5570 − (−1395.0920) = 66.535 eV.

With the second sampling of k the same atoms gave this.

```
   1 F= -.13285651E+04 E0= -.13285651E+04  d E =-.261527E-27  mag=     3.0000
```

There the difference is −1328.5651 − (−1395.0995) = 66.534 eV. The error bar is √(0.001² + 0.141² + 0.000²), which is rounded to 0.14 eV.

Against the pure elements, with E_F = 0, E_f = 66.535 + (0.423) + (−55.900) + (−1)(−3.512) = 14.57 ± 0.14 eV. It becomes 14.57 + (−10.08) = 4.49 eV when F-rich and 14.57 + (−6.63) = 7.94 eV when F-poor. The first start shown for this charge has a formation energy lower by 0.087 eV, and that one counts.

##### Charge −2

VASP printed this energy after each step of the relaxation, in eV, and then these last iterations.

```
   1 F= -.13265304E+04 E0= -.13265252E+04  d E =-.105391E-01  mag=     2.0000
   1 F= -.13282608E+04 E0= -.13282603E+04  d E =-.132826E+04  mag=     1.9970
   2 F= -.13281594E+04 E0= -.13281594E+04  d E =-.132816E+04  mag=     2.0000
   3 F= -.13285433E+04 E0= -.13285425E+04  d E =-.132854E+04  mag=     2.0000
   4 F= -.13289047E+04 E0= -.13289047E+04  d E =-.132890E+04  mag=     2.0000
   5 F= -.13291073E+04 E0= -.13291073E+04  d E =-.132911E+04  mag=     2.0000
   6 F= -.13293295E+04 E0= -.13293295E+04  d E =-.132933E+04  mag=     2.0000
   7 F= -.13294902E+04 E0= -.13294902E+04  d E =-.132949E+04  mag=     2.0000
   8 F= -.13296098E+04 E0= -.13296098E+04  d E =-.132961E+04  mag=     2.0000
   9 F= -.13297746E+04 E0= -.13297746E+04  d E =-.132977E+04  mag=     2.0000
  10 F= -.13300253E+04 E0= -.13300253E+04  d E =-.133003E+04  mag=     2.0000
  11 F= -.13300931E+04 E0= -.13300931E+04  d E =-.133009E+04  mag=     2.0000
  12 F= -.13301720E+04 E0= -.13301720E+04  d E =-.133017E+04  mag=     2.0000
  13 F= -.13302471E+04 E0= -.13302471E+04  d E =-.133025E+04  mag=     2.0000
  14 F= -.13302970E+04 E0= -.13302970E+04  d E =-.133030E+04  mag=     2.0000
  15 F= -.13303137E+04 E0= -.13303137E+04  d E =-.133031E+04  mag=     2.0000
  16 F= -.13303325E+04 E0= -.13303325E+04  d E =-.133033E+04  mag=     2.0000
  17 F= -.13303542E+04 E0= -.13303542E+04  d E =-.133035E+04  mag=     2.0000
  18 F= -.13303677E+04 E0= -.13303677E+04  d E =-.133037E+04  mag=     2.0000
  19 F= -.13302686E+04 E0= -.13302686E+04  d E =-.133027E+04  mag=     2.0000
  20 F= -.13303825E+04 E0= -.13303825E+04  d E =-.133038E+04  mag=     2.0000
  21 F= -.13303278E+04 E0= -.13303278E+04  d E =-.133033E+04  mag=     2.0000
  22 F= -.13303885E+04 E0= -.13303885E+04  d E =-.133039E+04  mag=     2.0000
  23 F= -.13303596E+04 E0= -.13303596E+04  d E =-.133036E+04  mag=     2.0000
  24 F= -.13303899E+04 E0= -.13303899E+04  d E =-.133039E+04  mag=     2.0000
  25 F= -.13303783E+04 E0= -.13303783E+04  d E =-.133038E+04  mag=     2.0000
  26 F= -.13303948E+04 E0= -.13303948E+04  d E =-.133039E+04  mag=     2.0000
  27 F= -.13303982E+04 E0= -.13303982E+04  d E =-.133040E+04  mag=     2.0000
  28 F= -.13304032E+04 E0= -.13304032E+04  d E =-.133040E+04  mag=     2.0000
  29 F= -.13304073E+04 E0= -.13304073E+04  d E =-.133041E+04  mag=     2.0000
  30 F= -.13304091E+04 E0= -.13304091E+04  d E =-.133041E+04  mag=     2.0000
  31 F= -.13304051E+04 E0= -.13304051E+04  d E =-.133041E+04  mag=     2.0000
  32 F= -.13304123E+04 E0= -.13304123E+04  d E =-.133041E+04  mag=     2.0000
  33 F= -.13304148E+04 E0= -.13304148E+04  d E =-.133041E+04  mag=     2.0000
  34 F= -.13304154E+04 E0= -.13304154E+04  d E =-.133042E+04  mag=     2.0000
  35 F= -.13303910E+04 E0= -.13303910E+04  d E =-.133039E+04  mag=     2.0000
  36 F= -.13304197E+04 E0= -.13304197E+04  d E =-.133042E+04  mag=     2.0000
  37 F= -.13304140E+04 E0= -.13304140E+04  d E =-.133041E+04  mag=     2.0000
  38 F= -.13304244E+04 E0= -.13304244E+04  d E =-.133042E+04  mag=     2.0000
  39 F= -.13304288E+04 E0= -.13304288E+04  d E =-.133043E+04  mag=     2.0000
  40 F= -.13304288E+04 E0= -.13304288E+04  d E =-.133043E+04  mag=     2.0000
  41 F= -.13304327E+04 E0= -.13304327E+04  d E =-.133043E+04  mag=     2.0000
  42 F= -.13304347E+04 E0= -.13304347E+04  d E =-.133043E+04  mag=     2.0000
  43 F= -.13302309E+04 E0= -.13302309E+04  d E =-.133023E+04  mag=     2.0000
  44 F= -.13304344E+04 E0= -.13304344E+04  d E =-.133043E+04  mag=     2.0000
  45 F= -.13304283E+04 E0= -.13304283E+04  d E =-.133043E+04  mag=     2.0000
  46 F= -.13304369E+04 E0= -.13304369E+04  d E =-.133044E+04  mag=     2.0000
  47 F= -.13304342E+04 E0= -.13304342E+04  d E =-.133043E+04  mag=     2.0000
  48 F= -.13304403E+04 E0= -.13304403E+04  d E =-.133044E+04  mag=     2.0000
  49 F= -.13304217E+04 E0= -.13304217E+04  d E =-.133042E+04  mag=     2.0000
   1 F= -.13304226E+04 E0= -.13304226E+04  d E =-.885102E-12  mag=     2.0000
   1 F= -.13304411E+04 E0= -.13304411E+04  d E =-.204966E-56  mag=     2.0000

       N       E                     dE             d eps       ncg     rms          rms(c)
DAV:   1    -0.133044111852E+04   -0.13304E+04   -0.57005E-04  1140   0.558E-02    0.558E-02
DAV:   2    -0.133044113920E+04   -0.20681E-04   -0.13779E-04  1050   0.300E-02    0.300E-02
DAV:   3    -0.133044114329E+04   -0.40939E-05   -0.49233E-05   960   0.174E-02
   1 F= -.13304411E+04 E0= -.13304411E+04  d E =-.204966E-56  mag=     2.0000

  free  energy   TOTEN  =     -1330.44114329 eV
  energy  without entropy=    -1330.44114329  energy(sigma->0) =    -1330.44114329
```

It has 2 holes more than the nominal charges would give. It started from the perfect crystal's positions, with the bonds round one or two ions bent to hold the extra charge, slightly shaken. In 52 steps F fell by 3.91 eV, E0 ended at −1330.4411 eV, and the largest force ended at 0.069 eV/Å. The cell's moment is 2.00 μB. The relaxation and the second sampling of k took 127 min of wall time on 60 CPU cores.

Its atoms are F 1 to 96, V 97 to 105, Dy 106 to 114 and Pb 115 to 119. These are the relaxed atoms nearest to the defect, and any others that moved far or hold much spin, with the moments that VASP found in their spheres.

| Atom | From the defect (Å) | Offset x, y, z (Å) | Moved (Å) | Moment (μB) |
|---|---|---|---|---|
| F70 | 2.06 | −0.92 −1.36 −1.24 | 0.28 | 0.00 |
| F57 | 2.08 | −1.56 1.34 −0.31 | 0.63 | 0.51 |
| F30 | 2.22 | 1.23 −1.65 0.84 | 0.85 | 0.00 |
| F21 | 2.28 | 1.74 1.25 −0.76 | 1.28 | 0.66 |
| F74 | 2.30 | −0.47 −0.05 2.25 | 0.97 | 0.00 |
| F91 | 2.45 | 1.35 1.71 1.12 | 0.19 | 0.27 |
| F83 | 2.64 | −2.58 −0.11 0.55 | 0.82 | 0.41 |
| Dy108 | 2.92 | 1.65 −0.18 2.40 | 0.96 | 0.00 |
| F19 | 3.55 | 3.42 −0.19 0.94 | 0.25 | 0.00 |
| F64 | 3.61 | −1.53 2.26 2.37 | 0.25 | 0.00 |
| V103 | 3.76 | −1.17 −2.60 −2.45 | 0.26 | 0.00 |
| Dy114 | 3.84 | −2.57 0.24 2.84 | 0.17 | 0.00 |
| F65 | 3.89 | −0.14 −3.69 −1.21 | 0.17 | 0.00 |
| F81 | 3.90 | −1.82 −3.24 1.16 | 0.03 | 0.00 |
| F23 | 4.11 | 2.39 −3.02 −1.44 | 0.36 | 0.00 |
| F73 | 4.21 | −1.88 −1.80 3.31 | 0.35 | 0.00 |
| F59 | 4.46 | −3.90 1.94 0.97 | 0.38 | 0.00 |
| F85 | 4.51 | −4.14 0.46 −1.71 | 0.31 | 0.00 |
| F2 | 4.56 | 1.05 −1.05 4.32 | 0.34 | 0.00 |
| F89 | 4.69 | 4.27 1.86 −0.50 | 0.32 | 0.00 |
| F94 | 4.71 | −4.31 −1.88 0.20 | 0.30 | 0.02 |

These pairs are much closer than any of their kind in the perfect crystal: F–F at 1.96 Å and F–F at 1.97 Å.

VASP's levels round the last filled one were these, in eV.

```
 spin component 1
 k-point     1 :       0.2300   -0.2300    0.2920
  band No.  band energies     occupation
    458      -2.6529      1.00000
    459      -2.5949      1.00000
    460      -2.5651      1.00000
    461      -2.4940      1.00000
    462      -2.3268      1.00000
    463      -2.1277      1.00000
    464      -0.0294      0.00000
    465       0.0216      0.00000
    466       0.0849      0.00000
    467       0.0992      0.00000
    468       0.1452      0.00000
    469       0.1946      0.00000
 spin component 2
 k-point     1 :       0.2300   -0.2300    0.2920
  band No.  band energies     occupation
    456      -2.6097      1.00000
    457      -2.5662      1.00000
    458      -2.5567      1.00000
    459      -2.4813      1.00000
    460      -2.3122      1.00000
    461      -2.1225      1.00000
    462      -0.4152      0.00000
    463      -0.2190      0.00000
    464      -0.0294      0.00000
    465       0.0216      0.00000
    466       0.0849      0.00000
    467       0.0993      0.00000
```

The mean potential at the atoms differs from the perfect cell's so that +0.212 eV is added to each, and the perfect cell's highest filled level, −2.440 eV, is taken away. The shares are from VASP's projections on the atoms.

| Spin | Band | Level (eV) | Filling | Atoms spanned | Largest shares |
|---|---|---|---|---|---|
| up | 461 | 0.16 | 1.00 | 7.9 | F30 26%, F74 19%, F14 8% |
| up | 462 | 0.33 | 1.00 | 3.8 | F74 44%, F30 24%, F2 7% |
| up | 463 | 0.52 | 1.00 | 3.2 | F74 52%, F30 18%, F73 10% |
| up | 464 | 2.62 | 0.00 | 1.7 | V101 76%, F50 5%, F40 5% |
| up | 465 | 2.67 | 0.00 | 1.6 | V101 78%, F52 6%, F40 5% |
| up | 466 | 2.74 | 0.00 | 2.4 | V101 62%, V104 16%, F50 5% |
| up | 467 | 2.75 | 0.00 | 2.5 | V104 60%, V101 19%, F72 4% |
| down | 459 | 0.17 | 1.00 | 8.2 | F30 27%, F74 17%, F14 8% |
| down | 460 | 0.34 | 1.00 | 3.7 | F74 46%, F30 21%, F2 7% |
| down | 461 | 0.53 | 1.00 | 3.2 | F74 52%, F30 17%, F73 10% |
| down | 462 | 2.24 | 0.00 | 2.3 | F57 51%, F83 41% |
| down | 463 | 2.43 | 0.00 | 1.8 | F21 69%, F91 27% |
| down | 464 | 2.62 | 0.00 | 1.7 | V101 76%, F50 5%, F40 5% |
| down | 465 | 2.67 | 0.00 | 1.6 | V101 78%, F52 6%, F40 5% |
| down | 466 | 2.74 | 0.00 | 2.4 | V101 62%, V104 16%, F50 5% |
| down | 467 | 2.75 | 0.00 | 2.5 | V104 60%, V101 19%, F72 4% |

VASP's potentials at the atoms were these, in eV.

```
       1 -83.6530       2 -82.3209       3 -83.9665       4 -83.0950       5 -83.2383
       6 -83.5998       7 -83.1391       8 -84.0217       9 -82.9118      10 -83.1048
      11 -84.0019      12 -83.5279      13 -83.5435      14 -83.1482      15 -83.5800
      16 -84.2189      17 -83.1559      18 -84.1149      19 -82.8528      20 -83.7511
      21 -83.3332      22 -83.1930      23 -83.7815      24 -83.6538      25 -82.7793
      26 -84.1999      27 -83.1353      28 -83.2771      29 -83.5689      30 -81.9767
      31 -83.6204      32 -83.2971      33 -83.6032      34 -82.3484      35 -84.1216
      36 -83.0326      37 -83.2249      38 -83.4809      39 -83.2312      40 -84.3942
      41 -83.1221      42 -83.1369      43 -84.0771      44 -84.0806      45 -83.9562
      46 -83.1391      47 -83.9674      48 -83.8701      49 -83.2522      50 -84.4228
      51 -83.0755      52 -84.5523      53 -82.3370      54 -83.2202      55 -83.4526
      56 -83.4977      57 -83.2210      58 -84.0338      59 -82.9320      60 -83.3682
      61 -83.6049      62 -82.9196      63 -84.1555      64 -83.2425      65 -83.0500
      66 -82.1849      67 -84.1343      68 -82.8458      69 -83.1709      70 -83.2073
      71 -83.2916      72 -84.2310      73 -83.0322      74 -81.8068      75 -84.0940
      76 -83.9064      77 -83.8247      78 -83.0832      79 -83.8729      80 -83.2006
      81 -82.8921      82 -84.3373      83 -83.3223      84 -84.4124      85 -82.5523
      86 -83.2084      87 -83.1150      88 -83.6456      89 -82.9832      90 -83.7898
      91 -83.4672      92 -83.4018      93 -83.6446      94 -82.7529      95 -84.0212
      96 -82.8809      97 -61.6811      98 -61.5244      99 -61.3170     100 -61.4976
     101 -61.9671     102 -61.3988     103 -61.0474     104 -61.8537     105 -61.4233
     106 -41.0810     107 -40.8421     108 -40.6829     109 -41.0882     110 -40.9285
     111 -40.7827     112 -41.1405     113 -40.9261     114 -40.7490     115-103.0279
     116-102.7819     117-103.0774     118-102.8553     119-102.8803
```

The point-charge model gives +0.821 eV for the images. Beyond 4.89 Å the 78 far atoms' potentials differ from the model's by +0.111 V, with a scatter of 0.190 V. So E_corr = 0.821 − (−2)(0.111) = +1.042 eV.

E_defect − E_perfect = −1330.4411 − (−1395.0920) = 64.651 eV.

With the second sampling of k the same atoms gave this.

```
   1 F= -.13304524E+04 E0= -.13304524E+04  d E =-.228861E-13  mag=     2.0000
```

There the difference is −1330.4524 − (−1395.0995) = 64.647 eV. The error bar is √(0.004² + 0.380² + 0.002²), which is rounded to 0.38 eV.

Against the pure elements, with E_F = 0, E_f = 64.651 + (1.042) + (−55.900) + (−2)(−3.512) = 16.82 ± 0.38 eV. It becomes 16.82 + (−10.08) = 6.73 eV when F-rich and 16.82 + (−6.63) = 10.19 eV when F-poor.

##### Charge −3

VASP printed this energy after each step of the relaxation, in eV, and then these last iterations.

```
   1 F= -.13264561E+04 E0= -.13264519E+04  d E =-.846541E-02  mag=     1.0000
   1 F= -.13288930E+04 E0= -.13288901E+04  d E =-.132889E+04  mag=     1.0000
   2 F= -.13293403E+04 E0= -.13293403E+04  d E =-.132934E+04  mag=     1.0000
   3 F= -.13298762E+04 E0= -.13298762E+04  d E =-.132988E+04  mag=     1.0000
   4 F= -.13302845E+04 E0= -.13302845E+04  d E =-.133028E+04  mag=     1.0000
   5 F= -.13307149E+04 E0= -.13307149E+04  d E =-.133071E+04  mag=     1.0000
   6 F= -.13308731E+04 E0= -.13308731E+04  d E =-.133087E+04  mag=     1.0000
   7 F= -.13312261E+04 E0= -.13312261E+04  d E =-.133123E+04  mag=     1.0000
   8 F= -.13314070E+04 E0= -.13314070E+04  d E =-.133141E+04  mag=     1.0000
   9 F= -.13315552E+04 E0= -.13315552E+04  d E =-.133156E+04  mag=     1.0000
  10 F= -.13315592E+04 E0= -.13315592E+04  d E =-.133156E+04  mag=     1.0000
  11 F= -.13315738E+04 E0= -.13315738E+04  d E =-.133157E+04  mag=     1.0000
  12 F= -.13316426E+04 E0= -.13316426E+04  d E =-.133164E+04  mag=     1.0000
  13 F= -.13316895E+04 E0= -.13316895E+04  d E =-.133169E+04  mag=     1.0000
  14 F= -.13317041E+04 E0= -.13317041E+04  d E =-.133170E+04  mag=     1.0000
  15 F= -.13317184E+04 E0= -.13317184E+04  d E =-.133172E+04  mag=     1.0000
  16 F= -.13317274E+04 E0= -.13317274E+04  d E =-.133173E+04  mag=     1.0000
  17 F= -.13317375E+04 E0= -.13317375E+04  d E =-.133174E+04  mag=     1.0000
  18 F= -.13317497E+04 E0= -.13317497E+04  d E =-.133175E+04  mag=     1.0000
  19 F= -.13317658E+04 E0= -.13317658E+04  d E =-.133177E+04  mag=     1.0000
  20 F= -.13317689E+04 E0= -.13317689E+04  d E =-.133177E+04  mag=     1.0000
  21 F= -.13317714E+04 E0= -.13317714E+04  d E =-.133177E+04  mag=     1.0000
  22 F= -.13317762E+04 E0= -.13317762E+04  d E =-.133178E+04  mag=     1.0000
  23 F= -.13317806E+04 E0= -.13317806E+04  d E =-.133178E+04  mag=     1.0000
  24 F= -.13317827E+04 E0= -.13317827E+04  d E =-.133178E+04  mag=     1.0000
   1 F= -.13317838E+04 E0= -.13317838E+04  d E =-.111076E-11  mag=     1.0000

       N       E                     dE             d eps       ncg     rms          rms(c)
DAV:   1    -0.133178381024E+04   -0.13318E+04   -0.24275E-04  1080   0.315E-02    0.257E-02
DAV:   2    -0.133178381281E+04   -0.25664E-05   -0.60403E-05  1050   0.217E-02    0.106E-02
DAV:   3    -0.133178381482E+04   -0.20137E-05   -0.22643E-05  1050   0.114E-02    0.150E-02
DAV:   4    -0.133178381530E+04   -0.47950E-06   -0.13990E-05  1050   0.100E-02
   1 F= -.13317838E+04 E0= -.13317838E+04  d E =-.111076E-11  mag=     1.0000

  free  energy   TOTEN  =     -1331.78381530 eV
  energy  without entropy=    -1331.78381530  energy(sigma->0) =    -1331.78381530
```

It has 1 hole more than the nominal charges would give. It started from the perfect crystal's positions, with the bonds round one or two ions bent to hold the extra charge, slightly shaken. In 26 steps F fell by 5.33 eV, E0 ended at −1331.7838 eV, and the largest force ended at 0.056 eV/Å. The cell's moment is 1.00 μB. The relaxation and the second sampling of k took 93 min of wall time on 60 CPU cores.

Its atoms are F 1 to 96, V 97 to 105, Dy 106 to 114 and Pb 115 to 119. These are the relaxed atoms nearest to the defect, and any others that moved far or hold much spin, with the moments that VASP found in their spheres.

| Atom | From the defect (Å) | Offset x, y, z (Å) | Moved (Å) | Moment (μB) |
|---|---|---|---|---|
| F70 | 1.95 | −0.95 −1.25 −1.16 | 0.33 | 0.00 |
| F57 | 2.17 | −1.37 1.63 −0.39 | 0.33 | 0.00 |
| F30 | 2.25 | 1.31 −1.67 0.75 | 0.79 | 0.00 |
| F74 | 2.28 | −0.54 −0.17 2.21 | 1.01 | 0.00 |
| F21 | 2.29 | 1.74 1.29 −0.74 | 1.30 | 0.65 |
| F91 | 2.42 | 1.33 1.66 1.15 | 0.22 | 0.27 |
| Dy108 | 2.85 | 1.58 −0.25 2.36 | 1.06 | 0.00 |
| F83 | 3.09 | −2.94 −0.50 0.80 | 1.10 | 0.00 |
| F19 | 3.55 | 3.42 −0.18 0.94 | 0.26 | 0.00 |
| V103 | 3.63 | −1.20 −2.52 −2.32 | 0.40 | 0.00 |
| F64 | 3.64 | −1.53 2.18 2.49 | 0.26 | 0.00 |
| F65 | 3.76 | −0.18 −3.59 −1.07 | 0.29 | 0.00 |
| F31 | 3.86 | 0.26 −2.15 −3.20 | 0.12 | 0.00 |
| Dy114 | 3.87 | −2.67 0.22 2.80 | 0.11 | 0.00 |
| F33 | 4.16 | 1.25 3.65 −1.53 | 0.32 | 0.00 |
| F87 | 4.25 | −2.72 −2.99 −1.33 | 0.46 | 0.00 |
| F90 | 4.34 | −2.22 −1.60 −3.37 | 0.38 | 0.00 |
| F73 | 4.39 | −1.92 −1.81 3.52 | 0.48 | 0.00 |
| F2 | 4.56 | 1.06 −1.08 4.31 | 0.35 | 0.00 |
| F89 | 4.68 | 4.26 1.90 −0.45 | 0.34 | 0.00 |
| F48 | 5.00 | 0.10 3.28 −3.77 | 0.30 | 0.00 |
| F94 | 5.21 | −4.77 −2.06 0.33 | 0.80 | 0.00 |
| F80 | 5.33 | −1.42 −4.05 −3.17 | 0.47 | 0.00 |
| F42 | 5.51 | −5.03 0.02 2.25 | 0.58 | 0.00 |

These pairs are much closer than any of their kind in the perfect crystal: F–F at 1.97 Å.

VASP's levels round the last filled one were these, in eV.

```
 spin component 1
 k-point     1 :       0.2300   -0.2300    0.2920
  band No.  band energies     occupation
    458      -2.3704      1.00000
    459      -2.2569      1.00000
    460      -2.1470      1.00000
    461      -1.6543      1.00000
    462      -1.4288      1.00000
    463      -1.3057      1.00000
    464      -0.1506      0.00000
    465      -0.0942      0.00000
    466      -0.0285      0.00000
    467       0.0249      0.00000
    468       0.0816      0.00000
    469       0.1195      0.00000
 spin component 2
 k-point     1 :       0.2300   -0.2300    0.2920
  band No.  band energies     occupation
    457      -2.3693      1.00000
    458      -2.2564      1.00000
    459      -2.1429      1.00000
    460      -1.6514      1.00000
    461      -1.4257      1.00000
    462      -1.3040      1.00000
    463      -0.3680      0.00000
    464      -0.1505      0.00000
    465      -0.0942      0.00000
    466      -0.0285      0.00000
    467       0.0250      0.00000
    468       0.0816      0.00000
```

The mean potential at the atoms differs from the perfect cell's so that +0.189 eV is added to each, and the perfect cell's highest filled level, −2.440 eV, is taken away. The shares are from VASP's projections on the atoms.

| Spin | Band | Level (eV) | Filling | Atoms spanned | Largest shares |
|---|---|---|---|---|---|
| up | 458 | 0.26 | 1.00 | 8.9 | F30 20%, F74 18%, F83 15% |
| up | 459 | 0.37 | 1.00 | 5.7 | F83 28%, F74 24%, F94 17% |
| up | 460 | 0.48 | 1.00 | 2.9 | F74 55%, F73 16%, F64 7% |
| up | 461 | 0.98 | 1.00 | 1.8 | F57 70%, Dy110 23%, F62 3% |
| up | 462 | 1.20 | 1.00 | 1.3 | F57 88%, Dy110 6% |
| up | 463 | 1.32 | 1.00 | 1.3 | F57 86%, Dy110 4%, F83 3% |
| up | 464 | 2.48 | 0.00 | 1.6 | V101 77%, F50 6%, F40 5% |
| up | 465 | 2.54 | 0.00 | 1.6 | V101 79%, F52 7%, F40 5% |
| up | 466 | 2.60 | 0.00 | 1.7 | V101 77%, F52 6%, F50 6% |
| up | 467 | 2.65 | 0.00 | 1.8 | V104 74%, F72 6%, F82 5% |
| up | 468 | 2.71 | 0.00 | 1.6 | V104 79%, F84 6%, F72 5% |
| up | 469 | 2.75 | 0.00 | 1.6 | V104 77%, F84 7%, F82 6% |
| down | 457 | 0.26 | 1.00 | 8.9 | F30 20%, F74 18%, F83 15% |
| down | 458 | 0.37 | 1.00 | 5.7 | F83 28%, F74 24%, F94 17% |
| down | 459 | 0.49 | 1.00 | 2.9 | F74 56%, F73 15%, F64 7% |
| down | 460 | 0.98 | 1.00 | 1.8 | F57 70%, Dy110 23%, F62 3% |
| down | 461 | 1.20 | 1.00 | 1.3 | F57 88%, Dy110 6% |
| down | 462 | 1.33 | 1.00 | 1.3 | F57 86%, Dy110 4%, F83 3% |
| down | 463 | 2.26 | 0.00 | 1.8 | F21 69%, F91 27% |
| down | 464 | 2.48 | 0.00 | 1.6 | V101 77%, F50 6%, F40 5% |
| down | 465 | 2.54 | 0.00 | 1.6 | V101 79%, F52 7%, F40 5% |
| down | 466 | 2.60 | 0.00 | 1.7 | V101 77%, F52 6%, F50 6% |
| down | 467 | 2.65 | 0.00 | 1.8 | V104 74%, F72 6%, F82 5% |
| down | 468 | 2.71 | 0.00 | 1.6 | V104 79%, F84 6%, F72 5% |

VASP's potentials at the atoms were these, in eV.

```
       1 -83.6810       2 -82.4655       3 -84.1337       4 -83.1392       5 -83.2228
       6 -83.6073       7 -83.2889       8 -84.1879       9 -82.9841      10 -83.0058
      11 -84.1391      12 -83.6737      13 -83.7174      14 -83.1668      15 -83.6952
      16 -84.1259      17 -83.1496      18 -84.2226      19 -82.8128      20 -83.8399
      21 -83.4683      22 -82.9874      23 -83.7554      24 -83.7862      25 -82.7094
      26 -84.1407      27 -83.1102      28 -83.4091      29 -83.7116      30 -82.1164
      31 -83.6892      32 -83.3994      33 -83.3697      34 -82.3639      35 -84.2652
      36 -83.0736      37 -83.2608      38 -83.2938      39 -83.3625      40 -84.4725
      41 -83.0644      42 -82.8790      43 -84.2046      44 -84.2337      45 -84.0901
      46 -82.9725      47 -84.0667      48 -83.6363      49 -83.0586      50 -84.5724
      51 -82.7635      52 -84.6376      53 -82.3177      54 -83.2302      55 -83.3315
      56 -83.6614      57 -80.4378      58 -83.7485      59 -82.7001      60 -83.4882
      61 -83.7486      62 -82.6496      63 -84.1729      64 -83.1103      65 -83.1211
      66 -82.2657      67 -84.2533      68 -82.9093      69 -83.2055      70 -83.3275
      71 -83.4395      72 -84.3469      73 -82.8741      74 -81.7643      75 -84.2352
      76 -83.9710      77 -83.9088      78 -83.0200      79 -83.9493      80 -83.2142
      81 -82.8380      82 -84.4450      83 -82.2521      84 -84.4356      85 -82.2454
      86 -83.1641      87 -83.1960      88 -83.7737      89 -82.8914      90 -83.8472
      91 -83.5914      92 -83.5414      93 -83.8037      94 -82.6359      95 -83.6922
      96 -82.7369      97 -61.6791      98 -61.6341      99 -61.4521     100 -61.2814
     101 -62.0772     102 -61.5179     103 -61.1171     104 -61.9179     105 -61.5710
     106 -41.1587     107 -40.8149     108 -40.7535     109 -41.1512     110 -40.1658
     111 -40.8436     112 -41.2748     113 -40.9374     114 -40.6701     115-103.0598
     116-102.7537     117-103.0211     118-102.5883     119-102.8577
```

The point-charge model gives +1.847 eV for the images. Beyond 4.89 Å the 81 far atoms' potentials differ from the model's by +0.052 V, with a scatter of 0.229 V. So E_corr = 1.847 − (−3)(0.052) = +2.002 eV.

E_defect − E_perfect = −1331.7838 − (−1395.0920) = 63.308 eV.

With the second sampling of k the same atoms gave this.

```
   1 F= -.13317945E+04 E0= -.13317945E+04  d E =-.203948E-12  mag=     1.0000
```

There the difference is −1331.7945 − (−1395.0995) = 63.305 eV. The error bar is √(0.003² + 0.688² + 0.001²), which is rounded to 0.69 eV.

Against the pure elements, with E_F = 0, E_f = 63.308 + (2.002) + (−55.900) + (−3)(−3.512) = 19.95 ± 0.69 eV. It becomes 19.95 + (−10.08) = 9.86 eV when F-rich and 19.95 + (−6.63) = 13.31 eV when F-poor.

##### Charge −4

VASP printed this energy after each step of the relaxation, in eV, and then these last iterations.

```
   1 F= -.13255663E+04 E0= -.13255527E+04  d E =-.271270E-01
   1 F= -.13286141E+04 E0= -.13286054E+04  d E =-.132861E+04
   2 F= -.13258104E+04 E0= -.13258044E+04  d E =-.132581E+04
   3 F= -.13274332E+04 E0= -.13274239E+04  d E =-.132743E+04
   4 F= -.13287197E+04 E0= -.13287121E+04  d E =-.132872E+04
   5 F= -.13283462E+04 E0= -.13283370E+04  d E =-.132835E+04
   6 F= -.13275616E+04 E0= -.13275542E+04  d E =-.132756E+04
   7 F= -.13277315E+04 E0= -.13277260E+04  d E =-.132773E+04
   8 F= -.13291361E+04 E0= -.13291310E+04  d E =-.132914E+04
   9 F= -.13301003E+04 E0= -.13300952E+04  d E =-.133010E+04
  10 F= -.13307860E+04 E0= -.13307815E+04  d E =-.133079E+04
  11 F= -.13312398E+04 E0= -.13312371E+04  d E =-.133124E+04
  12 F= -.13315009E+04 E0= -.13315009E+04  d E =-.133150E+04
  13 F= -.13313965E+04 E0= -.13313965E+04  d E =-.133140E+04
   1 F= -.13315022E+04 E0= -.13315022E+04  d E =-.562615E-12
   1 F= -.13315025E+04 E0= -.13315025E+04  d E =-.501485E-12
   1 F= -.13322496E+04 E0= -.13322496E+04  d E =-.133225E+04
   2 F= -.13325041E+04 E0= -.13325023E+04  d E =-.133250E+04
   3 F= -.13326487E+04 E0= -.13326487E+04  d E =-.133265E+04
   4 F= -.13327067E+04 E0= -.13327067E+04  d E =-.133271E+04
   5 F= -.13327367E+04 E0= -.13327367E+04  d E =-.133274E+04
   6 F= -.13326889E+04 E0= -.13326889E+04  d E =-.133269E+04
   7 F= -.13326540E+04 E0= -.13326540E+04  d E =-.133265E+04
   8 F= -.13327506E+04 E0= -.13327506E+04  d E =-.133275E+04
   9 F= -.13327731E+04 E0= -.13327731E+04  d E =-.133277E+04
  10 F= -.13327946E+04 E0= -.13327946E+04  d E =-.133279E+04
  11 F= -.13328076E+04 E0= -.13328076E+04  d E =-.133281E+04
  12 F= -.13328189E+04 E0= -.13328189E+04  d E =-.133282E+04
  13 F= -.13328293E+04 E0= -.13328293E+04  d E =-.133283E+04
  14 F= -.13328374E+04 E0= -.13328374E+04  d E =-.133284E+04
  15 F= -.13328236E+04 E0= -.13328236E+04  d E =-.133282E+04
  16 F= -.13328518E+04 E0= -.13328518E+04  d E =-.133285E+04
  17 F= -.13328580E+04 E0= -.13328580E+04  d E =-.133286E+04
  18 F= -.13328637E+04 E0= -.13328637E+04  d E =-.133286E+04
  19 F= -.13328558E+04 E0= -.13328558E+04  d E =-.133286E+04
  20 F= -.13328691E+04 E0= -.13328691E+04  d E =-.133287E+04
   1 F= -.13328705E+04 E0= -.13328705E+04  d E =-.581414E-35

       N       E                     dE             d eps       ncg     rms          rms(c)
...
DAV:   2    -0.133300934666E+04    0.22063E+00   -0.12528E+00   990   0.285E+00    0.207E+00
DAV:   3    -0.133288455282E+04    0.12479E+00   -0.22981E-01  1065   0.172E+00    0.103E+00
DAV:   4    -0.133287620086E+04    0.83520E-02   -0.17753E-01  1215   0.102E+00    0.716E-01
DAV:   5    -0.133287183166E+04    0.43692E-02   -0.35278E-02  1320   0.510E-01    0.354E-01
DAV:   6    -0.133287076724E+04    0.10644E-02   -0.16777E-02  1155   0.295E-01    0.204E-01
DAV:   7    -0.133287054884E+04    0.21840E-03   -0.22884E-03  1140   0.150E-01
   1 F= -.13328705E+04 E0= -.13328705E+04  d E =-.581414E-35

  free  energy   TOTEN  =     -1332.87054884 eV
  energy  without entropy=    -1332.87054884  energy(sigma->0) =    -1332.87054884
```

At this charge every ion could keep its nominal one. It started from the perfect crystal's positions, slightly shaken. In 37 steps F fell by 7.30 eV, E0 ended at −1332.8706 eV, and the largest force ended at 0.068 eV/Å. Its electrons are even in number, and this run had no unpaired spins. The last 22 of those steps, a run of their own, and the second sampling of k took 27 min of wall time on 60 CPU cores.

Its atoms are F 1 to 96, V 97 to 105, Dy 106 to 114 and Pb 115 to 119. These are the relaxed atoms nearest to the defect, and any others that moved far.

| Atom | From the defect (Å) | Offset x, y, z (Å) | Moved (Å) |
|---|---|---|---|
| F70 | 1.91 | −1.01 −1.18 −1.12 | 0.35 |
| F57 | 2.18 | −1.35 1.65 −0.43 | 0.30 |
| F30 | 2.28 | 1.32 −1.70 0.77 | 0.81 |
| F74 | 2.41 | −0.65 −0.31 2.30 | 1.13 |
| F91 | 2.49 | 1.21 1.73 1.33 | 0.45 |
| Dy108 | 2.78 | 1.49 −0.20 2.34 | 1.12 |
| F21 | 3.14 | 2.48 1.57 −1.12 | 1.76 |
| F83 | 3.17 | −3.01 −0.55 0.84 | 1.18 |
| F19 | 3.45 | 3.32 −0.06 0.92 | 0.28 |
| V103 | 3.58 | −1.24 −2.47 −2.27 | 0.48 |
| F64 | 3.60 | −1.51 2.13 2.48 | 0.24 |
| F65 | 3.64 | −0.14 −3.49 −1.04 | 0.40 |
| F31 | 3.78 | 0.19 −2.03 −3.18 | 0.26 |
| Dy114 | 3.94 | −2.75 0.25 2.81 | 0.07 |
| F81 | 3.99 | −2.13 −3.06 1.41 | 0.44 |
| F33 | 4.18 | 1.15 3.68 −1.60 | 0.38 |
| F86 | 4.22 | 0.85 1.61 3.81 | 0.30 |
| F87 | 4.24 | −2.71 −3.00 −1.28 | 0.48 |
| F90 | 4.34 | −2.30 −1.59 −3.31 | 0.45 |
| F2 | 4.57 | 1.07 −1.08 4.31 | 0.35 |
| F9 | 4.71 | 3.21 −1.63 3.04 | 0.34 |
| F73 | 4.74 | −2.13 −1.83 3.82 | 0.84 |
| F89 | 5.13 | 4.67 2.12 −0.03 | 0.94 |
| F48 | 5.14 | 0.03 3.36 −3.88 | 0.45 |

VASP's levels round the last filled one were these, in eV.

```
 k-point     1 :       0.2300   -0.2300    0.2920
  band No.  band energies     occupation
    458      -1.6994      2.00000
    459      -1.5857      2.00000
    460      -1.4459      2.00000
    461      -1.3556      2.00000
    462      -1.1159      2.00000
    463      -1.0102      2.00000
    464      -0.2134      0.00000
    465      -0.1469      0.00000
    466      -0.0969      0.00000
    467      -0.0607      0.00000
    468      -0.0100      0.00000
    469       0.0443      0.00000
```

The mean potential at the atoms differs from the perfect cell's so that +0.165 eV is added to each, and the perfect cell's highest filled level, −2.440 eV, is taken away. The shares are from VASP's projections on the atoms.

| Band | Level (eV) | Filling | Atoms spanned | Largest shares |
|---|---|---|---|---|
| 458 | 0.91 | 1.00 | 1.8 | F57 70%, Dy110 23% |
| 459 | 1.02 | 1.00 | 1.8 | F21 72%, Dy113 21% |
| 460 | 1.16 | 1.00 | 1.3 | F57 88%, Dy110 5% |
| 461 | 1.25 | 1.00 | 1.3 | F57 87%, Dy110 4%, F55 3% |
| 462 | 1.49 | 1.00 | 1.3 | F21 88%, Dy113 3%, F91 3% |
| 463 | 1.60 | 1.00 | 1.4 | F21 84%, F89 8% |
| 464 | 2.39 | 0.00 | 1.7 | V101 76%, F50 6%, F40 5% |
| 465 | 2.46 | 0.00 | 1.6 | V101 79%, F52 6%, F44 4% |
| 466 | 2.51 | 0.00 | 1.7 | V101 76%, F50 6%, F52 6% |
| 467 | 2.54 | 0.00 | 1.8 | V104 73%, V101 6%, F72 5% |
| 468 | 2.60 | 0.00 | 1.6 | V104 79%, F84 6%, F72 5% |
| 469 | 2.65 | 0.00 | 1.6 | V104 77%, F84 7%, F82 7% |

VASP's potentials at the atoms were these, in eV.

```
       1 -83.7389       2 -82.4769       3 -84.2371       4 -83.2427       5 -83.2554
       6 -83.7191       7 -83.4313       8 -84.2412       9 -83.0162      10 -82.9955
      11 -84.2481      12 -83.7237      13 -83.7491      14 -83.1409      15 -83.7285
      16 -84.1877      17 -83.1952      18 -84.2859      19 -82.9065      20 -83.8624
      21 -80.2265      22 -82.8319      23 -83.8509      24 -83.8128      25 -82.7200
      26 -84.2081      27 -82.8765      28 -83.5538      29 -83.8302      30 -82.0926
      31 -83.5999      32 -83.4539      33 -83.4719      34 -82.4022      35 -84.3004
      36 -82.8672      37 -83.2113      38 -83.2482      39 -83.4493      40 -84.4626
      41 -82.8160      42 -82.9629      43 -84.1871      44 -84.3151      45 -84.1548
      46 -83.0421      47 -84.1350      48 -83.7375      49 -82.9108      50 -84.6609
      51 -82.6753      52 -84.6688      53 -82.4607      54 -83.2923      55 -83.2558
      56 -83.7865      57 -80.4719      58 -83.6175      59 -82.5037      60 -83.5411
      61 -83.7691      62 -82.7339      63 -84.2611      64 -83.0560      65 -83.1173
      66 -82.3361      67 -84.2970      68 -83.0375      69 -83.2500      70 -83.3058
      71 -83.4063      72 -84.4211      73 -83.0607      74 -81.9356      75 -84.3238
      76 -84.0662      77 -84.0240      78 -82.7876      79 -84.0329      80 -83.1887
      81 -82.6348      82 -84.5703      83 -82.3603      84 -84.5078      85 -82.2142
      86 -82.9391      87 -83.1962      88 -83.8271      89 -82.8061      90 -83.8235
      91 -82.3980      92 -83.5795      93 -83.8657      94 -82.4199      95 -83.6783
      96 -82.5468      97 -61.7505      98 -61.6465      99 -61.5816     100 -61.2296
     101 -62.1291     102 -61.5764     103 -61.1044     104 -61.9961     105 -61.5901
     106 -41.2251     107 -40.8943     108 -40.7207     109 -41.2309     110 -40.1937
     111 -40.8706     112 -41.3544     113 -40.1882     114 -40.7570     115-103.1085
     116-102.8349     117-102.8839     118-102.5787     119-102.8514
```

The point-charge model gives +3.284 eV for the images. Beyond 4.89 Å the 81 far atoms' potentials differ from the model's by +0.001 V, with a scatter of 0.250 V. So E_corr = 3.284 − (−4)(0.001) = +3.290 eV.

E_defect − E_perfect = −1332.8706 − (−1395.0920) = 62.221 eV.

With the second sampling of k the same atoms gave this.

```
   1 F= -.13328808E+04 E0= -.13328808E+04  d E =-.166253E-13
```

There the difference is −1332.8808 − (−1395.0995) = 62.219 eV. The error bar is √(0.003² + 0.999² + 0.003²), which is rounded to 1.00 eV.

Against the pure elements, with E_F = 0, E_f = 62.221 + (3.290) + (−55.900) + (−4)(−3.512) = 23.66 ± 1.00 eV. It becomes 23.66 + (−10.08) = 13.58 eV when F-rich and 23.66 + (−6.63) = 17.03 eV when F-poor.

##### Its transition levels

Its lowest states cross where E_F = (14.48 − (12.63))/1 = 1.85 eV, from 0 to −1, E_F = (16.82 − (14.48))/1 = 2.33 eV, from −1 to −2, E_F = (19.95 − (16.82))/1 = 3.13 eV, from −2 to −3 and E_F = (23.66 − (19.95))/1 = 3.71 eV, from −3 to −4.

#### The Pb interstitial, from void 8

##### Charge +4, from the atoms of charge +3

VASP printed this energy after each step of the relaxation, in eV, and then these last iterations.

```
   1 F= -.14508358E+04 E0= -.14508229E+04  d E =-.257973E-01
   1 F= -.14506024E+04 E0= -.14505928E+04  d E =-.145060E+04
   2 F= -.14508701E+04 E0= -.14508595E+04  d E =-.145087E+04
   3 F= -.14507818E+04 E0= -.14507712E+04  d E =-.145078E+04
   4 F= -.14498086E+04 E0= -.14498001E+04  d E =-.144981E+04
   5 F= -.14461896E+04 E0= -.14461820E+04  d E =-.144619E+04
   6 F= -.14431376E+04 E0= -.14431359E+04  d E =-.144314E+04
   7 F= -.14487148E+04 E0= -.14487098E+04  d E =-.144871E+04
   8 F= -.14492407E+04 E0= -.14492357E+04  d E =-.144924E+04
   9 F= -.14445152E+04 E0= -.14445142E+04  d E =-.144452E+04
  10 F= -.14497801E+04 E0= -.14497801E+04  d E =-.144978E+04
  11 F= -.14503508E+04 E0= -.14503508E+04  d E =-.145035E+04
  12 F= -.14511746E+04 E0= -.14511746E+04  d E =-.145117E+04
  13 F= -.14513665E+04 E0= -.14513665E+04  d E =-.145137E+04
   1 F= -.14513680E+04 E0= -.14513680E+04  d E =-.105479E-23
   1 F= -.14513681E+04 E0= -.14513681E+04  d E =-.679162E-25
   1 F= -.14521082E+04 E0= -.14521082E+04  d E =-.145211E+04
   2 F= -.14527792E+04 E0= -.14527792E+04  d E =-.145278E+04
   3 F= -.14529612E+04 E0= -.14529612E+04  d E =-.145296E+04
   4 F= -.14530969E+04 E0= -.14530969E+04  d E =-.145310E+04
   5 F= -.14531594E+04 E0= -.14531594E+04  d E =-.145316E+04
   6 F= -.14531910E+04 E0= -.14531910E+04  d E =-.145319E+04
   7 F= -.14532167E+04 E0= -.14532167E+04  d E =-.145322E+04
   8 F= -.14532322E+04 E0= -.14532322E+04  d E =-.145323E+04
   9 F= -.14532443E+04 E0= -.14532443E+04  d E =-.145324E+04
  10 F= -.14532490E+04 E0= -.14532490E+04  d E =-.145325E+04
  11 F= -.14532535E+04 E0= -.14532535E+04  d E =-.145325E+04
  12 F= -.14532564E+04 E0= -.14532564E+04  d E =-.145326E+04
  13 F= -.14532580E+04 E0= -.14532580E+04  d E =-.145326E+04
  14 F= -.14532591E+04 E0= -.14532591E+04  d E =-.145326E+04
  15 F= -.14532590E+04 E0= -.14532590E+04  d E =-.145326E+04
   1 F= -.14532596E+04 E0= -.14532596E+04  d E =-.970982E-58

       N       E                     dE             d eps       ncg     rms          rms(c)
...
DAV:   2    -0.145331837424E+04    0.12873E+00   -0.61654E-01  1005   0.211E+00    0.134E+00
DAV:   3    -0.145326741625E+04    0.50958E-01   -0.13456E-01  1065   0.118E+00    0.704E-01
DAV:   4    -0.145326349799E+04    0.39183E-02   -0.59009E-02  1275   0.606E-01    0.508E-01
DAV:   5    -0.145326079512E+04    0.27029E-02   -0.17672E-02  1305   0.340E-01    0.216E-01
DAV:   6    -0.145325983658E+04    0.95855E-03   -0.59396E-03  1305   0.210E-01    0.140E-01
DAV:   7    -0.145325961592E+04    0.22066E-03   -0.12367E-03  1020   0.109E-01
   1 F= -.14532596E+04 E0= -.14532596E+04  d E =-.970982E-58

  free  energy   TOTEN  =     -1453.25961592 eV
  energy  without entropy=    -1453.25961592  energy(sigma->0) =    -1453.25961592
```

At this charge every ion could keep its nominal one. It started from an earlier relaxed structure of charge +3, whose atoms had ended in other places. In 32 steps F fell by 2.42 eV, E0 ended at −1453.2596 eV, and the largest force ended at 0.034 eV/Å. Its electrons are even in number, and this run had no unpaired spins. The last 17 of those steps, a run of their own, and the second sampling of k took 18 min of wall time on 60 CPU cores.

Its atoms are F 1 to 96, V 97 to 105, Dy 106 to 114 and Pb 115 to 121. These are the relaxed atoms nearest to the defect, and any others that moved far.

| Atom | From the defect (Å) | Offset x, y, z (Å) | Moved (Å) |
|---|---|---|---|
| Pb121 (the defect's) | 0.00 | 0.00 0.00 0.00 |  |
| F56 | 2.06 | −1.78 0.28 −0.99 | 0.99 |
| F90 | 2.08 | 1.84 −0.79 0.58 | 0.30 |
| F95 | 2.09 | −0.62 −1.76 0.95 | 0.35 |
| F43 | 2.12 | 0.34 2.08 −0.12 | 0.85 |
| F85 | 2.16 | −0.12 0.76 2.02 | 0.82 |
| F84 | 2.18 | 0.36 −1.41 −1.62 | 0.21 |
| F88 | 2.31 | 1.71 0.64 −1.43 | 0.87 |
| F3 | 3.14 | −2.25 2.11 0.62 | 0.39 |
| V102 | 3.31 | 2.06 2.39 −0.99 | 0.49 |
| F35 | 3.32 | 2.78 1.77 0.44 | 0.10 |
| F58 | 3.36 | −3.03 −1.39 0.38 | 0.37 |
| F72 | 3.39 | −0.56 0.12 −3.34 | 0.16 |
| F38 | 3.52 | −2.23 −0.71 2.63 | 0.26 |
| V100 | 3.66 | −2.33 −2.29 1.65 | 0.40 |
| F39 | 3.80 | 1.05 2.66 −2.50 | 0.53 |
| F80 | 4.09 | 2.60 −3.14 0.39 | 0.41 |
| F48 | 4.33 | −2.11 −3.71 0.73 | 0.38 |
| F11 | 4.38 | −4.25 0.97 −0.38 | 0.55 |
| F16 | 4.38 | −0.86 4.29 0.25 | 0.48 |
| F61 | 4.39 | 1.83 3.97 −0.42 | 0.52 |
| F59 | 5.24 | 0.42 2.25 4.71 | 0.39 |
| F55 | 5.28 | −3.86 −2.71 2.36 | 0.35 |
| F29 | 5.29 | −3.82 3.62 −0.56 | 0.34 |

These pairs are much closer than any of their kind in the perfect crystal: V–Pb at 3.31 Å.

VASP's levels round the last filled one were these, in eV.

```
 k-point     1 :       0.2300   -0.2300    0.2920
  band No.  band energies     occupation
    468      -2.0958      2.00000
    469      -2.0445      2.00000
    470      -1.9766      2.00000
    471      -1.9525      2.00000
    472      -1.9131      2.00000
    473      -1.8812      2.00000
    474      -0.0557      0.00000
    475      -0.0184      0.00000
    476       0.2039      0.00000
    477       0.2275      0.00000
    478       0.2787      0.00000
    479       0.3327      0.00000
```

The mean potential at the atoms differs from the perfect cell's so that −0.163 eV is added to each, and the perfect cell's highest filled level, −2.440 eV, is taken away. The shares are from VASP's projections on the atoms.

| Band | Level (eV) | Filling | Atoms spanned | Largest shares |
|---|---|---|---|---|
| 468 | 0.18 | 1.00 | 7.7 | F92 19%, F24 19%, F21 18% |
| 469 | 0.23 | 1.00 | 2.2 | F21 66%, F30 9%, F57 6% |
| 470 | 0.30 | 1.00 | 3 | F2 54%, F9 18%, F53 4% |
| 471 | 0.32 | 1.00 | 2.3 | F2 65%, F15 5%, F68 4% |
| 472 | 0.36 | 1.00 | 1.6 | F53 80%, F27 5%, F2 3% |
| 473 | 0.40 | 1.00 | 1.7 | F53 76%, F62 6%, F27 4% |
| 474 | 2.22 | 0.00 | 3 | V102 56%, Pb121 9%, F61 5% |
| 475 | 2.26 | 0.00 | 1.7 | V102 75%, F35 6%, F60 5% |
| 476 | 2.48 | 0.00 | 3.7 | V100 44%, V102 26%, V104 6% |
| 477 | 2.50 | 0.00 | 3.9 | V102 40%, V100 30%, V104 5% |
| 478 | 2.56 | 0.00 | 3.7 | V100 41%, V102 31%, F48 5% |
| 479 | 2.61 | 0.00 | 3 | V104 51%, V100 27%, F76 4% |

VASP's potentials at the atoms were these, in eV.

```
       1 -82.6076       2 -81.4082       3 -83.9487       4 -82.3393       5 -82.7173
       6 -82.8031       7 -83.3947       8 -83.4870       9 -82.4189      10 -82.4330
      11 -84.1558      12 -82.9269      13 -82.9390      14 -82.4501      15 -82.9087
      16 -83.3308      17 -82.7289      18 -83.4490      19 -82.1360      20 -83.4949
      21 -81.8347      22 -82.6864      23 -82.7785      24 -82.5707      25 -83.1099
      26 -83.2815      27 -82.1843      28 -83.8976      29 -84.6180      30 -82.2623
      31 -83.8495      32 -82.5844      33 -83.8166      34 -81.7938      35 -84.4113
      36 -82.1331      37 -82.6898      38 -83.7160      39 -83.9480      40 -83.3343
      41 -82.3364      42 -82.6480      43 -84.2159      44 -82.9251      45 -82.9692
      46 -82.5914      47 -82.9651      48 -84.2592      49 -82.5008      50 -83.4080
      51 -82.6778      52 -83.4682      53 -81.6154      54 -82.7391      55 -84.6909
      56 -83.5723      57 -82.3460      58 -84.1738      59 -82.9702      60 -84.9864
      61 -84.7214      62 -82.1546      63 -83.2582      64 -82.3578      65 -84.3274
      66 -81.8606      67 -83.0269      68 -82.2096      69 -82.6397      70 -83.4330
      71 -82.0583      72 -83.7880      73 -82.3909      74 -82.5201      75 -83.0123
      76 -83.5721      77 -84.1852      78 -82.4996      79 -83.5005      80 -83.9163
      81 -82.6698      82 -83.8881      83 -82.4350      84 -83.8921      85 -83.4484
      86 -82.6655      87 -83.4257      88 -84.0762      89 -82.4661      90 -83.8354
      91 -82.5311      92 -82.2765      93 -82.5010      94 -83.0480      95 -84.2622
      96 -82.3852      97 -60.7580      98 -60.9765      99 -61.5212     100 -61.6932
     101 -61.0173     102 -61.9351     103 -61.4276     104 -61.5492     105 -60.3154
     106 -40.3812     107 -40.4688     108 -39.9882     109 -40.5932     110 -40.3909
     111 -40.0084     112 -40.4648     113 -40.3698     114 -40.1643     115-102.3109
     116-101.9327     117-102.2520     118-102.7933     119-102.2240     120-102.1122
     121-103.5218
```

The point-charge model gives +3.284 eV for the images. Beyond 4.89 Å the 84 far atoms' potentials differ from the model's by −0.079 V, with a scatter of 0.395 V. So E_corr = 3.284 − (+4)(−0.079) = +3.598 eV.

E_defect − E_perfect = −1453.2596 − (−1395.0920) = −58.168 eV.

With the second sampling of k the same atoms gave this.

```
   1 F= -.14532673E+04 E0= -.14532673E+04  d E =-.183091E-20
```

There the difference is −1453.2673 − (−1395.0995) = −58.168 eV. The error bar is √(0.000² + 1.581² + 0.001²), which is rounded to 1.58 eV.

Against the pure elements, with E_F = 0, E_f = −58.168 + (3.598) − (−55.900) + (+4)(−3.512) = −12.72 ± 1.58 eV. It becomes −12.72 − (−10.08) = −2.63 eV when F-rich and −12.72 − (−6.63) = −6.09 eV when F-poor.

Another start ended at nearly the same energy, in 79 min of wall time on 60 CPU cores.

```
1 F= -.14532513E+04 E0= -.14532513E+04  d E =-.243374E-13
```

##### Charge +3, from the atoms of charge +4

VASP printed this energy after each step of the relaxation, in eV, and then these last iterations.

```
   1 F= -.14530199E+04 E0= -.14530199E+04  d E =-.719164E-06  mag=     1.0000
   1 F= -.14533540E+04 E0= -.14533540E+04  d E =-.145335E+04  mag=     1.0000
   2 F= -.14534670E+04 E0= -.14534670E+04  d E =-.145347E+04  mag=     1.0000
   3 F= -.14537383E+04 E0= -.14537383E+04  d E =-.145374E+04  mag=     1.0000
   4 F= -.14537914E+04 E0= -.14537914E+04  d E =-.145379E+04  mag=     1.0000
   5 F= -.14538249E+04 E0= -.14538249E+04  d E =-.145382E+04  mag=     1.0000
   6 F= -.14538443E+04 E0= -.14538443E+04  d E =-.145384E+04  mag=     1.0000
   7 F= -.14538525E+04 E0= -.14538525E+04  d E =-.145385E+04  mag=     1.0000
   8 F= -.14538739E+04 E0= -.14538739E+04  d E =-.145387E+04  mag=     1.0000
   9 F= -.14538882E+04 E0= -.14538882E+04  d E =-.145389E+04  mag=     1.0000
  10 F= -.14538930E+04 E0= -.14538930E+04  d E =-.145389E+04  mag=     1.0000
  11 F= -.14538143E+04 E0= -.14538143E+04  d E =-.145381E+04  mag=     1.0000
  12 F= -.14538989E+04 E0= -.14538989E+04  d E =-.145390E+04  mag=     1.0000
  13 F= -.14538903E+04 E0= -.14538903E+04  d E =-.145389E+04  mag=     1.0000
  14 F= -.14539046E+04 E0= -.14539046E+04  d E =-.145390E+04  mag=     1.0000
  15 F= -.14539070E+04 E0= -.14539070E+04  d E =-.145391E+04  mag=     1.0000
  16 F= -.14539110E+04 E0= -.14539110E+04  d E =-.145391E+04  mag=     1.0000
  17 F= -.14535748E+04 E0= -.14535748E+04  d E =-.145357E+04  mag=     1.0000
  18 F= -.14539080E+04 E0= -.14539080E+04  d E =-.145391E+04  mag=     1.0000
  19 F= -.14537550E+04 E0= -.14537550E+04  d E =-.145376E+04  mag=     1.0000
  20 F= -.14539033E+04 E0= -.14539033E+04  d E =-.145390E+04  mag=     1.0000
  21 F= -.14538737E+04 E0= -.14538737E+04  d E =-.145387E+04  mag=     1.0000
  22 F= -.14539044E+04 E0= -.14539044E+04  d E =-.145390E+04  mag=     1.0000
   1 F= -.14539051E+04 E0= -.14539051E+04  d E =-.432150E-19  mag=     1.0000

       N       E                     dE             d eps       ncg     rms          rms(c)
DAV:   1    -0.145390513445E+04   -0.14539E+04   -0.31087E-05   990   0.849E-03    0.939E-03
DAV:   2    -0.145390513543E+04   -0.98848E-06   -0.90129E-06   990   0.668E-03    0.798E-03
DAV:   3    -0.145390513561E+04   -0.17782E-06   -0.33973E-06   990   0.381E-03
   1 F= -.14539051E+04 E0= -.14539051E+04  d E =-.432150E-19  mag=     1.0000

  free  energy   TOTEN  =     -1453.90513561 eV
  energy  without entropy=    -1453.90513561  energy(sigma->0) =    -1453.90513561
```

It has 1 electron more than the nominal charges would give. It started from an earlier relaxed structure of charge +4, whose atoms had ended in other places. In 24 steps F fell by 0.89 eV, E0 ended at −1453.9051 eV, and the largest force ended at 0.217 eV/Å. The cell's moment is 1.00 μB. The relaxation and the second sampling of k took 30 min of wall time on 60 CPU cores.

Its atoms are F 1 to 96, V 97 to 105, Dy 106 to 114 and Pb 115 to 121. These are the relaxed atoms nearest to the defect, and any others that moved far or hold much spin, with the moments that VASP found in their spheres.

| Atom | From the defect (Å) | Offset x, y, z (Å) | Moved (Å) | Moment (μB) |
|---|---|---|---|---|
| Pb121 (the defect's) | 0.00 | 0.00 0.00 0.00 |  | 0.35 |
| F95 | 2.21 | −0.22 −1.92 1.08 | 0.46 | 0.09 |
| F43 | 2.24 | 0.74 2.11 −0.07 | 0.99 | 0.08 |
| F85 | 2.29 | 0.28 0.73 2.15 | 0.63 | 0.07 |
| F56 | 2.36 | −1.89 0.27 −1.39 | 0.44 | 0.10 |
| F84 | 2.36 | 0.60 −1.54 −1.68 | 0.26 | 0.05 |
| F90 | 2.42 | 2.11 −1.04 0.57 | 0.22 | 0.03 |
| F88 | 2.44 | 1.94 0.49 −1.38 | 0.93 | 0.02 |
| F3 | 2.50 | −1.80 1.65 0.56 | 0.25 | 0.02 |
| F58 | 2.91 | −2.51 −1.44 0.32 | 0.45 | 0.00 |
| F38 | 3.33 | −1.89 −0.82 2.62 | 0.25 | 0.00 |
| V102 | 3.39 | 2.36 2.22 −1.00 | 0.42 | 0.02 |
| F72 | 3.40 | −0.24 0.04 −3.39 | 0.16 | 0.00 |
| F28 | 3.41 | −1.30 2.53 −1.88 | 0.09 | 0.00 |
| V100 | 3.50 | −1.94 −2.41 1.64 | 0.37 | 0.02 |
| F39 | 3.81 | 1.36 2.50 −2.53 | 0.47 | 0.00 |
| F16 | 4.19 | −0.57 4.15 0.29 | 0.41 | 0.00 |
| F48 | 4.27 | −1.76 −3.83 0.70 | 0.40 | 0.00 |
| F11 | 4.28 | −4.13 1.04 −0.33 | 0.31 | 0.00 |
| F61 | 4.56 | 2.33 3.88 −0.56 | 0.60 | 0.02 |
| F55 | 5.04 | −3.52 −2.78 2.28 | 0.33 | 0.00 |
| F59 | 5.30 | 0.71 2.22 4.76 | 0.30 | 0.00 |
| F26 | 6.62 | −1.53 6.41 0.64 | 0.33 | 0.00 |

VASP's levels round the last filled one were these, in eV.

```
 spin component 1
 k-point     1 :       0.2300   -0.2300    0.2920
  band No.  band energies     occupation
    469      -2.0469      1.00000
    470      -2.0289      1.00000
    471      -2.0254      1.00000
    472      -1.9572      1.00000
    473      -1.9253      1.00000
    474      -1.4844      1.00000
    475       0.2082      0.00000
    476       0.2330      0.00000
    477       0.2773      0.00000
    478       0.3356      0.00000
    479       0.3714      0.00000
    480       0.3885      0.00000
 spin component 2
 k-point     1 :       0.2300   -0.2300    0.2920
  band No.  band energies     occupation
    468      -2.0750      1.00000
    469      -2.0463      1.00000
    470      -2.0283      1.00000
    471      -2.0235      1.00000
    472      -1.9570      1.00000
    473      -1.9247      1.00000
    474      -0.9806      0.00000
    475       0.2481      0.00000
    476       0.2665      0.00000
    477       0.3170      0.00000
    478       0.3871      0.00000
    479       0.4118      0.00000
```

The mean potential at the atoms differs from the perfect cell's so that −0.194 eV is added to each, and the perfect cell's highest filled level, −2.440 eV, is taken away. The shares are from VASP's projections on the atoms.

| Spin | Band | Level (eV) | Filling | Atoms spanned | Largest shares |
|---|---|---|---|---|---|
| up | 469 | 0.20 | 1.00 | 3.4 | F21 49%, F2 21%, F30 3% |
| up | 470 | 0.22 | 1.00 | 3.5 | F21 45%, F2 28%, F9 4% |
| up | 471 | 0.22 | 1.00 | 4.4 | F2 41%, F9 17%, F21 17% |
| up | 472 | 0.29 | 1.00 | 1.5 | F53 82%, F27 7% |
| up | 473 | 0.32 | 1.00 | 1.8 | F53 74%, F62 6%, F89 5% |
| up | 474 | 0.76 | 1.00 | 6.1 | Pb121 36%, F56 9%, F95 8% |
| up | 475 | 2.45 | 0.00 | 2.5 | V100 59%, V102 21%, F58 5% |
| up | 476 | 2.48 | 0.00 | 2 | V102 69%, V100 11%, F35 6% |
| up | 477 | 2.52 | 0.00 | 2.7 | V100 55%, V102 23%, F48 5% |
| up | 478 | 2.58 | 0.00 | 4.3 | V100 35%, V102 30%, V99 11% |
| up | 479 | 2.62 | 0.00 | 2.8 | V104 55%, V99 20%, V100 5% |
| up | 480 | 2.63 | 0.00 | 2.2 | V100 66%, F48 6%, F58 5% |
| down | 468 | 0.17 | 1.00 | 3.5 | F21 45%, F2 29%, F91 4% |
| down | 469 | 0.20 | 1.00 | 3.4 | F21 49%, F2 21%, F30 3% |
| down | 470 | 0.22 | 1.00 | 3.2 | F21 49%, F2 25%, F30 3% |
| down | 471 | 0.22 | 1.00 | 4 | F2 44%, F9 19%, F21 12% |
| down | 472 | 0.29 | 1.00 | 1.5 | F53 82%, F27 7% |
| down | 473 | 0.32 | 1.00 | 1.8 | F53 74%, F62 5%, F89 5% |
| down | 474 | 1.26 | 0.00 | 6.2 | Pb121 36%, F56 8%, F95 8% |
| down | 475 | 2.49 | 0.00 | 2.1 | V102 67%, V100 13%, F35 6% |
| down | 476 | 2.51 | 0.00 | 2.3 | V100 63%, V102 17%, F55 4% |
| down | 477 | 2.56 | 0.00 | 2.4 | V100 62%, V102 17%, F48 4% |
| down | 478 | 2.63 | 0.00 | 2.2 | V100 66%, V102 8%, F48 6% |
| down | 479 | 2.66 | 0.00 | 2.5 | V104 62%, V102 7%, V99 6% |

VASP's potentials at the atoms were these, in eV.

```
       1 -82.7204       2 -81.4957       3 -83.7588       4 -82.3173       5 -82.7569
       6 -82.8790       7 -83.6289       8 -83.5365       9 -82.4231      10 -82.4723
      11 -84.0431      12 -82.9910      13 -82.9863      14 -82.4860      15 -82.9690
      16 -83.4056      17 -82.6969      18 -83.5139      19 -82.1848      20 -83.5485
      21 -81.7785      22 -82.7076      23 -82.8527      24 -82.6776      25 -82.9674
      26 -83.3372      27 -82.3043      28 -83.2755      29 -84.1652      30 -82.2799
      31 -83.6235      32 -82.5619      33 -83.9234      34 -81.7668      35 -84.1488
      36 -82.1997      37 -82.7304      38 -83.5869      39 -83.5227      40 -83.3400
      41 -82.4111      42 -82.7302      43 -83.9814      44 -83.0249      45 -83.0335
      46 -82.6893      47 -83.0283      48 -84.2735      49 -82.6016      50 -83.4254
      51 -82.6900      52 -83.5181      53 -81.6525      54 -82.7612      55 -84.5548
      56 -83.3963      57 -82.5172      58 -84.1491      59 -82.9097      60 -84.4640
      61 -84.2409      62 -82.2338      63 -83.3096      64 -82.4725      65 -83.5763
      66 -81.8615      67 -83.1083      68 -82.3189      69 -82.7473      70 -83.0531
      71 -82.1347      72 -83.7311      73 -82.4715      74 -82.5526      75 -83.1360
      76 -83.5148      77 -83.9478      78 -82.5901      79 -83.3905      80 -83.7491
      81 -82.7487      82 -83.8947      83 -82.4789      84 -83.8251      85 -83.2228
      86 -82.7434      87 -83.1833      88 -83.7095      89 -82.4650      90 -83.5266
      91 -82.5013      92 -82.3068      93 -82.5701      94 -82.8663      95 -84.0594
      96 -82.4960      97 -60.8180      98 -61.0243      99 -61.4427     100 -61.6762
     101 -61.0552     102 -61.6183     103 -61.2272     104 -61.4875     105 -60.3943
     106 -40.4465     107 -40.4288     108 -40.0619     109 -40.5667     110 -40.4144
     111 -40.0434     112 -40.4860     113 -40.3743     114 -40.2415     115-102.3544
     116-101.9998     117-102.3447     118-102.7175     119-102.3135     120-102.1389
     121-102.9578
```

The point-charge model gives +1.847 eV for the images. Beyond 4.89 Å the 82 far atoms' potentials differ from the model's by −0.141 V, with a scatter of 0.267 V. So E_corr = 1.847 − (+3)(−0.141) = +2.269 eV.

E_defect − E_perfect = −1453.9051 − (−1395.0920) = −58.813 eV.

With the second sampling of k the same atoms gave this.

```
   1 F= -.14539126E+04 E0= -.14539126E+04  d E =-.707981E-22  mag=     1.0000
```

There the difference is −1453.9126 − (−1395.0995) = −58.813 eV. The error bar is √(0.000² + 0.800² + 0.011²), which is rounded to 0.80 eV.

Against the pure elements, with E_F = 0, E_f = −58.813 + (2.269) − (−55.900) + (+3)(−3.512) = −11.18 ± 0.80 eV. It becomes −11.18 − (−10.08) = −1.10 eV when F-rich and −11.18 − (−6.63) = −4.55 eV when F-poor.

##### Charge +3, another start

VASP printed this energy after each step of the relaxation, in eV, and then these last iterations.

```
   1 F= -.14521185E+04 E0= -.14521120E+04  d E =-.130062E-01  mag=     1.0000
   1 F= -.14530664E+04 E0= -.14530598E+04  d E =-.145307E+04  mag=     1.0000
   2 F= -.14531135E+04 E0= -.14531071E+04  d E =-.145311E+04  mag=     1.0000
   3 F= -.14532685E+04 E0= -.14532625E+04  d E =-.145327E+04  mag=     1.0000
   4 F= -.14528575E+04 E0= -.14528517E+04  d E =-.145286E+04  mag=     0.9981
   5 F= -.14519251E+04 E0= -.14519198E+04  d E =-.145193E+04  mag=     1.0000
   6 F= -.14529794E+04 E0= -.14529741E+04  d E =-.145298E+04  mag=     1.0000
   7 F= -.14530006E+04 E0= -.14529963E+04  d E =-.145300E+04  mag=     1.0000
   8 F= -.14532923E+04 E0= -.14532882E+04  d E =-.145329E+04  mag=     1.0000
   9 F= -.14532225E+04 E0= -.14532193E+04  d E =-.145322E+04  mag=     1.0000
  10 F= -.14534021E+04 E0= -.14533983E+04  d E =-.145340E+04  mag=     1.0000
  11 F= -.14534532E+04 E0= -.14534505E+04  d E =-.145345E+04  mag=     1.0000
  12 F= -.14531772E+04 E0= -.14531772E+04  d E =-.145318E+04  mag=     1.0000
  13 F= -.14534771E+04 E0= -.14534768E+04  d E =-.145348E+04  mag=     1.0000
  14 F= -.14534241E+04 E0= -.14534241E+04  d E =-.145342E+04  mag=     1.0000
  15 F= -.14535678E+04 E0= -.14535678E+04  d E =-.145357E+04  mag=     1.0000
  16 F= -.14535402E+04 E0= -.14535402E+04  d E =-.145354E+04  mag=     1.0000
  17 F= -.14536351E+04 E0= -.14536351E+04  d E =-.145364E+04  mag=     1.0000
  18 F= -.14536438E+04 E0= -.14536438E+04  d E =-.145364E+04  mag=     1.0000
  19 F= -.14536567E+04 E0= -.14536567E+04  d E =-.145366E+04  mag=     1.0000
  20 F= -.14536603E+04 E0= -.14536603E+04  d E =-.145366E+04  mag=     1.0000
  21 F= -.14536640E+04 E0= -.14536640E+04  d E =-.145366E+04  mag=     1.0000
  22 F= -.14536691E+04 E0= -.14536691E+04  d E =-.145367E+04  mag=     1.0000
  23 F= -.14536709E+04 E0= -.14536709E+04  d E =-.145367E+04  mag=     1.0000
  24 F= -.14536725E+04 E0= -.14536725E+04  d E =-.145367E+04  mag=     1.0000
   1 F= -.14536743E+04 E0= -.14536743E+04  d E =-.683208E-11  mag=     1.0000

       N       E                     dE             d eps       ncg     rms          rms(c)
DAV:   1    -0.145367430962E+04   -0.14537E+04   -0.27858E-04  1230   0.279E-02    0.169E-02
DAV:   2    -0.145367430639E+04    0.32309E-05   -0.43304E-05  1080   0.179E-02    0.999E-03
DAV:   3    -0.145367430781E+04   -0.14270E-05   -0.13502E-05  1080   0.899E-03    0.113E-02
DAV:   4    -0.145367430855E+04   -0.73560E-06   -0.75744E-06  1080   0.710E-03
   1 F= -.14536743E+04 E0= -.14536743E+04  d E =-.683208E-11  mag=     1.0000

  free  energy   TOTEN  =     -1453.67430855 eV
  energy  without entropy=    -1453.67430855  energy(sigma->0) =    -1453.67430855
```

It has 1 electron more than the nominal charges would give. It started from PET-OMat's structure, with the bonds round one or two ions bent to hold the extra charge, slightly shaken. In 26 steps F fell by 1.56 eV, E0 ended at −1453.6743 eV, and the largest force ended at 0.048 eV/Å. The cell's moment is 1.00 μB. The relaxation and the second sampling of k took 136 min of wall time on 60 CPU cores.

Its atoms are F 1 to 96, V 97 to 105, Dy 106 to 114 and Pb 115 to 121. These are the relaxed atoms nearest to the defect, and any others that moved far or hold much spin, with the moments that VASP found in their spheres.

| Atom | From the defect (Å) | Offset x, y, z (Å) | Moved (Å) | Moment (μB) |
|---|---|---|---|---|
| Pb121 (the defect's) | 0.00 | 0.00 0.00 0.00 |  | 0.00 |
| F43 | 2.38 | 0.86 2.22 0.01 | 0.95 | 0.00 |
| F95 | 2.39 | −0.13 −1.92 1.43 | 0.69 | 0.00 |
| F85 | 2.50 | 0.26 0.93 2.30 | 0.62 | 0.00 |
| F90 | 2.54 | 2.25 −0.99 0.65 | 0.10 | 0.00 |
| F56 | 2.61 | −2.20 0.41 −1.33 | 0.14 | 0.00 |
| F88 | 2.61 | 2.13 0.57 −1.38 | 0.77 | 0.00 |
| F3 | 2.66 | −1.86 1.78 0.67 | 0.13 | 0.00 |
| F84 | 2.77 | 1.22 −1.75 −1.76 | 0.61 | 0.00 |
| F58 | 2.77 | −2.35 −1.38 0.48 | 0.57 | 0.00 |
| F72 | 3.03 | −0.12 −0.02 −3.02 | 0.40 | 0.00 |
| F28 | 3.36 | −1.25 2.56 −1.78 | 0.06 | 0.00 |
| F38 | 3.44 | −1.85 −0.67 2.82 | 0.24 | 0.00 |
| V102 | 3.44 | 2.43 2.27 −0.87 | 0.35 | 0.00 |
| V100 | 3.49 | −1.83 −2.31 1.87 | 0.44 | 0.00 |
| F39 | 3.85 | 1.41 2.62 −2.44 | 0.45 | 0.00 |
| F48 | 4.31 | −1.74 −3.80 1.05 | 0.61 | 0.00 |
| F33 | 4.66 | −1.08 −3.04 3.37 | 0.49 | 0.00 |
| F61 | 4.73 | 2.54 3.96 −0.50 | 0.68 | 0.00 |
| F76 | 5.22 | 1.74 −2.99 −3.91 | 0.45 | 0.02 |
| F2 | 7.51 | 3.59 −3.39 −5.66 | 0.36 | 0.51 |
| F9 | 8.18 | −3.45 3.52 −6.53 | 0.30 | 0.40 |

VASP's levels round the last filled one were these, in eV.

```
 spin component 1
 k-point     1 :       0.2300   -0.2300    0.2920
  band No.  band energies     occupation
    469      -2.1716      1.00000
    470      -2.1382      1.00000
    471      -2.0917      1.00000
    472      -2.0761      1.00000
    473      -1.9873      1.00000
    474      -1.9807      1.00000
    475       0.4693      0.00000
    476       0.5404      0.00000
    477       0.5740      0.00000
    478       0.6058      0.00000
    479       0.6315      0.00000
    480       0.6707      0.00000
 spin component 2
 k-point     1 :       0.2300   -0.2300    0.2920
  band No.  band energies     occupation
    468      -2.1709      1.00000
    469      -2.1380      1.00000
    470      -2.0914      1.00000
    471      -2.0758      1.00000
    472      -1.9870      1.00000
    473      -1.9803      1.00000
    474      -1.1878      0.00000
    475       0.4695      0.00000
    476       0.5410      0.00000
    477       0.5741      0.00000
    478       0.6059      0.00000
    479       0.6355      0.00000
```

The mean potential at the atoms differs from the perfect cell's so that −0.196 eV is added to each, and the perfect cell's highest filled level, −2.440 eV, is taken away. The shares are from VASP's projections on the atoms.

| Spin | Band | Level (eV) | Filling | Atoms spanned | Largest shares |
|---|---|---|---|---|---|
| up | 470 | 0.11 | 1.00 | 7.9 | Pb121 30%, F85 10%, F56 9% |
| up | 471 | 0.15 | 1.00 | 1.5 | F21 81%, F91 6% |
| up | 472 | 0.17 | 1.00 | 1.6 | F21 79%, F30 6%, F57 3% |
| up | 473 | 0.26 | 1.00 | 1.4 | F53 84%, F27 6% |
| up | 474 | 0.26 | 1.00 | 1.5 | F53 81%, F62 5%, F89 3% |
| up | 475 | 2.71 | 0.00 | 1.9 | V100 71%, V104 6%, F58 5% |
| down | 469 | 0.11 | 1.00 | 7.9 | Pb121 30%, F85 10%, F56 9% |
| down | 470 | 0.15 | 1.00 | 1.5 | F21 81%, F91 6%, F30 3% |
| down | 471 | 0.17 | 1.00 | 1.6 | F21 79%, F30 6%, F57 3% |
| down | 472 | 0.26 | 1.00 | 1.4 | F53 84%, F27 6% |
| down | 473 | 0.26 | 1.00 | 1.5 | F53 81%, F62 5%, F89 3% |
| down | 474 | 1.06 | 0.00 | 2.3 | F2 53%, F9 40% |
| down | 475 | 2.71 | 0.00 | 1.9 | V100 71%, V104 6%, F58 5% |

But the nominal charges don't describe this state. The lowest empty orbital is led by F2, where an electron's potential energy has changed by −2.4 eV, so that ion has been oxidised.

VASP's potentials at the atoms were these, in eV.

```
       1 -82.6625       2 -84.1574       3 -83.6463       4 -82.5000       5 -83.0188
       6 -82.8147       7 -83.2789       8 -83.5518       9 -84.1451      10 -82.5498
      11 -83.7707      12 -83.1386      13 -83.0315      14 -82.6651      15 -83.0695
      16 -83.3951      17 -82.9279      18 -83.6086      19 -82.4003      20 -83.6913
      21 -81.8153      22 -82.7823      23 -82.8577      24 -82.7634      25 -82.8437
      26 -83.3493      27 -82.3939      28 -82.8088      29 -83.5212      30 -82.3317
      31 -83.6079      32 -82.7877      33 -83.6437      34 -81.7327      35 -83.7743
      36 -82.3129      37 -82.7731      38 -83.2471      39 -82.9921      40 -83.3295
      41 -82.4577      42 -82.6189      43 -83.6601      44 -83.2365      45 -83.0659
      46 -82.8887      47 -83.1299      48 -84.0883      49 -82.6875      50 -83.5250
      51 -82.5896      52 -83.6395      53 -81.6844      54 -82.8678      55 -84.0499
      56 -83.1346      57 -82.5891      58 -83.9519      59 -82.7574      60 -83.7674
      61 -83.5838      62 -82.3057      63 -83.2627      64 -82.4905      65 -83.3264
      66 -81.7792      67 -83.2288      68 -82.5041      69 -82.8118      70 -82.9723
      71 -82.2860      72 -83.7695      73 -82.5157      74 -82.5811      75 -83.2728
      76 -83.4309      77 -83.5450      78 -82.5356      79 -83.2604      80 -83.6951
      81 -82.8417      82 -83.8151      83 -82.5150      84 -83.7753      85 -82.5283
      86 -82.9258      87 -83.1363      88 -83.2007      89 -82.5324      90 -83.5845
      91 -82.6135      92 -82.5244      93 -82.7086      94 -82.6723      95 -83.7350
      96 -82.8902      97 -60.7830      98 -61.1156      99 -61.0730     100 -61.4237
     101 -61.1388     102 -61.1882     103 -61.1393     104 -61.3582     105 -60.5004
     106 -40.7310     107 -40.3910     108 -40.3676     109 -40.5182     110 -40.3753
     111 -40.0831     112 -40.4142     113 -40.3361     114 -40.1883     115-102.6609
     116-102.0510     117-102.3950     118-102.5024     119-102.3996     120-102.1689
     121-102.1440
```

F2, 7.5 Å away, lies 2.6 V from the far atoms' median, and its moment has gone from 0.00 to 0.51 μB, so it holds a carrier. So the alignment leaves out F2, F9, Dy106 and Dy108. F9, 8.2 Å away, lies 1.8 V from the far atoms' median, and its moment has gone from 0.00 to 0.40 μB, so it holds a carrier. So the alignment leaves out Pb115.

The point-charge model gives +1.847 eV for the images. Beyond 4.89 Å the 78 remaining far atoms' potentials differ from the model's by −0.079 V, with a scatter of 0.258 V. So E_corr = 1.847 − (+3)(−0.079) = +2.085 eV.

E_defect − E_perfect = −1453.6743 − (−1395.0920) = −58.582 eV.

With the second sampling of k the same atoms gave this.

```
   1 F= -.14536822E+04 E0= -.14536822E+04  d E =-.183775E-54  mag=     1.0000
```

There the difference is −1453.6822 − (−1395.0995) = −58.583 eV. The error bar is √(0.000² + 0.773² + 0.002²), which is rounded to 0.77 eV.

Against the pure elements, with E_F = 0, E_f = −58.582 + (2.085) − (−55.900) + (+3)(−3.512) = −11.13 ± 0.77 eV. It becomes −11.13 − (−10.08) = −1.05 eV when F-rich and −11.13 − (−6.63) = −4.50 eV when F-poor. The first start shown for this charge has a formation energy lower by 0.046 eV, and that one counts.

##### Charge +2

VASP printed this energy after each step of the relaxation, in eV, and then these last iterations.

```
   1 F= -.14531531E+04 E0= -.14531531E+04  d E =-.760044E-15  mag=     0.0000
   1 F= -.14549540E+04 E0= -.14549540E+04  d E =-.145495E+04  mag=     0.0000
   2 F= -.14553077E+04 E0= -.14553077E+04  d E =-.145531E+04  mag=     0.0000
   3 F= -.14554188E+04 E0= -.14554188E+04  d E =-.145542E+04  mag=     0.0000
   4 F= -.14554864E+04 E0= -.14554864E+04  d E =-.145549E+04  mag=     0.0000
   5 F= -.14555088E+04 E0= -.14555088E+04  d E =-.145551E+04  mag=     0.0000
   6 F= -.14555297E+04 E0= -.14555297E+04  d E =-.145553E+04  mag=     0.0000
   7 F= -.14555424E+04 E0= -.14555424E+04  d E =-.145554E+04  mag=     0.0000
   8 F= -.14555501E+04 E0= -.14555501E+04  d E =-.145555E+04  mag=     0.0000
   9 F= -.14555548E+04 E0= -.14555548E+04  d E =-.145555E+04  mag=     0.0000
  10 F= -.14555584E+04 E0= -.14555584E+04  d E =-.145556E+04  mag=     0.0000
  11 F= -.14555602E+04 E0= -.14555602E+04  d E =-.145556E+04  mag=     0.0000
  12 F= -.14555381E+04 E0= -.14555381E+04  d E =-.145554E+04  mag=     0.0000
  13 F= -.14555630E+04 E0= -.14555630E+04  d E =-.145556E+04  mag=    -0.0000
  14 F= -.14555548E+04 E0= -.14555548E+04  d E =-.145555E+04  mag=     0.0000
  15 F= -.14555650E+04 E0= -.14555650E+04  d E =-.145556E+04  mag=     0.0000
  16 F= -.14555657E+04 E0= -.14555657E+04  d E =-.145557E+04  mag=     0.0000
  17 F= -.14555668E+04 E0= -.14555668E+04  d E =-.145557E+04  mag=    -0.0000
  18 F= -.14555656E+04 E0= -.14555656E+04  d E =-.145557E+04  mag=     0.0000
  19 F= -.14555678E+04 E0= -.14555678E+04  d E =-.145557E+04  mag=    -0.0000
   1 F= -.14555679E+04 E0= -.14555679E+04  d E =-.943504E-35  mag=    -0.0000

       N       E                     dE             d eps       ncg     rms          rms(c)
DAV:   1    -0.145556792316E+04   -0.14556E+04   -0.12398E-04  1170   0.224E-02    0.141E-02
DAV:   2    -0.145556792591E+04   -0.27495E-05   -0.28160E-05  1080   0.141E-02    0.710E-03
DAV:   3    -0.145556792679E+04   -0.87300E-06   -0.95635E-06  1080   0.761E-03    0.895E-03
DAV:   4    -0.145556792719E+04   -0.40156E-06   -0.56118E-06  1080   0.619E-03
   1 F= -.14555679E+04 E0= -.14555679E+04  d E =-.943504E-35  mag=    -0.0000

  free  energy   TOTEN  =     -1455.56792719 eV
  energy  without entropy=    -1455.56792719  energy(sigma->0) =    -1455.56792719
```

It has 2 electrons more than the nominal charges would give. It started from PET-OMat's structure, with the bonds round one or two ions bent to hold the extra charge, slightly shaken. In 21 steps F fell by 2.41 eV, E0 ended at −1455.5679 eV, and the largest force ended at 0.041 eV/Å. The cell's moment is 0.00 μB. The relaxation and the second sampling of k took 33 min of wall time on 60 CPU cores.

Its atoms are F 1 to 96, V 97 to 105, Dy 106 to 114 and Pb 115 to 121. These are the relaxed atoms nearest to the defect, and any others that moved far or hold much spin, with the moments that VASP found in their spheres.

| Atom | From the defect (Å) | Offset x, y, z (Å) | Moved (Å) | Moment (μB) |
|---|---|---|---|---|
| Pb121 (the defect's) | 0.00 | 0.00 0.00 0.00 |  | 0.00 |
| F43 | 2.38 | 0.96 2.18 0.07 | 1.04 | 0.00 |
| F95 | 2.40 | −0.05 −1.98 1.37 | 0.64 | 0.00 |
| F85 | 2.47 | 0.35 0.83 2.30 | 0.60 | 0.00 |
| F88 | 2.60 | 2.17 0.50 −1.34 | 0.81 | 0.00 |
| F90 | 2.61 | 2.29 −1.05 0.69 | 0.17 | 0.00 |
| F3 | 2.61 | −1.87 1.71 0.61 | 0.06 | 0.00 |
| F56 | 2.61 | −2.20 0.32 −1.37 | 0.13 | 0.00 |
| F84 | 2.64 | 1.11 −1.72 −1.67 | 0.39 | 0.00 |
| F58 | 2.75 | −2.28 −1.46 0.45 | 0.56 | 0.00 |
| F72 | 3.05 | −0.09 0.00 −3.04 | 0.35 | 0.00 |
| F28 | 3.28 | −1.22 2.46 −1.80 | 0.06 | 0.00 |
| F38 | 3.39 | −1.76 −0.79 2.79 | 0.25 | 0.00 |
| V102 | 3.44 | 2.50 2.20 −0.86 | 0.38 | 0.00 |
| V100 | 3.48 | −1.73 −2.41 1.82 | 0.42 | 0.00 |
| F39 | 3.78 | 1.45 2.54 −2.40 | 0.48 | 0.00 |
| F16 | 4.18 | −0.48 4.13 0.43 | 0.37 | 0.00 |
| F48 | 4.31 | −1.63 −3.87 0.95 | 0.54 | 0.00 |
| F33 | 4.68 | −0.98 −3.18 3.29 | 0.44 | 0.00 |
| F61 | 4.73 | 2.64 3.89 −0.51 | 0.73 | 0.00 |

VASP's levels round the last filled one were these, in eV. The second spin's were the same.

```
 spin component 1
 k-point     1 :       0.2300   -0.2300    0.2920
  band No.  band energies     occupation
    469      -2.1413      1.00000
    470      -2.1038      1.00000
    471      -2.0839      1.00000
    472      -2.0733      1.00000
    473      -2.0281      1.00000
    474      -2.0021      1.00000
    475       0.3707      0.00000
    476       0.4745      0.00000
    477       0.4892      0.00000
    478       0.5200      0.00000
    479       0.5642      0.00000
    480       0.6235      0.00000
```

The mean potential at the atoms differs from the perfect cell's so that −0.229 eV is added to each, and the perfect cell's highest filled level, −2.440 eV, is taken away. The shares are from VASP's projections on the atoms.

| Band | Level (eV) | Filling | Atoms spanned | Largest shares |
|---|---|---|---|---|
| 470 | 0.11 | 1.00 | 2 | F21 70%, F91 6%, F2 6% |
| 471 | 0.13 | 1.00 | 4.4 | F21 38%, F2 24%, F9 12% |
| 472 | 0.14 | 1.00 | 4.3 | F21 41%, F2 22%, F9 9% |
| 473 | 0.18 | 1.00 | 1.5 | F53 81%, F27 6% |
| 474 | 0.21 | 1.00 | 1.9 | F53 71%, F62 6%, F89 4% |
| 475 | 2.58 | 0.00 | 1.8 | V100 75%, F58 5%, F55 5% |
| 476 | 2.68 | 0.00 | 2 | V100 69%, V104 8%, F48 7% |
| 477 | 2.70 | 0.00 | 1.8 | V100 74%, F48 7%, F58 5% |
| 478 | 2.73 | 0.00 | 2.2 | V104 66%, V100 12%, F72 4% |

VASP's potentials at the atoms were these, in eV.

```
       1 -82.7318       2 -81.6428       3 -83.5903       4 -82.3197       5 -82.8099
       6 -82.8946       7 -83.3770       8 -83.5613       9 -82.4727      10 -82.5369
      11 -83.8447      12 -83.0916      13 -83.0159      14 -82.5791      15 -83.0438
      16 -83.4639      17 -82.7481      18 -83.5470      19 -82.2894      20 -83.6340
      21 -81.8160      22 -82.7804      23 -82.9480      24 -82.7543      25 -82.8669
      26 -83.4148      27 -82.3736      28 -82.8419      29 -83.5809      30 -82.3253
      31 -83.6085      32 -82.5494      33 -83.7640      34 -81.7012      35 -83.8781
      36 -82.2695      37 -82.7486      38 -83.3533      39 -83.0947      40 -83.3722
      41 -82.4488      42 -82.7298      43 -83.7573      44 -83.0905      45 -83.0424
      46 -82.7077      47 -83.0878      48 -84.1815      49 -82.6111      50 -83.5012
      51 -82.6764      52 -83.6161      53 -81.7219      54 -82.8220      55 -84.1192
      56 -83.2160      57 -82.5832      58 -84.0238      59 -82.8371      60 -83.8859
      61 -83.6880      62 -82.3144      63 -83.3368      64 -82.5261      65 -83.3195
      66 -81.8629      67 -83.2056      68 -82.4618      69 -82.7655      70 -83.0429
      71 -82.3103      72 -83.7293      73 -82.4838      74 -82.5783      75 -83.1896
      76 -83.5079      77 -83.6133      78 -82.5567      79 -83.2561      80 -83.7290
      81 -82.8554      82 -83.8299      83 -82.4822      84 -83.8035      85 -82.7013
      86 -82.7537      87 -83.1659      88 -83.3354      89 -82.5577      90 -83.5928
      91 -82.5472      92 -82.4917      93 -82.7079      94 -82.7064      95 -83.8411
      96 -82.6577      97 -60.8674      98 -61.0798      99 -61.1390     100 -61.5173
     101 -61.0820     102 -61.2897     103 -61.1734     104 -61.3835     105 -60.5079
     106 -40.4223     107 -40.4121     108 -40.1068     109 -40.5147     110 -40.4290
     111 -40.1023     112 -40.4735     113 -40.3779     114 -40.2448     115-102.4073
     116-102.0799     117-102.3922     118-102.5956     119-102.4063     120-102.1924
     121-102.2209
```

The point-charge model gives +0.821 eV for the images. Beyond 4.89 Å the 83 far atoms' potentials differ from the model's by −0.168 V, with a scatter of 0.236 V. So E_corr = 0.821 − (+2)(−0.168) = +1.157 eV.

E_defect − E_perfect = −1455.5679 − (−1395.0920) = −60.476 eV.

With the second sampling of k the same atoms gave this.

```
   1 F= -.14555768E+04 E0= -.14555768E+04  d E =-.780205E-43  mag=     0.0000
```

There the difference is −1455.5768 − (−1395.0995) = −60.477 eV. The error bar is √(0.001² + 0.472² + 0.000²), which is rounded to 0.47 eV.

Against the pure elements, with E_F = 0, E_f = −60.476 + (1.157) − (−55.900) + (+2)(−3.512) = −10.44 ± 0.47 eV. It becomes −10.44 − (−10.08) = −0.36 eV when F-rich and −10.44 − (−6.63) = −3.81 eV when F-poor.

Another start, started with one Pb reduced by two, ended at nearly the same energy, in 49 min of wall time on 60 CPU cores.

```
1 F= -.14555641E+04 E0= -.14555641E+04  d E =-.890859E-34
```

##### Its transition levels

Its lowest states cross where E_F = (−10.44 − (−12.72))/2 = 1.14 eV, from +4 to +2.

#### The Pb-on-Dy antisite, on site Dy3

##### Charge +1

VASP printed this energy after each step of the relaxation, in eV, and then these last iterations.

```
   1 F= -.14090906E+04 E0= -.14090906E+04  d E =-.422250E-27
   1 F= -.14092986E+04 E0= -.14092986E+04  d E =-.140930E+04
   2 F= -.14097597E+04 E0= -.14097597E+04  d E =-.140976E+04
   3 F= -.14098093E+04 E0= -.14098093E+04  d E =-.140981E+04
   4 F= -.14098601E+04 E0= -.14098601E+04  d E =-.140986E+04
   5 F= -.14098768E+04 E0= -.14098768E+04  d E =-.140988E+04
   6 F= -.14098943E+04 E0= -.14098943E+04  d E =-.140989E+04
   7 F= -.14099013E+04 E0= -.14099013E+04  d E =-.140990E+04
   8 F= -.14099081E+04 E0= -.14099081E+04  d E =-.140991E+04
   9 F= -.14099115E+04 E0= -.14099115E+04  d E =-.140991E+04
  10 F= -.14099130E+04 E0= -.14099130E+04  d E =-.140991E+04
  11 F= -.14099139E+04 E0= -.14099139E+04  d E =-.140991E+04
   1 F= -.14099142E+04 E0= -.14099142E+04  d E =-.243128E-11

       N       E                     dE             d eps       ncg     rms          rms(c)
...
DAV:   2    -0.140993306027E+04    0.29028E-01   -0.20612E-01  1125   0.126E+00    0.860E-01
DAV:   3    -0.140992115946E+04    0.11901E-01   -0.32331E-02  1170   0.644E-01    0.543E-01
DAV:   4    -0.140991565373E+04    0.55057E-02   -0.23530E-02  1335   0.514E-01    0.267E-01
DAV:   5    -0.140991475379E+04    0.89995E-03   -0.78110E-03  1335   0.265E-01    0.131E-01
DAV:   6    -0.140991427011E+04    0.48368E-03   -0.19146E-03  1110   0.139E-01    0.833E-02
DAV:   7    -0.140991415936E+04    0.11075E-03   -0.67871E-04   765   0.831E-02
   1 F= -.14099142E+04 E0= -.14099142E+04  d E =-.243128E-11

  free  energy   TOTEN  =     -1409.91415936 eV
  energy  without entropy=    -1409.91415936  energy(sigma->0) =    -1409.91415936
```

At this charge every ion could keep its nominal one. It started from the perfect crystal's positions, slightly shaken. In 13 steps F fell by 0.82 eV, E0 ended at −1409.9142 eV, and the largest force ended at 0.047 eV/Å. Its electrons are even in number, and this run had no unpaired spins. The relaxation and the second sampling of k took 11 min of wall time on 60 CPU cores.

Its atoms are F 1 to 96, V 97 to 105, Dy 106 to 113 and Pb 114 to 120. These are the relaxed atoms nearest to the defect, and any others that moved far.

| Atom | From the defect (Å) | Offset x, y, z (Å) | Moved (Å) |
|---|---|---|---|
| Pb118 (the defect's) | 0.00 | 0.00 0.00 0.00 | 0.09 |
| F42 | 2.10 | −1.79 −0.61 −0.91 | 0.17 |
| F64 | 2.11 | 1.14 1.65 −0.64 | 0.29 |
| F66 | 2.12 | −1.05 −1.07 1.50 | 0.03 |
| F73 | 2.14 | 1.17 −1.74 0.40 | 0.13 |
| F83 | 2.15 | 0.73 −0.57 −1.94 | 0.14 |
| F77 | 2.15 | 1.04 0.59 1.79 | 0.06 |
| F54 | 2.17 | −1.35 1.54 0.72 | 0.10 |
| F59 | 2.83 | −1.16 1.48 −2.11 | 0.23 |
| F74 | 3.29 | 3.11 −0.59 −0.91 | 0.03 |
| Pb117 | 3.83 | −2.33 −0.22 −3.03 | 0.09 |
| F46 | 3.83 | −0.46 3.75 −0.66 | 0.04 |
| F94 | 3.86 | −1.39 −2.10 −2.92 | 0.05 |
| F81 | 3.88 | 0.79 −3.39 −1.71 | 0.11 |

VASP's levels round the last filled one were these, in eV.

```
 k-point     1 :       0.2300   -0.2300    0.2920
  band No.  band energies     occupation
    465      -2.3945      2.00000
    466      -2.3885      2.00000
    467      -2.3516      2.00000
    468      -2.3383      2.00000
    469      -2.3281      2.00000
    470      -2.3097      2.00000
    471       0.4405      0.00000
    472       0.4960      0.00000
    473       0.5343      0.00000
    474       0.5945      0.00000
    475       0.6385      0.00000
    476       0.6467      0.00000
```

The mean potential at the atoms differs from the perfect cell's so that −0.051 eV is added to each, and the perfect cell's highest filled level, −2.440 eV, is taken away. The shares are from VASP's projections on the atoms.

| Band | Level (eV) | Filling | Atoms spanned | Largest shares |
|---|---|---|---|---|
| 470 | 0.08 | 1.00 | 3.2 | F53 47%, F21 30%, F62 5% |
| 471 | 2.83 | 0.00 | 1.7 | V104 76%, F72 5%, F82 4% |

VASP's potentials at the atoms were these, in eV.

```
       1 -83.1542       2 -81.9153       3 -83.4515       4 -82.6683       5 -83.0298
       6 -83.1256       7 -82.5447       8 -83.7239       9 -82.6946      10 -82.8831
      11 -83.4468      12 -83.3775      13 -83.2745      14 -82.9839      15 -83.3476
      16 -83.8350      17 -82.9986      18 -83.7918      19 -82.7756      20 -83.9345
      21 -82.0324      22 -83.1110      23 -83.2593      24 -83.0324      25 -82.8720
      26 -83.8088      27 -82.7434      28 -82.6952      29 -82.9638      30 -82.6948
      31 -83.7513      32 -83.0047      33 -83.1155      34 -81.9169      35 -83.4813
      36 -82.9477      37 -83.1921      38 -83.1043      39 -82.5708      40 -83.6999
      41 -82.9294      42 -83.4162      43 -83.5049      44 -83.3156      45 -83.2465
      46 -83.0062      47 -83.3378      48 -83.7886      49 -83.3341      50 -83.7604
      51 -82.9407      52 -83.8969      53 -82.0477      54 -83.4335      55 -83.2643
      56 -82.9615      57 -83.0645      58 -83.7895      59 -82.8383      60 -82.7407
      61 -83.0305      62 -82.6768      63 -83.6669      64 -83.2336      65 -83.2116
      66 -82.8051      67 -83.5503      68 -82.6952      69 -83.1418      70 -83.1984
      71 -82.6306      72 -83.9257      73 -83.2957      74 -83.0715      75 -83.4896
      76 -83.5961      77 -83.5404      78 -83.1343      79 -83.6096      80 -83.9412
      81 -83.1360      82 -84.0269      83 -83.1890      84 -84.2973      85 -82.1004
      86 -83.3032      87 -83.3564      88 -83.0205      89 -82.9302      90 -83.8596
      91 -82.7900      92 -82.7441      93 -83.0133      94 -82.7104      95 -83.6642
      96 -82.9231      97 -61.1716      98 -61.3474      99 -60.7272     100 -61.1702
     101 -61.3124     102 -60.7740     103 -61.2446     104 -61.5267     105 -60.7793
     106 -40.6814     107 -40.6372     108 -40.5371     109 -40.6794     110 -40.6515
     111 -40.4884     112 -40.8311     113 -40.6414     114-102.7879     115-102.4851
     116-102.8691     117-102.5396     118-103.0145     119-102.8535     120-102.6076
```

The point-charge model gives +0.205 eV for the images. Beyond 4.89 Å the 75 far atoms' potentials differ from the model's by −0.040 V, with a scatter of 0.065 V. So E_corr = 0.205 − (+1)(−0.040) = +0.245 eV.

E_defect − E_perfect = −1409.9142 − (−1395.0920) = −14.822 eV.

With the second sampling of k the same atoms gave this.

```
   1 F= -.14099209E+04 E0= -.14099209E+04  d E =-.225046E-60
```

There the difference is −1409.9209 − (−1395.0995) = −14.821 eV. The error bar is √(0.001² + 0.065² + 0.001²), which is rounded to 0.07 eV.

Against the pure elements, with E_F = 0, E_f = −14.822 + (0.245) + (−31.730) − (−55.900) + (+1)(−3.512) = 6.08 ± 0.07 eV. It becomes 6.08 + (−18.15) − (−10.08) = −1.99 eV when F-rich and 6.08 + (−15.56) − (−6.63) = −2.85 eV when F-poor.

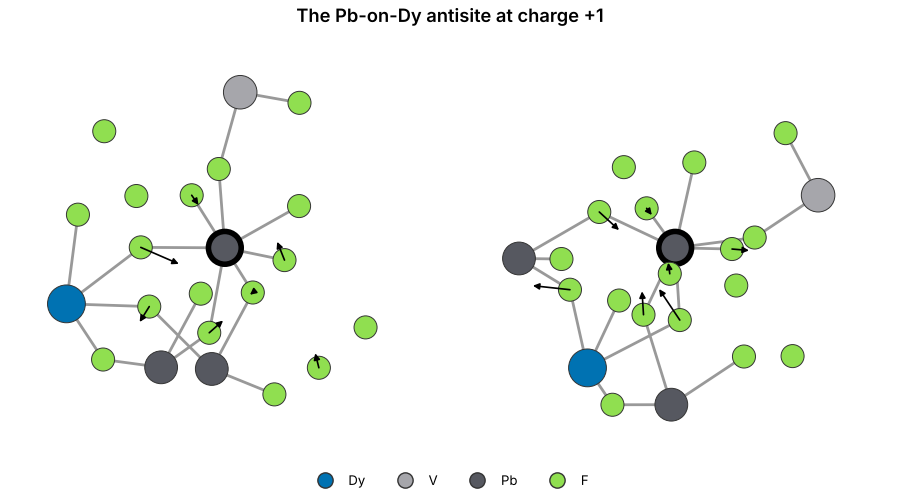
The relaxed atoms within 4.1 Å of the Pb-on-Dy antisite at charge +1, in two views. The defect's own atom has a thick black ring. An arrow starts at an atom's new place and shows the move that brought it there, 4 times enlarged, where that is over 0.1 Å.

##### Charge 0

VASP printed this energy after each step of the relaxation, in eV, and then these last iterations.

```
   1 F= -.14093587E+04 E0= -.14093587E+04  d E =-.561375E-53  mag=     1.0000
   1 F= -.14095394E+04 E0= -.14095394E+04  d E =-.140954E+04  mag=     1.0000
   2 F= -.14097247E+04 E0= -.14097247E+04  d E =-.140972E+04  mag=     1.0000
   3 F= -.14097537E+04 E0= -.14097537E+04  d E =-.140975E+04  mag=     1.0000
   4 F= -.14097708E+04 E0= -.14097708E+04  d E =-.140977E+04  mag=     1.0000
   5 F= -.14097734E+04 E0= -.14097734E+04  d E =-.140977E+04  mag=     1.0000
   6 F= -.14097759E+04 E0= -.14097759E+04  d E =-.140978E+04  mag=     1.0000
   7 F= -.14097782E+04 E0= -.14097782E+04  d E =-.140978E+04  mag=     1.0000
   8 F= -.14097793E+04 E0= -.14097793E+04  d E =-.140978E+04  mag=     1.0000
   9 F= -.14097800E+04 E0= -.14097800E+04  d E =-.140978E+04  mag=     1.0000
  10 F= -.14097588E+04 E0= -.14097588E+04  d E =-.140976E+04  mag=     1.0000
  11 F= -.14097803E+04 E0= -.14097803E+04  d E =-.140978E+04  mag=     1.0000
  12 F= -.14097731E+04 E0= -.14097731E+04  d E =-.140977E+04  mag=     1.0000
  13 F= -.14097804E+04 E0= -.14097804E+04  d E =-.140978E+04  mag=     1.0000
   1 F= -.14097810E+04 E0= -.14097810E+04  d E =-.437534E-14  mag=     1.0000

       N       E                     dE             d eps       ncg     rms          rms(c)
DAV:   1    -0.140978099990E+04   -0.14098E+04   -0.13652E-04  1200   0.240E-02    0.162E-02
DAV:   2    -0.140978100328E+04   -0.33804E-05   -0.24095E-05  1095   0.142E-02    0.918E-03
DAV:   3    -0.140978100392E+04   -0.63957E-06   -0.97945E-06   990   0.772E-03    0.960E-03
DAV:   4    -0.140978100420E+04   -0.28183E-06   -0.63345E-06   990   0.679E-03
   1 F= -.14097810E+04 E0= -.14097810E+04  d E =-.437534E-14  mag=     1.0000

  free  energy   TOTEN  =     -1409.78100420 eV
  energy  without entropy=    -1409.78100420  energy(sigma->0) =    -1409.78100420
```

It has 1 electron more than the nominal charges would give. It started from PET-OMat's structure, with the bonds round one or two ions bent to hold the extra charge, slightly shaken. In 15 steps F fell by 0.42 eV, E0 ended at −1409.7810 eV, and the largest force ended at 0.055 eV/Å. The cell's moment is 1.00 μB. The relaxation and the second sampling of k took 24 min of wall time on 60 CPU cores.

Its atoms are F 1 to 96, V 97 to 105, Dy 106 to 113 and Pb 114 to 120. These are the relaxed atoms nearest to the defect, and any others that moved far or hold much spin, with the moments that VASP found in their spheres.

| Atom | From the defect (Å) | Offset x, y, z (Å) | Moved (Å) | Moment (μB) |
|---|---|---|---|---|
| Pb118 (the defect's) | 0.00 | 0.00 0.00 0.00 | 0.05 | 0.36 |
| F66 | 2.21 | −1.08 −1.15 1.55 | 0.06 | 0.08 |
| F73 | 2.24 | 1.21 −1.84 0.45 | 0.13 | 0.05 |
| F42 | 2.25 | −2.01 −0.52 −0.86 | 0.11 | 0.07 |
| F77 | 2.27 | 1.07 0.60 1.90 | 0.05 | 0.04 |
| F54 | 2.28 | −1.40 1.60 0.81 | 0.02 | 0.05 |
| F83 | 2.29 | 0.86 −0.60 −2.03 | 0.07 | 0.08 |
| F64 | 2.39 | 1.38 1.85 −0.61 | 0.04 | 0.06 |
| F59 | 2.73 | −1.02 1.44 −2.07 | 0.15 | 0.01 |
| F74 | 3.34 | 3.16 −0.60 −0.87 | 0.02 | 0.00 |
| F94 | 3.75 | −1.36 −2.08 −2.81 | 0.06 | 0.00 |
| Pb117 | 3.78 | −2.35 −0.22 −2.95 | 0.05 | 0.00 |
| F46 | 3.83 | −0.42 3.76 −0.62 | 0.02 | 0.00 |
| F81 | 3.93 | 0.85 −3.45 −1.68 | 0.06 | 0.00 |

These pairs are much closer than any of their kind in the perfect crystal: Pb–Pb at 3.78 Å.

VASP's levels round the last filled one were these, in eV.

```
 spin component 1
 k-point     1 :       0.2300   -0.2300    0.2920
  band No.  band energies     occupation
    466      -2.3930      1.00000
    467      -2.3774      1.00000
    468      -2.3662      1.00000
    469      -2.3587      1.00000
    470      -2.3417      1.00000
    471      -0.4976      1.00000
    472       0.5132      0.00000
    473       0.5700      0.00000
    474       0.5862      0.00000
    475       0.6088      0.00000
    476       0.6325      0.00000
    477       0.6428      0.00000
 spin component 2
 k-point     1 :       0.2300   -0.2300    0.2920
  band No.  band energies     occupation
    465      -2.3937      1.00000
    466      -2.3900      1.00000
    467      -2.3752      1.00000
    468      -2.3611      1.00000
    469      -2.3533      1.00000
    470      -2.3380      1.00000
    471       0.0129      0.00000
    472       0.5161      0.00000
    473       0.5728      0.00000
    474       0.5896      0.00000
    475       0.6116      0.00000
    476       0.6352      0.00000
```

The mean potential at the atoms differs from the perfect cell's so that −0.080 eV is added to each, and the perfect cell's highest filled level, −2.440 eV, is taken away. The shares are from VASP's projections on the atoms.

| Spin | Band | Level (eV) | Filling | Atoms spanned | Largest shares |
|---|---|---|---|---|---|
| up | 471 | 1.86 | 1.00 | 5.9 | Pb118 38%, F83 8%, F42 7% |
| up | 472 | 2.87 | 0.00 | 4.1 | V98 37%, V104 25%, V101 20% |
| down | 470 | 0.02 | 1.00 | 4.2 | F85 42%, F53 22%, F21 6% |
| down | 471 | 2.37 | 0.00 | 6.3 | Pb118 37%, F66 7%, F83 7% |

E_defect − E_perfect = −1409.7810 − (−1395.0920) = −14.689 eV.

With the second sampling of k the same atoms gave this.

```
   1 F= -.14097844E+04 E0= -.14097844E+04  d E =-.183966E-12  mag=     1.0000
```

There the difference is −1409.7844 − (−1395.0995) = −14.685 eV. The error bar is √(0.004² + 0.001²), which is rounded to 0.01 eV.

Against the pure elements, with E_F = 0, E_f = −14.689 + (−31.730) − (−55.900) = 9.48 ± 0.01 eV. It becomes 9.48 + (−18.15) − (−10.08) = 1.41 eV when F-rich and 9.48 + (−15.56) − (−6.63) = 0.55 eV when F-poor.

##### Charge −1, started with one Pb reduced by two

VASP printed this energy after each step of the relaxation, in eV, and then these last iterations.

```
   1 F= -.14049896E+04 E0= -.14049896E+04  d E =-.131215E-16
   1 F= -.14096228E+04 E0= -.14096228E+04  d E =-.140962E+04
   2 F= -.14097140E+04 E0= -.14097140E+04  d E =-.140971E+04
   3 F= -.14101344E+04 E0= -.14101344E+04  d E =-.141013E+04
   4 F= -.14100788E+04 E0= -.14100788E+04  d E =-.141008E+04
   5 F= -.14102088E+04 E0= -.14102088E+04  d E =-.141021E+04
   6 F= -.14102212E+04 E0= -.14102212E+04  d E =-.141022E+04
   7 F= -.14102407E+04 E0= -.14102407E+04  d E =-.141024E+04
   8 F= -.14102618E+04 E0= -.14102618E+04  d E =-.141026E+04
   9 F= -.14102749E+04 E0= -.14102749E+04  d E =-.141027E+04
  10 F= -.14102838E+04 E0= -.14102838E+04  d E =-.141028E+04
  11 F= -.14102911E+04 E0= -.14102911E+04  d E =-.141029E+04
  12 F= -.14102943E+04 E0= -.14102943E+04  d E =-.141029E+04
  13 F= -.14102979E+04 E0= -.14102979E+04  d E =-.141030E+04
  14 F= -.14103005E+04 E0= -.14103005E+04  d E =-.141030E+04
  15 F= -.14103012E+04 E0= -.14103012E+04  d E =-.141030E+04
  16 F= -.14103025E+04 E0= -.14103025E+04  d E =-.141030E+04
  17 F= -.14103038E+04 E0= -.14103038E+04  d E =-.141030E+04
   1 F= -.14103034E+04 E0= -.14103034E+04  d E =-.874988E-41

       N       E                     dE             d eps       ncg     rms          rms(c)
...
DAV:   5    -0.141030702874E+04    0.44214E-02   -0.48995E-02  1260   0.657E-01    0.335E-01
DAV:   6    -0.141030493646E+04    0.20923E-02   -0.97350E-03  1290   0.341E-01    0.200E-01
DAV:   7    -0.141030424114E+04    0.69532E-03   -0.32677E-03  1185   0.172E-01    0.144E-01
DAV:   8    -0.141030373663E+04    0.50451E-03   -0.80818E-04   750   0.122E-01    0.910E-02
DAV:   9    -0.141030338506E+04    0.35157E-03   -0.98632E-04   870   0.150E-01    0.424E-02
DAV:  10    -0.141030339325E+04   -0.81934E-05   -0.14387E-03  1050   0.134E-01
   1 F= -.14103034E+04 E0= -.14103034E+04  d E =-.874988E-41

  free  energy   TOTEN  =     -1410.30339325 eV
  energy  without entropy=    -1410.30339325  energy(sigma->0) =    -1410.30339325
```

It has 2 electrons more than the nominal charges would give. It started from the atoms of charge 0, with that cation's neighbours pushed out. In 19 steps F fell by 5.31 eV, E0 ended at −1410.3034 eV, and the largest force ended at 0.053 eV/Å. Its electrons are even in number, and this run had no unpaired spins. The relaxation and the second sampling of k took 25 min of wall time on 60 CPU cores.

Its atoms are F 1 to 96, V 97 to 105, Dy 106 to 113 and Pb 114 to 120. These are the relaxed atoms nearest to the defect, and any others that moved far.

| Atom | From the defect (Å) | Offset x, y, z (Å) | Moved (Å) |
|---|---|---|---|
| Pb118 (the defect's) | 0.00 | 0.00 0.00 0.00 | 0.24 |
| F66 | 2.31 | −1.10 −1.16 1.66 | 0.26 |
| F73 | 2.36 | 1.36 −1.79 0.72 | 0.31 |
| F77 | 2.41 | 1.08 0.72 2.03 | 0.07 |
| F54 | 2.44 | −1.39 1.78 0.92 | 0.13 |
| F42 | 2.51 | −2.40 −0.09 −0.73 | 0.68 |
| F83 | 2.52 | 1.12 −0.60 −2.17 | 0.37 |
| F64 | 2.63 | 1.54 2.05 −0.56 | 0.13 |
| F59 | 2.76 | −0.93 1.56 −2.08 | 0.26 |
| F94 | 3.33 | −1.34 −1.82 −2.44 | 0.35 |
| F74 | 3.42 | 3.30 −0.41 −0.79 | 0.05 |
| Pb117 | 3.71 | −2.39 −0.03 −2.83 | 0.19 |
| F81 | 3.71 | 0.95 −3.27 −1.49 | 0.15 |
| F78 | 3.86 | −1.72 −3.43 −0.42 | 0.10 |
| F51 | 4.88 | −4.40 −0.38 −2.08 | 0.35 |
| F70 | 5.06 | 1.95 −1.30 −4.48 | 0.42 |
| F87 | 5.29 | 0.20 −3.15 −4.25 | 0.30 |
| F31 | 7.42 | 3.13 −2.58 −6.21 | 0.35 |

These pairs are much closer than any of their kind in the perfect crystal: Pb–Pb at 3.71 Å.

VASP's levels round the last filled one were these, in eV.

```
 k-point     1 :       0.2300   -0.2300    0.2920
  band No.  band energies     occupation
    466      -2.3724      2.00000
    467      -2.3242      2.00000
    468      -2.2870      2.00000
    469      -2.2548      2.00000
    470      -2.2487      2.00000
    471      -0.9749      2.00000
    472       0.4680      0.00000
    473       0.5206      0.00000
    474       0.5683      0.00000
    475       0.5961      0.00000
    476       0.6182      0.00000
    477       0.6258      0.00000
```

The mean potential at the atoms differs from the perfect cell's so that −0.110 eV is added to each, and the perfect cell's highest filled level, −2.440 eV, is taken away. The shares are from VASP's projections on the atoms.

| Band | Level (eV) | Filling | Atoms spanned | Largest shares |
|---|---|---|---|---|
| 471 | 1.36 | 1.00 | 5.9 | Pb118 36%, F66 12%, F83 9% |
| 472 | 2.80 | 0.00 | 1.8 | V98 74%, V101 5%, F8 5% |

VASP's potentials at the atoms were these, in eV.

```
       1 -83.1668       2 -81.9207       3 -83.6217       4 -82.5465       5 -82.9348
       6 -83.1174       7 -82.7509       8 -83.8850       9 -82.8343      10 -82.8195
      11 -83.5946      12 -83.5337      13 -83.4405      14 -82.7636      15 -83.5010
      16 -83.7439      17 -82.9844      18 -83.9250      19 -82.8168      20 -84.0620
      21 -82.1852      22 -83.0697      23 -83.3038      24 -83.1312      25 -83.0204
      26 -83.7624      27 -82.6741      28 -82.8708      29 -83.1550      30 -82.7028
      31 -83.7336      32 -82.7905      33 -83.3160      34 -81.8060      35 -83.6339
      36 -82.4195      37 -82.8762      38 -83.3481      39 -82.8065      40 -83.7854
      41 -82.8175      42 -82.8196      43 -83.6361      44 -83.4753      45 -83.3744
      46 -82.8666      47 -83.4017      48 -83.9776      49 -82.6713      50 -83.8829
      51 -82.6583      52 -83.9505      53 -82.1589      54 -82.7869      55 -83.4241
      56 -83.1738      57 -82.8677      58 -83.9782      59 -82.5876      60 -82.8876
      61 -83.1680      62 -82.5783      63 -83.6679      64 -82.7646      65 -83.2769
      66 -81.6668      67 -83.5739      68 -82.4908      69 -82.8609      70 -83.2617
      71 -82.7414      72 -83.6219      73 -82.4791      74 -82.6718      75 -83.5674
      76 -83.2331      77 -83.2770      78 -82.9182      79 -83.2518      80 -83.7649
      81 -82.9233      82 -83.6918      83 -82.4095      84 -83.6458      85 -82.0656
      86 -82.9962      87 -83.2631      88 -83.1849      89 -82.7844      90 -83.8797
      91 -82.8715      92 -82.8328      93 -83.1390      94 -82.8330      95 -83.8230
      96 -82.8544      97 -61.2049      98 -61.4666      99 -60.9236     100 -61.3436
     101 -61.3835     102 -60.9403     103 -61.2563     104 -61.2278     105 -60.8937
     106 -40.6354     107 -40.5216     108 -40.4546     109 -40.6804     110 -40.5888
     111 -40.4839     112 -40.5921     113 -40.7024     114-102.6421     115-102.5265
     116-102.6148     117-102.5518     118-101.2415     119-102.6143     120-102.4232
```

The point-charge model gives +0.205 eV for the images. Beyond 4.89 Å the 76 far atoms' potentials differ from the model's by −0.150 V, with a scatter of 0.092 V. So E_corr = 0.205 − (−1)(−0.150) = +0.055 eV.

E_defect − E_perfect = −1410.3034 − (−1395.0920) = −15.211 eV.

With the second sampling of k the same atoms gave this.

```
   1 F= -.14103032E+04 E0= -.14103032E+04  d E =-.244754E-59
```

There the difference is −1410.3032 − (−1395.0995) = −15.204 eV. The error bar is √(0.008² + 0.092² + 0.002²), which is rounded to 0.09 eV.

Against the pure elements, with E_F = 0, E_f = −15.211 + (0.055) + (−31.730) − (−55.900) + (−1)(−3.512) = 12.53 ± 0.09 eV. It becomes 12.53 + (−18.15) − (−10.08) = 4.46 eV when F-rich and 12.53 + (−15.56) − (−6.63) = 3.59 eV when F-poor.

Another start ended at nearly the same energy, in 59 min of wall time on 60 CPU cores.

```
1 F= -.14103003E+04 E0= -.14103003E+04  d E =-.539729E-14  mag=    -0.0000
```

##### Its transition levels

Its lowest states cross where E_F = (12.53 − (6.08))/2 = 3.22 eV, from +1 to −1.

#### The Pb-on-V antisite, on site V2

##### Charge +1

VASP printed this energy after each step of the relaxation, in eV, and then these last iterations.

```
   1 F= -.14109758E+04 E0= -.14109737E+04  d E =-.426997E-02  mag=     2.0000
   1 F= -.14236784E+04 E0= -.14236739E+04  d E =-.142368E+04  mag=     2.0000
   2 F= -.14254515E+04 E0= -.14254442E+04  d E =-.142545E+04  mag=     2.0000
   3 F= -.14259982E+04 E0= -.14259879E+04  d E =-.142600E+04  mag=     2.0000
   4 F= -.14253284E+04 E0= -.14253197E+04  d E =-.142533E+04  mag=     2.0000
   5 F= -.14261459E+04 E0= -.14261365E+04  d E =-.142615E+04  mag=     2.0000
   6 F= -.14259529E+04 E0= -.14259453E+04  d E =-.142595E+04  mag=     2.0000
   7 F= -.14263323E+04 E0= -.14263245E+04  d E =-.142633E+04  mag=     2.0000
   8 F= -.14262496E+04 E0= -.14262433E+04  d E =-.142625E+04  mag=     2.0000
   9 F= -.14246341E+04 E0= -.14246291E+04  d E =-.142463E+04  mag=     2.0000
  10 F= -.14261601E+04 E0= -.14261548E+04  d E =-.142616E+04  mag=     2.0000
  11 F= -.14254419E+04 E0= -.14254360E+04  d E =-.142544E+04  mag=     1.9999
  12 F= -.14262902E+04 E0= -.14262844E+04  d E =-.142629E+04  mag=     2.0000
   1 F= -.14263299E+04 E0= -.14263245E+04  d E =-.109376E-01  mag=     2.0000
   1 F= -.14263275E+04 E0= -.14263222E+04  d E =-.105939E-01  mag=     2.0000
   1 F= -.14265122E+04 E0= -.14265065E+04  d E =-.142651E+04  mag=     2.0000
   2 F= -.14253161E+04 E0= -.14253107E+04  d E =-.142532E+04  mag=     2.0000
   3 F= -.14265122E+04 E0= -.14265064E+04  d E =-.142651E+04  mag=     1.9996
   4 F= -.14264698E+04 E0= -.14264643E+04  d E =-.142647E+04  mag=     2.0000
   5 F= -.14250194E+04 E0= -.14250147E+04  d E =-.142502E+04  mag=     2.0000
   6 F= -.14265087E+04 E0= -.14265037E+04  d E =-.142651E+04  mag=     2.0000
   7 F= -.14264806E+04 E0= -.14264758E+04  d E =-.142648E+04  mag=     2.0000
   8 F= -.14265857E+04 E0= -.14265809E+04  d E =-.142659E+04  mag=     2.0000
   9 F= -.14265888E+04 E0= -.14265845E+04  d E =-.142659E+04  mag=     2.0000
  10 F= -.14267303E+04 E0= -.14267259E+04  d E =-.142673E+04  mag=     2.0000
  11 F= -.14259643E+04 E0= -.14259599E+04  d E =-.142596E+04  mag=     2.0000
  12 F= -.14233154E+04 E0= -.14233115E+04  d E =-.142332E+04  mag=     2.0000
  13 F= -.14255786E+04 E0= -.14255750E+04  d E =-.142558E+04  mag=     2.0000
  14 F= -.14261184E+04 E0= -.14261160E+04  d E =-.142612E+04  mag=     2.0000
  15 F= -.14263479E+04 E0= -.14263479E+04  d E =-.142635E+04  mag=     2.0000
  16 F= -.14267406E+04 E0= -.14267406E+04  d E =-.142674E+04  mag=     2.0000
  17 F= -.14269454E+04 E0= -.14269454E+04  d E =-.142695E+04  mag=     2.0000
  18 F= -.14270188E+04 E0= -.14270188E+04  d E =-.142702E+04  mag=     2.0000
  19 F= -.14270612E+04 E0= -.14270612E+04  d E =-.142706E+04  mag=     2.0000
  20 F= -.14270952E+04 E0= -.14270952E+04  d E =-.142710E+04  mag=     2.0000
  21 F= -.14271139E+04 E0= -.14271139E+04  d E =-.142711E+04  mag=     2.0000
  22 F= -.14271216E+04 E0= -.14271216E+04  d E =-.142712E+04  mag=     2.0000
  23 F= -.14271328E+04 E0= -.14271328E+04  d E =-.142713E+04  mag=     2.0000
  24 F= -.14271405E+04 E0= -.14271405E+04  d E =-.142714E+04  mag=     2.0000
  25 F= -.14271451E+04 E0= -.14271451E+04  d E =-.142715E+04  mag=     2.0000
  26 F= -.14268009E+04 E0= -.14268009E+04  d E =-.142680E+04  mag=     2.0000
  27 F= -.14271454E+04 E0= -.14271454E+04  d E =-.142715E+04  mag=     2.0000
  28 F= -.14269979E+04 E0= -.14269979E+04  d E =-.142700E+04  mag=     2.0000
  29 F= -.14271409E+04 E0= -.14271409E+04  d E =-.142714E+04  mag=     2.0000
  30 F= -.14270707E+04 E0= -.14270707E+04  d E =-.142707E+04  mag=     2.0000
  31 F= -.14271387E+04 E0= -.14271387E+04  d E =-.142714E+04  mag=     2.0000
   1 F= -.14271394E+04 E0= -.14271394E+04  d E =-.175672E-14  mag=     2.0000

       N       E                     dE             d eps       ncg     rms          rms(c)
DAV:   1    -0.142713935177E+04   -0.14271E+04   -0.10494E-05  1080   0.440E-03    0.371E-03
DAV:   2    -0.142713935242E+04   -0.65604E-06   -0.28209E-06  1080   0.400E-03    0.293E-03
DAV:   3    -0.142713935253E+04   -0.10902E-06   -0.10171E-06  1080   0.211E-03
   1 F= -.14271394E+04 E0= -.14271394E+04  d E =-.175672E-14  mag=     2.0000

  free  energy   TOTEN  =     -1427.13935253 eV
  energy  without entropy=    -1427.13935253  energy(sigma->0) =    -1427.13935253
```

It has 2 holes more than the nominal charges would give. It started from the perfect crystal's positions, with the bonds round one or two ions bent to hold the extra charge, slightly shaken. In 47 steps F fell by 16.16 eV, E0 ended at −1427.1393 eV, and the largest force ended at 0.391 eV/Å. The cell's moment is 2.00 μB. The last 33 of those steps, a run of their own, and the second sampling of k took 263 min of wall time on 60 CPU cores.

Its atoms are F 1 to 96, V 97 to 104, Dy 105 to 113 and Pb 114 to 120. These are the relaxed atoms nearest to the defect, and any others that moved far or hold much spin, with the moments that VASP found in their spheres.

| Atom | From the defect (Å) | Offset x, y, z (Å) | Moved (Å) | Moment (μB) |
|---|---|---|---|---|
| Pb118 (the defect's) | 0.00 | 0.00 0.00 0.00 | 0.20 | −0.01 |
| F84 | 1.97 | 0.07 0.11 1.96 | 0.49 | 0.00 |
| F77 | 2.07 | 0.07 0.04 −2.07 | 0.29 | 0.01 |
| F72 | 2.09 | −1.00 1.82 −0.20 | 0.41 | 0.00 |
| F79 | 2.09 | −1.57 −1.35 0.29 | 0.40 | 0.00 |
| F76 | 2.13 | 1.19 −1.72 −0.40 | 0.20 | 0.02 |
| F82 | 2.18 | 1.82 1.17 −0.28 | 0.48 | 0.47 |
| F88 | 3.15 | 2.27 1.52 1.56 | 0.27 | 0.45 |
| F66 | 3.49 | −1.96 −1.81 −2.25 | 0.27 | 0.00 |
| F50 | 3.62 | −3.51 0.71 −0.55 | 0.11 | 0.00 |
| F93 | 3.63 | −0.02 −2.50 2.63 | 0.14 | 0.00 |
| F37 | 3.63 | 0.06 2.83 −2.27 | 0.10 | 0.00 |
| F56 | 3.65 | −2.75 1.67 1.71 | 0.06 | 0.00 |
| F39 | 3.73 | 0.90 3.56 0.66 | 0.09 | 0.00 |
| F2 | 4.38 | 2.97 −2.02 −2.51 | 0.28 | 0.52 |
| F35 | 5.30 | 2.73 2.77 3.60 | 0.41 | 0.03 |
| Dy107 | 5.69 | 3.96 −0.45 −4.06 | 0.30 | −0.01 |
| F9 | 6.30 | 4.61 −2.54 −3.47 | 0.43 | 0.39 |
| F10 | 7.96 | −1.97 6.15 −4.66 | 0.32 | 0.01 |

These pairs are much closer than any of their kind in the perfect crystal: F–F at 1.93 Å and F–F at 1.97 Å.

VASP's levels round the last filled one were these, in eV.

```
 spin component 1
 k-point     1 :       0.2300   -0.2300    0.2920
  band No.  band energies     occupation
    465      -2.3197      1.00000
    466      -2.2989      1.00000
    467      -2.2916      1.00000
    468      -2.2277      1.00000
    469      -2.2131      1.00000
    470      -2.1748      1.00000
    471       0.5291      0.00000
    472       0.5569      0.00000
    473       0.5981      0.00000
    474       0.6241      0.00000
    475       0.6453      0.00000
    476       0.6815      0.00000
 spin component 2
 k-point     1 :       0.2300   -0.2300    0.2920
  band No.  band energies     occupation
    463      -2.3191      1.00000
    464      -2.2982      1.00000
    465      -2.2910      1.00000
    466      -2.2243      1.00000
    467      -2.1887      1.00000
    468      -2.1743      1.00000
    469      -1.3518      0.00000
    470      -0.6031      0.00000
    471       0.5285      0.00000
    472       0.5892      0.00000
    473       0.6113      0.00000
    474       0.6308      0.00000
```

The mean potential at the atoms differs from the perfect cell's so that −0.095 eV is added to each, and the perfect cell's highest filled level, −2.440 eV, is taken away. The shares are from VASP's projections on the atoms.

| Spin | Band | Level (eV) | Filling | Atoms spanned | Largest shares |
|---|---|---|---|---|---|
| up | 468 | 0.12 | 1.00 | 2.4 | F85 62%, F84 18%, F59 5% |
| up | 469 | 0.13 | 1.00 | 3.2 | F84 52%, F85 20%, F66 5% |
| up | 470 | 0.17 | 1.00 | 1.6 | F85 79%, F94 5%, F25 4% |
| up | 471 | 2.87 | 0.00 | 1.8 | V98 75%, F8 5%, F20 3% |
| down | 466 | 0.12 | 1.00 | 1.5 | F85 81%, F59 7% |
| down | 467 | 0.16 | 1.00 | 2.3 | F84 64%, F88 8%, F79 5% |
| down | 468 | 0.17 | 1.00 | 1.7 | F85 76%, F94 5%, F25 4% |
| down | 469 | 0.99 | 0.00 | 2.2 | F2 54%, F9 40% |
| down | 470 | 1.74 | 0.00 | 2.7 | F82 45%, F88 40%, V102 6% |

VASP's potentials at the atoms were these, in eV.

```
       1 -83.1422       2 -84.3093       3 -83.3970       4 -82.7861       5 -83.0390
       6 -83.2491       7 -82.6419       8 -83.7998       9 -84.2867      10 -82.8623
      11 -83.3194      12 -83.4952      13 -83.3089      14 -83.0895      15 -83.4019
      16 -83.7680      17 -83.1626      18 -83.8931      19 -82.8789      20 -83.9984
      21 -82.1655      22 -83.0944      23 -83.2947      24 -82.9544      25 -82.7810
      26 -83.8350      27 -82.8787      28 -82.6004      29 -82.8561      30 -82.6446
      31 -83.6432      32 -83.0705      33 -83.0574      34 -81.8106      35 -83.9877
      36 -82.6673      37 -82.9009      38 -82.8896      39 -83.5797      40 -83.6012
      41 -82.6001      42 -82.6647      43 -83.9853      44 -83.2641      45 -83.2670
      46 -82.8833      47 -83.2306      48 -83.7024      49 -83.0182      50 -83.7333
      51 -82.6468      52 -83.8082      53 -82.0168      54 -83.0223      55 -83.1306
      56 -82.8969      57 -82.8662      58 -83.6872      59 -82.6882      60 -83.4631
      61 -84.2375      62 -82.7837      63 -83.6389      64 -82.8636      65 -83.2523
      66 -81.9365      67 -83.4969      68 -82.6586      69 -83.0762      70 -83.0522
      71 -82.4579      72 -82.4591      73 -82.8049      74 -82.9197      75 -83.4730
      76 -82.7354      77 -83.1319      78 -82.9376      79 -82.8165      80 -83.7837
      81 -82.9983      82 -83.6934      83 -82.8294      84 -82.0704      85 -81.9023
      86 -83.2370      87 -83.3421      88 -83.7247      89 -82.9610      90 -83.7371
      91 -82.7013      92 -82.7692      93 -82.9844      94 -82.5581      95 -83.6335
      96 -83.1857      97 -61.1807      98 -61.4066      99 -60.6449     100 -61.0611
     101 -61.2886     102 -61.4070     103 -61.1403     104 -60.7226     105 -40.8727
     106 -40.5910     107 -40.8108     108 -40.5558     109 -40.5603     110 -40.4646
     111 -40.5378     112 -40.4698     113 -40.3796     114-102.8841     115-102.5227
     116-102.6681     117-102.3567     118-102.3571     119-102.7327     120-102.5192
```

F2, 4.4 Å away, lies 2.3 V from the far atoms' median, and its moment has gone from 0.00 to 0.52 μB, so it holds a carrier. So the alignment leaves out F9 and Dy107. F9, 6.3 Å away, lies 1.5 V from the far atoms' median, and its moment has gone from 0.00 to 0.39 μB, so it holds a carrier. So the alignment leaves out Pb114.

The point-charge model gives +0.205 eV for the images. Beyond 4.89 Å the 79 remaining far atoms' potentials differ from the model's by −0.034 V, with a scatter of 0.192 V. So E_corr = 0.205 − (+1)(−0.034) = +0.239 eV.

E_defect − E_perfect = −1427.1393 − (−1395.0920) = −32.047 eV.

With the second sampling of k the same atoms gave this.

```
   1 F= -.14271472E+04 E0= -.14271472E+04  d E =-.228723E-58  mag=     2.0000
```

There the difference is −1427.1472 − (−1395.0995) = −32.048 eV. The error bar is √(0.000² + 0.192² + 0.011²), which is rounded to 0.19 eV.

Against the pure elements, with E_F = 0, E_f = −32.047 + (0.239) + (−13.814) − (−55.900) + (+1)(−3.512) = 6.77 ± 0.19 eV. It becomes 6.77 + (−17.04) − (−10.08) = −0.19 eV when F-rich and 6.77 + (−12.73) − (−6.63) = 0.67 eV when F-poor.

##### Charge 0

VASP printed this energy after each step of the relaxation, in eV, and then these last iterations.

```
   1 F= -.14276726E+04 E0= -.14276676E+04  d E =-.100378E-01  mag=     1.0000
   1 F= -.14286517E+04 E0= -.14286489E+04  d E =-.142865E+04  mag=     1.0000
   2 F= -.14287111E+04 E0= -.14287102E+04  d E =-.142871E+04  mag=     0.9999
   3 F= -.14288803E+04 E0= -.14288803E+04  d E =-.142888E+04  mag=     1.0000
   4 F= -.14289902E+04 E0= -.14289902E+04  d E =-.142899E+04  mag=     1.0000
   5 F= -.14289643E+04 E0= -.14289643E+04  d E =-.142896E+04  mag=     1.0000
   6 F= -.14291168E+04 E0= -.14291168E+04  d E =-.142912E+04  mag=     1.0000
   7 F= -.14290513E+04 E0= -.14290513E+04  d E =-.142905E+04  mag=     1.0000
   8 F= -.14291904E+04 E0= -.14291904E+04  d E =-.142919E+04  mag=     1.0000
   9 F= -.14292173E+04 E0= -.14292173E+04  d E =-.142922E+04  mag=     1.0000
  10 F= -.14292498E+04 E0= -.14292498E+04  d E =-.142925E+04  mag=     1.0000
  11 F= -.14292654E+04 E0= -.14292654E+04  d E =-.142927E+04  mag=     1.0000
  12 F= -.14292805E+04 E0= -.14292805E+04  d E =-.142928E+04  mag=     1.0000
  13 F= -.14292886E+04 E0= -.14292886E+04  d E =-.142929E+04  mag=     1.0000
  14 F= -.14292898E+04 E0= -.14292898E+04  d E =-.142929E+04  mag=     1.0000
  15 F= -.14292368E+04 E0= -.14292368E+04  d E =-.142924E+04  mag=     1.0000
  16 F= -.14292914E+04 E0= -.14292914E+04  d E =-.142929E+04  mag=     1.0000
  17 F= -.14292927E+04 E0= -.14292927E+04  d E =-.142929E+04  mag=     1.0000
  18 F= -.14292941E+04 E0= -.14292941E+04  d E =-.142929E+04  mag=     1.0000
   1 F= -.14292953E+04 E0= -.14292953E+04  d E =-.161483E-19  mag=     1.0000

       N       E                     dE             d eps       ncg     rms          rms(c)
DAV:   1    -0.142929531959E+04   -0.14293E+04   -0.12870E-04  1215   0.227E-02    0.272E-02
DAV:   2    -0.142929532097E+04   -0.13754E-05   -0.36258E-05  1080   0.162E-02    0.142E-02
DAV:   3    -0.142929532233E+04   -0.13635E-05   -0.11942E-05  1080   0.816E-03    0.121E-02
DAV:   4    -0.142929532202E+04    0.31416E-06   -0.77160E-06  1080   0.758E-03
   1 F= -.14292953E+04 E0= -.14292953E+04  d E =-.161483E-19  mag=     1.0000

  free  energy   TOTEN  =     -1429.29532202 eV
  energy  without entropy=    -1429.29532202  energy(sigma->0) =    -1429.29532202
```

It has 1 hole more than the nominal charges would give. It started from PET-OMat's structure, with the bonds round one or two ions bent to hold the extra charge, slightly shaken. In 20 steps F fell by 1.62 eV, E0 ended at −1429.2953 eV, and the largest force ended at 0.047 eV/Å. The cell's moment is 1.00 μB. The relaxation and the second sampling of k took 54 min of wall time on 60 CPU cores.

Its atoms are F 1 to 96, V 97 to 104, Dy 105 to 113 and Pb 114 to 120. These are the relaxed atoms nearest to the defect, and any others that moved far or hold much spin, with the moments that VASP found in their spheres.

| Atom | From the defect (Å) | Offset x, y, z (Å) | Moved (Å) | Moment (μB) |
|---|---|---|---|---|
| Pb118 (the defect's) | 0.00 | 0.00 0.00 0.00 | 0.35 | −0.01 |
| F84 | 1.98 | −0.10 0.25 1.96 | 0.78 | 0.00 |
| F72 | 2.08 | −0.89 1.86 −0.23 | 0.50 | 0.00 |
| F77 | 2.09 | 0.00 −0.03 −2.09 | 0.16 | 0.01 |
| F79 | 2.09 | −1.53 −1.41 0.22 | 0.47 | 0.00 |
| F76 | 2.09 | 1.22 −1.67 −0.31 | 0.12 | 0.00 |
| F82 | 2.20 | 1.85 1.14 −0.36 | 0.48 | 0.51 |
| F88 | 3.06 | 2.23 1.47 1.49 | 0.33 | 0.41 |
| F50 | 3.42 | −3.31 0.60 −0.60 | 0.18 | 0.00 |
| F93 | 3.45 | 0.18 −2.43 2.45 | 0.09 | 0.00 |
| F56 | 3.59 | −2.71 1.73 1.60 | 0.10 | 0.00 |
| F66 | 3.60 | −2.01 −1.85 −2.34 | 0.14 | 0.00 |
| F37 | 3.64 | 0.13 2.77 −2.35 | 0.08 | 0.00 |
| F39 | 3.76 | 0.98 3.57 0.63 | 0.19 | 0.00 |
| F35 | 5.26 | 2.84 2.68 3.52 | 0.42 | 0.03 |
| F61 | 5.86 | 1.71 4.86 2.79 | 0.36 | 0.00 |

These pairs are much closer than any of their kind in the perfect crystal: F–F at 1.92 Å.

VASP's levels round the last filled one were these, in eV.

```
 spin component 1
 k-point     1 :       0.2300   -0.2300    0.2920
  band No.  band energies     occupation
    465      -2.3474      1.00000
    466      -2.3213      1.00000
    467      -2.3099      1.00000
    468      -2.3004      1.00000
    469      -2.2853      1.00000
    470      -2.2649      1.00000
    471       0.4460      0.00000
    472       0.5054      0.00000
    473       0.5447      0.00000
    474       0.5554      0.00000
    475       0.6055      0.00000
    476       0.6852      0.00000
 spin component 2
 k-point     1 :       0.2300   -0.2300    0.2920
  band No.  band energies     occupation
    464      -2.3419      1.00000
    465      -2.3208      1.00000
    466      -2.3098      1.00000
    467      -2.2993      1.00000
    468      -2.2831      1.00000
    469      -2.2646      1.00000
    470      -0.7098      0.00000
    471       0.4861      0.00000
    472       0.5254      0.00000
    473       0.5398      0.00000
    474       0.5533      0.00000
    475       0.6054      0.00000
```

The mean potential at the atoms differs from the perfect cell's so that −0.129 eV is added to each, and the perfect cell's highest filled level, −2.440 eV, is taken away. The shares are from VASP's projections on the atoms.

| Spin | Band | Level (eV) | Filling | Atoms spanned | Largest shares |
|---|---|---|---|---|---|
| up | 470 | 0.05 | 1.00 | 5.2 | F2 38%, F9 18%, F76 8% |
| up | 471 | 2.76 | 0.00 | 1.6 | V102 78%, F61 7%, F35 6% |
| down | 469 | 0.05 | 1.00 | 5.2 | F2 38%, F9 18%, F76 8% |
| down | 470 | 1.60 | 0.00 | 2.7 | F82 48%, F88 37%, V102 6% |

E_defect − E_perfect = −1429.2953 − (−1395.0920) = −34.203 eV.

With the second sampling of k the same atoms gave this.

```
   1 F= -.14293027E+04 E0= -.14293027E+04  d E =-.405303E-32  mag=     1.0000
```

There the difference is −1429.3027 − (−1395.0995) = −34.203 eV. The error bar is √(0.000² + 0.001²), which is rounded to 0.01 eV.

Against the pure elements, with E_F = 0, E_f = −34.203 + (−13.814) − (−55.900) = 7.88 ± 0.01 eV. It becomes 7.88 + (−17.04) − (−10.08) = 0.92 eV when F-rich and 7.88 + (−12.73) − (−6.63) = 1.79 eV when F-poor.

##### Charge −1

VASP printed this energy after each step of the relaxation, in eV, and then these last iterations.

```
   1 F= -.14230856E+04 E0= -.14230856E+04  d E =-.161073E-11
   1 F= -.14301950E+04 E0= -.14301950E+04  d E =-.143020E+04
   2 F= -.14307235E+04 E0= -.14307235E+04  d E =-.143072E+04
   3 F= -.14308343E+04 E0= -.14308343E+04  d E =-.143083E+04
   4 F= -.14308795E+04 E0= -.14308795E+04  d E =-.143088E+04
   5 F= -.14308990E+04 E0= -.14308990E+04  d E =-.143090E+04
   6 F= -.14309077E+04 E0= -.14309077E+04  d E =-.143091E+04
   7 F= -.14309154E+04 E0= -.14309154E+04  d E =-.143092E+04
   8 F= -.14309211E+04 E0= -.14309211E+04  d E =-.143092E+04
   9 F= -.14309246E+04 E0= -.14309246E+04  d E =-.143092E+04
  10 F= -.14309258E+04 E0= -.14309258E+04  d E =-.143093E+04
  11 F= -.14309269E+04 E0= -.14309269E+04  d E =-.143093E+04
   1 F= -.14309272E+04 E0= -.14309272E+04  d E =-.786009E-16

       N       E                     dE             d eps       ncg     rms          rms(c)
...
DAV:   2    -0.143094429625E+04    0.24052E-01   -0.18446E-01  1050   0.117E+00    0.709E-01
DAV:   3    -0.143093283431E+04    0.11462E-01   -0.23271E-02  1110   0.643E-01    0.463E-01
DAV:   4    -0.143092918323E+04    0.36511E-02   -0.19043E-02  1290   0.469E-01    0.260E-01
DAV:   5    -0.143092795264E+04    0.12306E-02   -0.72537E-03  1440   0.273E-01    0.119E-01
DAV:   6    -0.143092742574E+04    0.52690E-03   -0.14574E-03   930   0.161E-01    0.837E-02
DAV:   7    -0.143092723020E+04    0.19554E-03   -0.62623E-04   630   0.907E-02
   1 F= -.14309272E+04 E0= -.14309272E+04  d E =-.786009E-16

  free  energy   TOTEN  =     -1430.92723020 eV
  energy  without entropy=    -1430.92723020  energy(sigma->0) =    -1430.92723020
```

At this charge every ion could keep its nominal one. It started from the perfect crystal's positions, slightly shaken. In 13 steps F fell by 7.84 eV, E0 ended at −1430.9272 eV, and the largest force ended at 0.033 eV/Å. Its electrons are even in number, and this run had no unpaired spins. The relaxation and the second sampling of k took 12 min of wall time on 60 CPU cores.

Its atoms are F 1 to 96, V 97 to 104, Dy 105 to 113 and Pb 114 to 120. These are the relaxed atoms nearest to the defect, and any others that moved far.

| Atom | From the defect (Å) | Offset x, y, z (Å) | Moved (Å) |
|---|---|---|---|
| Pb118 (the defect's) | 0.00 | 0.00 0.00 0.00 | 0.20 |
| F84 | 1.99 | −0.09 0.09 1.99 | 0.55 |
| F82 | 2.00 | 1.67 0.91 −0.64 | 0.33 |
| F72 | 2.11 | −1.12 1.79 −0.13 | 0.48 |
| F77 | 2.12 | −0.31 −0.16 −2.09 | 0.14 |
| F79 | 2.13 | −1.64 −1.34 0.16 | 0.22 |
| F76 | 2.13 | 0.97 −1.88 −0.30 | 0.17 |
| F88 | 3.21 | 2.13 1.64 1.75 | 0.11 |
| F37 | 3.54 | −0.13 2.69 −2.29 | 0.10 |
| F93 | 3.62 | −0.10 −2.54 2.58 | 0.08 |
| F39 | 3.68 | 0.75 3.54 0.68 | 0.19 |
| F50 | 3.74 | −3.64 0.68 −0.51 | 0.02 |
| F56 | 3.76 | −2.90 1.65 1.74 | 0.06 |
| F15 | 3.82 | 3.62 −1.24 0.05 | 0.02 |

VASP's levels round the last filled one were these, in eV.

```
 k-point     1 :       0.2300   -0.2300    0.2920
  band No.  band energies     occupation
    465      -2.2369      2.00000
    466      -2.1627      2.00000
    467      -2.0018      2.00000
    468      -1.9171      2.00000
    469      -1.8970      2.00000
    470      -1.7487      2.00000
    471       0.6013      0.00000
    472       0.6240      0.00000
    473       0.6361      0.00000
    474       0.6524      0.00000
    475       0.6654      0.00000
    476       0.6695      0.00000
```

The mean potential at the atoms differs from the perfect cell's so that −0.155 eV is added to each, and the perfect cell's highest filled level, −2.440 eV, is taken away. The shares are from VASP's projections on the atoms.

| Band | Level (eV) | Filling | Atoms spanned | Largest shares |
|---|---|---|---|---|
| 466 | 0.12 | 1.00 | 8.9 | F82 25%, F84 15%, F72 10% |
| 467 | 0.28 | 1.00 | 2.3 | F84 65%, F82 11%, F72 9% |
| 468 | 0.37 | 1.00 | 2.2 | F82 64%, F84 17%, F36 5% |
| 469 | 0.39 | 1.00 | 1.8 | F84 73%, F82 7%, F79 3% |
| 470 | 0.54 | 1.00 | 1.7 | F82 77%, F88 7%, F86 3% |
| 471 | 2.89 | 0.00 | 2.7 | V98 58%, V97 14%, V101 8% |

VASP's potentials at the atoms were these, in eV.

```
       1 -83.3171       2 -81.8789       3 -83.4634       4 -82.5095       5 -82.9461
       6 -83.3123       7 -82.6095       8 -83.7853       9 -82.7962      10 -83.0035
      11 -83.4196      12 -83.3378      13 -83.3246      14 -82.9915      15 -83.3855
      16 -83.9900      17 -83.0642      18 -83.7589      19 -82.8911      20 -83.9405
      21 -82.1835      22 -83.1775      23 -83.4379      24 -82.9732      25 -83.0163
      26 -83.9546      27 -82.9155      28 -82.7535      29 -82.9614      30 -82.7570
      31 -83.8332      32 -82.9308      33 -83.2460      34 -81.7878      35 -83.3781
      36 -82.5207      37 -82.9439      38 -83.2422      39 -82.6576      40 -83.6430
      41 -82.7398      42 -82.9583      43 -83.4750      44 -83.3858      45 -83.2777
      46 -82.9386      47 -83.3002      48 -83.9825      49 -83.0243      50 -83.7105
      51 -82.8435      52 -83.9180      53 -82.2080      54 -83.1159      55 -83.4578
      56 -83.0401      57 -83.0050      58 -83.9618      59 -82.8372      60 -82.7300
      61 -82.9504      62 -82.7601      63 -83.8304      64 -82.8044      65 -83.2919
      66 -81.7912      67 -83.4121      68 -82.6014      69 -83.0211      70 -83.2922
      71 -82.6084      72 -82.1302      73 -82.8163      74 -83.0003      75 -83.4164
      76 -82.2746      77 -82.5832      78 -82.9587      79 -82.4398      80 -83.9761
      81 -83.1090      82 -81.5249      83 -82.8487      84 -81.6378      85 -82.1695
      86 -83.1591      87 -83.4314      88 -83.0206      89 -82.9976      90 -83.9721
      91 -82.9023      92 -82.7254      93 -83.0012      94 -82.7557      95 -83.8520
      96 -83.0174      97 -61.3417      98 -61.3309      99 -60.7774     100 -61.2935
     101 -61.3031     102 -60.7598     103 -61.3076     104 -60.7653     105 -40.5132
     106 -40.7173     107 -40.4972     108 -40.4889     109 -40.7048     110 -40.4802
     111 -40.5377     112 -40.7050     113 -40.3791     114-102.7377     115-102.6534
     116-102.7361     117-102.6254     118-101.7428     119-102.8097     120-102.6307
```

The point-charge model gives +0.205 eV for the images. Beyond 4.89 Å the 82 far atoms' potentials differ from the model's by −0.137 V, with a scatter of 0.053 V. So E_corr = 0.205 − (−1)(−0.137) = +0.068 eV.

E_defect − E_perfect = −1430.9272 − (−1395.0920) = −35.835 eV.

With the second sampling of k the same atoms gave this.

```
   1 F= -.14309343E+04 E0= -.14309343E+04  d E =-.336298E-27
```

There the difference is −1430.9343 − (−1395.0995) = −35.835 eV. The error bar is √(0.000² + 0.053² + 0.001²), which is rounded to 0.06 eV.

Against the pure elements, with E_F = 0, E_f = −35.835 + (0.068) + (−13.814) − (−55.900) + (−1)(−3.512) = 9.83 ± 0.06 eV. It becomes 9.83 + (−17.04) − (−10.08) = 2.87 eV when F-rich and 9.83 + (−12.73) − (−6.63) = 3.74 eV when F-poor.

##### Its transition levels

Its lowest states cross where E_F = (7.88 − (6.77))/1 = 1.12 eV, from +1 to 0 and E_F = (9.83 − (7.88))/1 = 1.95 eV, from 0 to −1.

#### The F vacancy, on site F1

##### Charge +1

VASP printed this energy after each step of the relaxation, in eV, and then these last iterations.

```
   1 F= -.13877502E+04 E0= -.13877502E+04  d E =-.282902E-14
   1 F= -.13888386E+04 E0= -.13888386E+04  d E =-.138884E+04
   2 F= -.13890938E+04 E0= -.13890938E+04  d E =-.138909E+04
   3 F= -.13891858E+04 E0= -.13891858E+04  d E =-.138919E+04
   4 F= -.13892577E+04 E0= -.13892577E+04  d E =-.138926E+04
   5 F= -.13893171E+04 E0= -.13893171E+04  d E =-.138932E+04
   6 F= -.13893779E+04 E0= -.13893779E+04  d E =-.138938E+04
   7 F= -.13894238E+04 E0= -.13894238E+04  d E =-.138942E+04
   8 F= -.13894577E+04 E0= -.13894577E+04  d E =-.138946E+04
   9 F= -.13894758E+04 E0= -.13894758E+04  d E =-.138948E+04
  10 F= -.13894969E+04 E0= -.13894969E+04  d E =-.138950E+04
  11 F= -.13895105E+04 E0= -.13895105E+04  d E =-.138951E+04
  12 F= -.13895261E+04 E0= -.13895261E+04  d E =-.138953E+04
  13 F= -.13895486E+04 E0= -.13895486E+04  d E =-.138955E+04
  14 F= -.13895944E+04 E0= -.13895944E+04  d E =-.138959E+04
  15 F= -.13896207E+04 E0= -.13896207E+04  d E =-.138962E+04
  16 F= -.13897050E+04 E0= -.13897050E+04  d E =-.138971E+04
  17 F= -.13897847E+04 E0= -.13897847E+04  d E =-.138978E+04
  18 F= -.13898352E+04 E0= -.13898352E+04  d E =-.138984E+04
  19 F= -.13898689E+04 E0= -.13898689E+04  d E =-.138987E+04
  20 F= -.13899233E+04 E0= -.13899233E+04  d E =-.138992E+04
  21 F= -.13899466E+04 E0= -.13899466E+04  d E =-.138995E+04
  22 F= -.13899600E+04 E0= -.13899600E+04  d E =-.138996E+04
  23 F= -.13899815E+04 E0= -.13899815E+04  d E =-.138998E+04
  24 F= -.13900001E+04 E0= -.13900001E+04  d E =-.139000E+04
  25 F= -.13900237E+04 E0= -.13900237E+04  d E =-.139002E+04
  26 F= -.13900503E+04 E0= -.13900503E+04  d E =-.139005E+04
  27 F= -.13900691E+04 E0= -.13900691E+04  d E =-.139007E+04
  28 F= -.13900794E+04 E0= -.13900794E+04  d E =-.139008E+04
  29 F= -.13900820E+04 E0= -.13900820E+04  d E =-.139008E+04
  30 F= -.13901053E+04 E0= -.13901053E+04  d E =-.139011E+04
  31 F= -.13901115E+04 E0= -.13901115E+04  d E =-.139011E+04
  32 F= -.13901190E+04 E0= -.13901190E+04  d E =-.139012E+04
  33 F= -.13901207E+04 E0= -.13901207E+04  d E =-.139012E+04
  34 F= -.13901240E+04 E0= -.13901240E+04  d E =-.139012E+04
  35 F= -.13901266E+04 E0= -.13901266E+04  d E =-.139013E+04
  36 F= -.13901287E+04 E0= -.13901287E+04  d E =-.139013E+04
   1 F= -.13901298E+04 E0= -.13901298E+04  d E =-.277798E-13

       N       E                     dE             d eps       ncg     rms          rms(c)
...
DAV:   2    -0.139018818436E+04    0.10182E+00   -0.58952E-01  1005   0.209E+00    0.144E+00
DAV:   3    -0.139013883593E+04    0.49348E-01   -0.10910E-01  1110   0.114E+00    0.797E-01
DAV:   4    -0.139013300372E+04    0.58322E-02   -0.78632E-02  1260   0.707E-01    0.504E-01
DAV:   5    -0.139013031369E+04    0.26900E-02   -0.18568E-02  1365   0.370E-01    0.218E-01
DAV:   6    -0.139012992524E+04    0.38845E-03   -0.68502E-03  1200   0.190E-01    0.116E-01
DAV:   7    -0.139012978893E+04    0.13631E-03   -0.91319E-04   750   0.103E-01
   1 F= -.13901298E+04 E0= -.13901298E+04  d E =-.277798E-13

  free  energy   TOTEN  =     -1390.12978893 eV
  energy  without entropy=    -1390.12978893  energy(sigma->0) =    -1390.12978893
```

At this charge every ion could keep its nominal one. It started from the perfect crystal's positions, slightly shaken. In 38 steps F fell by 2.38 eV, E0 ended at −1390.1298 eV, and the largest force ended at 0.073 eV/Å. Its electrons are even in number, and this run had no unpaired spins. The relaxation and the second sampling of k took 22 min of wall time on 60 CPU cores.

Its atoms are F 1 to 95, V 96 to 104, Dy 105 to 113 and Pb 114 to 119. These are the relaxed atoms nearest to the defect, and any others that moved far.

| Atom | From the defect (Å) | Offset x, y, z (Å) | Moved (Å) |
|---|---|---|---|
| F89 | 1.32 | −0.49 1.21 −0.21 | 1.24 |
| V102 | 2.04 | 0.32 1.59 1.22 | 0.42 |
| F79 | 2.06 | 1.13 0.09 1.72 | 2.08 |
| F29 | 2.48 | 2.14 −0.31 −1.20 | 0.22 |
| F66 | 2.50 | −1.50 −2.00 −0.03 | 0.19 |
| F86 | 2.70 | −1.10 1.07 2.22 | 0.47 |
| F31 | 2.81 | 1.73 2.17 0.43 | 0.26 |
| F91 | 2.91 | −0.86 −1.26 −2.48 | 0.09 |
| F92 | 3.09 | −2.79 −0.25 −1.30 | 0.10 |
| F11 | 3.09 | 1.13 −2.68 −1.05 | 0.11 |
| V104 | 3.42 | −2.37 −1.94 −1.52 | 0.07 |
| F53 | 3.48 | 1.11 −2.67 1.94 | 0.08 |
| F88 | 3.52 | −1.28 −1.35 2.99 | 0.05 |
| V98 | 3.62 | 2.63 −1.97 −1.52 | 0.08 |
| F69 | 3.65 | −0.15 3.26 1.62 | 0.69 |
| F30 | 3.93 | 1.33 2.05 3.08 | 1.12 |
| F73 | 6.62 | 2.06 3.47 5.25 | 0.64 |

A neighbouring F has moved into the emptied site, so the vacancy is now at that atom's old place, which needn't be an equivalent site. The distances here are measured from there.

VASP's levels round the last filled one were these, in eV.

```
 k-point     1 :       0.2300   -0.2300    0.2920
  band No.  band energies     occupation
    459      -2.4956      2.00000
    460      -2.4844      2.00000
    461      -2.4766      2.00000
    462      -2.4610      2.00000
    463      -2.4483      2.00000
    464      -2.4276      2.00000
    465       0.1273      0.00000
    466       0.1496      0.00000
    467       0.4080      0.00000
    468       0.5180      0.00000
    469       0.5668      0.00000
    470       0.5752      0.00000
```

The mean potential at the atoms differs from the perfect cell's so that +0.053 eV is added to each, and the perfect cell's highest filled level, −2.440 eV, is taken away. The shares are from VASP's projections on the atoms.

| Band | Level (eV) | Filling | Atoms spanned | Largest shares |
|---|---|---|---|---|
| 464 | 0.06 | 1.00 | 3.8 | F34 47%, F41 18%, F53 6% |
| 465 | 2.62 | 0.00 | 1.6 | V102 79%, F31 7%, F86 4% |
| 466 | 2.64 | 0.00 | 1.6 | V102 80%, F31 7%, F86 4% |

VASP's potentials at the atoms were these, in eV.

```
       1 -83.3849       2 -81.9964       3 -83.5466       4 -82.6583       5 -83.1109
       6 -83.3962       7 -82.6516       8 -83.8017       9 -82.8767      10 -82.9542
      11 -83.4930      12 -83.4614      13 -83.3337      14 -83.0651      15 -83.4214
      16 -84.0071      17 -83.2413      18 -83.8909      19 -82.9105      20 -84.0056
      21 -82.9297      22 -83.1577      23 -83.4325      24 -83.0858      25 -83.1435
      26 -84.0319      27 -82.9875      28 -82.7819      29 -83.0265      30 -83.9785
      31 -84.3725      32 -82.9675      33 -83.2736      34 -81.9687      35 -83.5214
      36 -82.6644      37 -83.0337      38 -83.3847      39 -82.7352      40 -83.7887
      41 -82.8144      42 -83.0387      43 -83.4938      44 -83.3588      45 -83.2733
      46 -83.0975      47 -83.3700      48 -84.0250      49 -83.0839      50 -83.7962
      51 -82.9577      52 -83.9790      53 -82.1876      54 -83.1823      55 -83.4744
      56 -83.0540      57 -83.4455      58 -84.0349      59 -82.9166      60 -82.8259
      61 -83.0116      62 -82.6972      63 -83.9872      64 -83.0196      65 -81.9986
      66 -83.5218      67 -82.7502      68 -83.1130      69 -84.4007      70 -82.6816
      71 -83.7514      72 -82.7577      73 -83.4138      74 -83.5242      75 -83.3852
      76 -83.2777      77 -83.0211      78 -83.3501      79 -84.4361      80 -83.2137
      81 -83.7819      82 -83.4639      83 -83.9453      84 -82.2214      85 -83.1648
      86 -84.0210      87 -83.0150      88 -82.9356      89 -84.8704      90 -83.3454
      91 -82.7721      92 -83.0506      93 -82.7875      94 -83.8432      95 -82.8591
      96 -61.4088      97 -61.4222      98 -60.8403      99 -61.3864     100 -61.3476
     101 -60.8488     102 -61.8645     103 -61.3507     104 -60.8405     105 -40.6592
     106 -41.1054     107 -40.6063     108 -40.7570     109 -40.8027     110 -40.5647
     111 -40.6927     112 -40.8209     113 -40.6633     114-102.8319     115-102.5639
     116-102.7787     117-102.6580     118-102.8080     119-103.1925
```

The point-charge model gives +0.205 eV for the images. Beyond 4.89 Å the 85 far atoms' potentials differ from the model's by +0.100 V, with a scatter of 0.160 V. So E_corr = 0.205 − (+1)(0.100) = +0.105 eV.

E_defect − E_perfect = −1390.1298 − (−1395.0920) = 4.962 eV.

With the second sampling of k the same atoms gave this.

```
   1 F= -.13901366E+04 E0= -.13901366E+04  d E =-.454786E-60
```

There the difference is −1390.1366 − (−1395.0995) = 4.963 eV. The error bar is √(0.001² + 0.160² + 0.001²), which is rounded to 0.16 eV.

Against the pure elements, with E_F = 0, E_f = 4.962 + (0.105) + (−2.857) + (+1)(−3.512) = −1.30 ± 0.16 eV. It becomes −1.30 + (0.02) = −1.28 eV when F-rich and −1.30 + (−0.85) = −2.15 eV when F-poor.

##### Charge 0

VASP printed this energy after each step of the relaxation, in eV, and then these last iterations.

```
   1 F= -.13889589E+04 E0= -.13889554E+04  d E =-.693898E-02  mag=     1.0000
   1 F= -.13887401E+04 E0= -.13887357E+04  d E =-.138874E+04  mag=     1.0000
   2 F= -.13893612E+04 E0= -.13893558E+04  d E =-.138936E+04  mag=     1.0000
   3 F= -.13878271E+04 E0= -.13878221E+04  d E =-.138783E+04  mag=     1.0000
   4 F= -.13894879E+04 E0= -.13894839E+04  d E =-.138949E+04  mag=     1.0000
   5 F= -.13887360E+04 E0= -.13887327E+04  d E =-.138874E+04  mag=     1.0000
   6 F= -.13895076E+04 E0= -.13895036E+04  d E =-.138951E+04  mag=     1.0000
   7 F= -.13892417E+04 E0= -.13892372E+04  d E =-.138924E+04  mag=     1.0000
   8 F= -.13895828E+04 E0= -.13895789E+04  d E =-.138958E+04  mag=     1.0000
   9 F= -.13895873E+04 E0= -.13895828E+04  d E =-.138959E+04  mag=     1.0000
  10 F= -.13891566E+04 E0= -.13891516E+04  d E =-.138916E+04  mag=     1.0000
  11 F= -.13895475E+04 E0= -.13895430E+04  d E =-.138955E+04  mag=     1.0000
  12 F= -.13895948E+04 E0= -.13895900E+04  d E =-.138959E+04  mag=     1.0000
  13 F= -.13895582E+04 E0= -.13895534E+04  d E =-.138956E+04  mag=     1.0000
   1 F= -.13895883E+04 E0= -.13895841E+04  d E =-.847782E-02  mag=     1.0000
   1 F= -.13895871E+04 E0= -.13895829E+04  d E =-.833940E-02  mag=     1.0000
   1 F= -.13896836E+04 E0= -.13896792E+04  d E =-.138968E+04  mag=     1.0000
   2 F= -.13893621E+04 E0= -.13893569E+04  d E =-.138936E+04  mag=     1.0000
   3 F= -.13893606E+04 E0= -.13893565E+04  d E =-.138936E+04  mag=     1.0000
   4 F= -.13895172E+04 E0= -.13895123E+04  d E =-.138952E+04  mag=     1.0000
   5 F= -.13892013E+04 E0= -.13891963E+04  d E =-.138920E+04  mag=     1.0000
   6 F= -.13881423E+04 E0= -.13881422E+04  d E =-.138814E+04  mag=     1.0000
   7 F= -.13894442E+04 E0= -.13894409E+04  d E =-.138944E+04  mag=     1.0000
   8 F= -.13894526E+04 E0= -.13894492E+04  d E =-.138945E+04  mag=     1.0000
   9 F= -.13894565E+04 E0= -.13894530E+04  d E =-.138946E+04  mag=     1.0000
  10 F= -.13895434E+04 E0= -.13895399E+04  d E =-.138954E+04  mag=     1.0000
  11 F= -.13895158E+04 E0= -.13895122E+04  d E =-.138952E+04  mag=     1.0000
  12 F= -.13881540E+04 E0= -.13881500E+04  d E =-.138815E+04  mag=     1.0000
   1 F= -.13895312E+04 E0= -.13895278E+04  d E =-.687333E-02  mag=     1.0000
   1 F= -.13897023E+04 E0= -.13896982E+04  d E =-.816074E-02  mag=     1.0000

       N       E                     dE             d eps       ncg     rms          rms(c)
DAV:   1    -0.138970987707E+04   -0.13897E+04   -0.64797E-02  2325   0.296E-01    0.317E+00
DAV:   2    -0.138970487488E+04    0.50022E-02   -0.34380E-03  1290   0.121E-01    0.256E+00
DAV:   3    -0.138970267077E+04    0.22041E-02   -0.12246E-03  1185   0.701E-02    0.144E+00
DAV:   4    -0.138970227662E+04    0.39415E-03   -0.96745E-04  1170   0.564E-02
   1 F= -.13897023E+04 E0= -.13896982E+04  d E =-.816074E-02  mag=     1.0000

  free  energy   TOTEN  =     -1389.70227662 eV
  energy  without entropy=    -1389.69411588  energy(sigma->0) =    -1389.69819625
```

It has 1 electron more than the nominal charges would give. It started from PET-OMat's structure, with the bonds round one or two ions bent to hold the extra charge, slightly shaken. In 30 steps F fell by 0.74 eV, E0 ended at −1389.6982 eV, and the largest force ended at 0.935 eV/Å. The relaxation hadn't ended, with about 0.16 eV still to gain, so the energy is an upper bound. The cell's moment is 1.00 μB. The last 15 of those steps, a run of their own, and the second sampling of k took 160 min of wall time on 60 CPU cores.

Its atoms are F 1 to 95, V 96 to 104, Dy 105 to 113 and Pb 114 to 119. These are the relaxed atoms nearest to the defect, and any others that moved far or hold much spin, with the moments that VASP found in their spheres.

| Atom | From the defect (Å) | Offset x, y, z (Å) | Moved (Å) | Moment (μB) |
|---|---|---|---|---|
| F89 | 1.34 | −0.38 1.27 −0.22 | 1.23 | −0.03 |
| V102 | 2.10 | 0.36 1.63 1.27 | 0.49 | 0.70 |
| F79 | 2.19 | 1.17 0.10 1.84 | 2.20 | 0.01 |
| F66 | 2.52 | −1.50 −2.03 −0.02 | 0.16 | 0.00 |
| F29 | 2.62 | 2.28 −0.40 −1.22 | 0.12 | 0.00 |
| F86 | 2.70 | −1.13 1.05 2.21 | 0.43 | 0.01 |
| F91 | 2.90 | −0.82 −1.29 −2.47 | 0.06 | 0.00 |
| F31 | 2.95 | 1.80 2.28 0.53 | 0.42 | 0.01 |
| F92 | 3.06 | −2.76 −0.26 −1.29 | 0.08 | 0.00 |
| F11 | 3.16 | 1.20 −2.74 −1.01 | 0.13 | 0.00 |
| V104 | 3.41 | −2.36 −1.94 −1.51 | 0.07 | 0.00 |
| F88 | 3.54 | −1.26 −1.38 3.01 | 0.02 | 0.00 |
| F53 | 3.55 | 1.10 −2.74 1.98 | 0.09 | 0.00 |
| V98 | 3.73 | 2.69 −2.07 −1.53 | 0.07 | 0.00 |
| F69 | 3.77 | −0.11 3.31 1.80 | 0.59 | −0.01 |
| F30 | 4.07 | 1.44 2.08 3.18 | 0.97 | 0.00 |
| V97 | 5.07 | 2.52 2.01 −3.91 | 0.06 | 0.18 |
| F73 | 6.70 | 1.97 3.56 5.33 | 0.49 | 0.00 |

A neighbouring F has moved into the emptied site, so the vacancy is now at that atom's old place, which needn't be an equivalent site. The distances here are measured from there.

VASP's levels round the last filled one were these, in eV.

```
 spin component 1
 k-point     1 :       0.2300   -0.2300    0.2920
  band No.  band energies     occupation
    460      -2.5401      1.00000
    461      -2.5206      1.00000
    462      -2.5052      1.00000
    463      -2.4806      1.00000
    464      -2.4570      1.00000
    465       0.4315      0.78960
    466       0.4543      0.21040
    467       0.5369      0.00000
    468       0.5552      0.00000
    469       0.6007      0.00000
    470       0.6145      0.00000
    471       0.6330      0.00000
 spin component 2
 k-point     1 :       0.2300   -0.2300    0.2920
  band No.  band energies     occupation
    459      -2.5463      1.00000
    460      -2.5403      1.00000
    461      -2.5204      1.00000
    462      -2.5047      1.00000
    463      -2.4807      1.00000
    464      -2.4572      1.00000
    465       0.5652      0.00000
    466       0.6513      0.00000
    467       0.6648      0.00000
    468       0.6825      0.00000
    469       0.7003      0.00000
    470       0.7201      0.00000
```

The mean potential at the atoms differs from the perfect cell's so that +0.004 eV is added to each, and the perfect cell's highest filled level, −2.440 eV, is taken away. The shares are from VASP's projections on the atoms.

| Spin | Band | Level (eV) | Filling | Atoms spanned | Largest shares |
|---|---|---|---|---|---|
| up | 465 | 2.88 | 0.79 | 1.8 | V102 73%, F31 8%, V96 5% |
| up | 466 | 2.90 | 0.21 | 2.3 | V97 65%, V103 11%, F8 5% |
| down | 464 | −0.01 | 1.00 | 3.9 | F34 45%, F41 22%, F12 5% |
| down | 465 | 3.01 | 0.00 | 1.6 | V99 79%, F48 7%, F58 7% |

Some of these orbitals are only partly filled, so a further distortion or another spin state could lower the energy.

E_defect − E_perfect = −1389.6982 − (−1395.0920) = 5.394 eV.

With the second sampling of k the same atoms gave this.

```
   1 F= -.13897035E+04 E0= -.13896986E+04  d E =-.985311E-02  mag=     1.0000
```

There the difference is −1389.6986 − (−1395.0995) = 5.401 eV. The error bar is √(0.007² + 0.158²), which is rounded to 0.16 eV.

Against the pure elements, with E_F = 0, E_f = 5.394 + (−2.857) = 2.54 ± 0.16 eV. It becomes 2.54 + (0.02) = 2.56 eV when F-rich and 2.54 + (−0.85) = 1.69 eV when F-poor.

##### Charge −1

VASP printed this energy after each step of the relaxation, in eV, and then these last iterations.

```
   1 F= -.13861060E+04 E0= -.13861011E+04  d E =-.984742E-02  mag=     1.6586
   1 F= -.13878131E+04 E0= -.13878051E+04  d E =-.138781E+04  mag=     1.2958
   2 F= -.13874523E+04 E0= -.13874420E+04  d E =-.138745E+04  mag=     0.8735
   3 F= -.13880914E+04 E0= -.13880822E+04  d E =-.138809E+04  mag=     1.1567
   4 F= -.13879969E+04 E0= -.13879868E+04  d E =-.138800E+04  mag=     0.8532
   5 F= -.13871428E+04 E0= -.13871339E+04  d E =-.138714E+04  mag=     0.5537
   6 F= -.13851386E+04 E0= -.13851306E+04  d E =-.138514E+04  mag=     0.3430
   7 F= -.13871379E+04 E0= -.13871290E+04  d E =-.138714E+04  mag=     0.4434
   8 F= -.13869918E+04 E0= -.13869834E+04  d E =-.138699E+04  mag=     0.3296
   9 F= -.13876501E+04 E0= -.13876412E+04  d E =-.138765E+04  mag=     0.4106
  10 F= -.13877861E+04 E0= -.13877765E+04  d E =-.138779E+04  mag=     0.4012
  11 F= -.13827657E+04 E0= -.13827559E+04  d E =-.138277E+04  mag=     0.4319
   1 F= -.13866134E+04 E0= -.13866068E+04  d E =-.131543E-01  mag=     0.2132
   1 F= -.13878737E+04 E0= -.13878683E+04  d E =-.138787E+04  mag=     0.2013
   2 F= -.13881412E+04 E0= -.13881360E+04  d E =-.138814E+04  mag=     0.1438
   3 F= -.13883138E+04 E0= -.13883082E+04  d E =-.138831E+04  mag=     0.1849
   4 F= -.13883987E+04 E0= -.13883933E+04  d E =-.138840E+04  mag=     0.1821
   5 F= -.13845321E+04 E0= -.13845263E+04  d E =-.138453E+04  mag=     0.2747
   6 F= -.13881903E+04 E0= -.13881845E+04  d E =-.138819E+04  mag=     0.1981
   7 F= -.13884451E+04 E0= -.13884393E+04  d E =-.138845E+04  mag=     0.1969
   8 F= -.13884275E+04 E0= -.13884210E+04  d E =-.138843E+04  mag=     0.2451
   9 F= -.13878839E+04 E0= -.13878764E+04  d E =-.138788E+04  mag=     0.4044
  10 F= -.13884476E+04 E0= -.13884407E+04  d E =-.138845E+04  mag=     0.2991
  11 F= -.13883392E+04 E0= -.13883318E+04  d E =-.138834E+04  mag=     0.3385
  12 F= -.13884918E+04 E0= -.13884847E+04  d E =-.138849E+04  mag=     0.3140
  13 F= -.13885057E+04 E0= -.13884984E+04  d E =-.138851E+04  mag=     0.3293
  14 F= -.13882576E+04 E0= -.13882497E+04  d E =-.138826E+04  mag=     0.4488
   1 F= -.13885175E+04 E0= -.13885103E+04  d E =-.144265E-01  mag=     0.3415

       N       E                     dE             d eps       ncg     rms          rms(c)
DAV:   1    -0.138851947355E+04   -0.13885E+04   -0.82772E-03  1425   0.155E-01    0.342E+00
DAV:   2    -0.138851605718E+04    0.34164E-02   -0.10201E-02  1260   0.121E-01    0.896E-01
DAV:   3    -0.138851754094E+04   -0.14838E-02   -0.26406E-03  1215   0.957E-02
   1 F= -.13885175E+04 E0= -.13885103E+04  d E =-.144265E-01  mag=     0.3415

  free  energy   TOTEN  =     -1388.51754094 eV
  energy  without entropy=    -1388.50311440  energy(sigma->0) =    -1388.51032767
```

It started from the perfect crystal's positions, with the bonds round one or two ions bent to hold the extra charge, slightly shaken. In 28 steps F fell by 2.41 eV, E0 ended at −1388.5103 eV, and the largest force ended at 0.460 eV/Å. The relaxation hadn't ended, with about 0.10 eV still to gain, so the energy is an upper bound. The cell's moment is 0.36 μB. The last 16 of those steps, a run of their own, took 181 min of wall time on 60 CPU cores.

Its atoms are F 1 to 95, V 96 to 104, Dy 105 to 113 and Pb 114 to 119. These are the relaxed atoms nearest to the defect, and any others that moved far or hold much spin, with the moments that VASP found in their spheres.

| Atom | From the defect (Å) | Offset x, y, z (Å) | Moved (Å) | Moment (μB) |
|---|---|---|---|---|
| F30 | 1.85 | 0.55 1.45 1.01 | 0.94 | 0.00 |
| F86 | 2.12 | −2.04 0.54 −0.14 | 0.42 | 0.01 |
| F31 | 2.28 | 0.52 1.40 −1.72 | 0.26 | −0.03 |
| V102 | 2.33 | −1.18 1.33 −1.50 | 0.47 | 0.70 |
| Dy106 | 2.39 | 1.72 −0.26 1.63 | 0.14 | 0.00 |
| F27 | 2.71 | 0.21 −1.75 2.06 | 0.21 | 0.00 |
| F23 | 2.75 | 2.69 0.54 −0.26 | 0.12 | 0.00 |
| F79 | 2.86 | −1.36 −0.10 −2.51 | 0.55 | 0.01 |
| F88 | 2.98 | −2.23 −1.84 0.70 | 0.04 | 0.00 |
| F53 | 3.03 | 0.10 −3.01 −0.36 | 0.10 | 0.00 |
| F69 | 3.12 | −1.06 2.91 −0.36 | 0.54 | 0.01 |
| F80 | 3.13 | −1.69 0.64 2.56 | 0.20 | 0.00 |
| F25 | 3.49 | 2.89 −1.84 0.68 | 0.07 | 0.00 |
| F14 | 3.67 | 0.80 0.48 3.55 | 0.01 | 0.00 |
| F89 | 4.01 | −2.23 2.29 −2.42 | 0.50 | −0.01 |
| F21 | 4.24 | 1.69 3.89 −0.21 | 0.40 | 0.00 |
| F73 | 4.45 | 0.99 3.07 3.06 | 0.51 | 0.00 |
| V96 | 4.48 | 4.17 0.94 −1.32 | 0.04 | 0.21 |
| V99 | 6.21 | −6.01 0.86 −1.32 | 0.11 | 0.28 |
| V97 | 6.64 | 1.52 1.62 −6.25 | 0.03 | −0.31 |
| V103 | 7.38 | −3.58 1.61 −6.26 | 0.02 | −0.20 |
| V100 | 8.40 | 0.14 −5.65 −6.21 | 0.08 | −0.36 |

VASP's levels round the last filled one were these, in eV.

```
 spin component 1
 k-point     1 :       0.2300   -0.2300    0.2920
  band No.  band energies     occupation
    460      -2.5710      1.00000
    461      -2.5501      1.00000
    462      -2.5406      1.00000
    463      -2.5029      1.00000
    464      -2.4570      1.00000
    465       0.5395      0.82158
    466       0.5614      0.26556
    467       0.5713      0.09252
    468       0.8663      0.00000
    469       0.8854      0.00000
    470       0.9076      0.00000
    471       0.9316      0.00000
 spin component 2
 k-point     1 :       0.2300   -0.2300    0.2920
  band No.  band energies     occupation
    460      -2.5706      1.00000
    461      -2.5484      1.00000
    462      -2.5387      1.00000
    463      -2.5005      1.00000
    464      -2.4558      1.00000
    465       0.5397      0.81954
    466       0.5973      0.00079
    467       0.6216      0.00000
    468       0.8925      0.00000
    469       0.9133      0.00000
    470       0.9543      0.00000
    471       0.9759      0.00000
```

The mean potential at the atoms differs from the perfect cell's so that −0.070 eV is added to each, and the perfect cell's highest filled level, −2.440 eV, is taken away. The shares are from VASP's projections on the atoms.

| Spin | Band | Level (eV) | Filling | Atoms spanned | Largest shares |
|---|---|---|---|---|---|
| up | 465 | 2.91 | 0.82 | 2.1 | V102 68%, V99 12%, F79 7% |
| up | 466 | 2.93 | 0.27 | 3.5 | V96 44%, V99 30%, V102 6% |
| down | 465 | 2.91 | 0.82 | 4.2 | V100 34%, V97 29%, V103 18% |
| down | 466 | 2.97 | 0.00 | 3.9 | V97 36%, V100 34%, V103 9% |

The orbital that holds the electron, or part of it, spans 3.5 atoms and lies near the conduction band's edge, so the electron has gone to the band. From this start the defect doesn't localise that carrier, so this isn't counted as a charge state of its own. The carrier is taken as free, which leaves out any weaker binding.

##### Its transition levels

Its lowest states cross where E_F = (2.54 − (−1.30))/1 = 3.84 eV, from +1 to 0.

#### The F interstitial, from void 5

##### Charge 0

VASP printed this energy after each step of the relaxation, in eV, and then these last iterations.

```
   1 F= -.13963626E+04 E0= -.13963604E+04  d E =-.443986E-02  mag=     1.0000
   1 F= -.13968057E+04 E0= -.13968057E+04  d E =-.139681E+04  mag=     1.0000
   2 F= -.13969786E+04 E0= -.13969786E+04  d E =-.139698E+04  mag=     1.0000
   3 F= -.13970787E+04 E0= -.13970787E+04  d E =-.139708E+04  mag=     1.0000
   4 F= -.13971433E+04 E0= -.13971433E+04  d E =-.139714E+04  mag=     1.0000
   5 F= -.13971691E+04 E0= -.13971691E+04  d E =-.139717E+04  mag=     1.0000
   6 F= -.13971826E+04 E0= -.13971826E+04  d E =-.139718E+04  mag=     1.0000
   7 F= -.13971882E+04 E0= -.13971882E+04  d E =-.139719E+04  mag=     1.0000
   8 F= -.13971909E+04 E0= -.13971909E+04  d E =-.139719E+04  mag=     1.0000
   9 F= -.13971932E+04 E0= -.13971932E+04  d E =-.139719E+04  mag=     1.0000
  10 F= -.13971941E+04 E0= -.13971941E+04  d E =-.139719E+04  mag=     1.0000
  11 F= -.13971951E+04 E0= -.13971951E+04  d E =-.139720E+04  mag=     1.0000
  12 F= -.13971959E+04 E0= -.13971959E+04  d E =-.139720E+04  mag=     1.0000
  13 F= -.13971965E+04 E0= -.13971965E+04  d E =-.139720E+04  mag=     1.0000
   1 F= -.13971971E+04 E0= -.13971971E+04  d E =-.609315E-22  mag=     1.0000

       N       E                     dE             d eps       ncg     rms          rms(c)
DAV:   1    -0.139719705084E+04   -0.13972E+04   -0.24503E-04  1200   0.352E-02    0.238E-02
DAV:   2    -0.139719705575E+04   -0.49094E-05   -0.44673E-05  1080   0.189E-02    0.129E-02
DAV:   3    -0.139719705665E+04   -0.90348E-06   -0.16438E-05  1080   0.105E-02    0.148E-02
DAV:   4    -0.139719705688E+04   -0.22780E-06   -0.93984E-06  1080   0.854E-03
   1 F= -.13971971E+04 E0= -.13971971E+04  d E =-.609315E-22  mag=     1.0000

  free  energy   TOTEN  =     -1397.19705688 eV
  energy  without entropy=    -1397.19705688  energy(sigma->0) =    -1397.19705688
```

It has 1 hole more than the nominal charges would give. It started from PET-OMat's structure, with the bonds round one or two ions bent to hold the extra charge, slightly shaken. In 15 steps F fell by 0.83 eV, E0 ended at −1397.1971 eV, and the largest force ended at 0.052 eV/Å. The cell's moment is 1.00 μB. The relaxation and the second sampling of k took 46 min of wall time on 60 CPU cores.

Its atoms are F 1 to 97, V 98 to 106, Dy 107 to 115 and Pb 116 to 121. These are the relaxed atoms nearest to the defect, and any others that moved far or hold much spin, with the moments that VASP found in their spheres.

| Atom | From the defect (Å) | Offset x, y, z (Å) | Moved (Å) | Moment (μB) |
|---|---|---|---|---|
| F97 (the defect's) | 0.00 | 0.00 0.00 0.00 |  | 0.52 |
| F78 | 2.00 | −1.72 −0.99 −0.25 | 0.26 | 0.23 |
| F73 | 2.17 | 1.76 0.81 0.97 | 0.37 | 0.18 |
| Pb120 | 2.40 | 1.81 −1.34 0.83 | 0.14 | −0.01 |
| F81 | 2.48 | 1.70 −1.20 −1.35 | 0.57 | 0.00 |
| Dy115 | 2.52 | 0.25 2.46 0.49 | 0.10 | −0.01 |
| F66 | 2.58 | −0.69 1.34 2.10 | 0.06 | 0.00 |
| F94 | 2.59 | −0.93 0.49 −2.36 | 0.13 | 0.00 |
| F69 | 2.61 | 0.26 −1.31 2.24 | 0.15 | 0.00 |
| F42 | 2.66 | −1.77 1.96 −0.32 | 0.17 | 0.00 |
| Dy114 | 2.69 | −0.51 −1.66 −2.05 | 0.22 | −0.01 |
| F83 | 2.72 | 1.32 1.91 −1.42 | 0.15 | 0.00 |
| F96 | 2.82 | 0.26 −2.81 −0.06 | 0.17 | 0.00 |
| F36 | 3.67 | −2.40 −0.93 2.62 | 0.09 | 0.00 |

These pairs are much closer than any of their kind in the perfect crystal: F–F at 2.00 Å.

VASP's levels round the last filled one were these, in eV.

```
 spin component 1
 k-point     1 :       0.2300   -0.2300    0.2920
  band No.  band energies     occupation
    467      -2.4440      1.00000
    468      -2.4276      1.00000
    469      -2.4133      1.00000
    470      -2.3838      1.00000
    471      -2.3784      1.00000
    472      -2.3538      1.00000
    473       0.4256      0.00000
    474       0.4790      0.00000
    475       0.5628      0.00000
    476       0.5685      0.00000
    477       0.6000      0.00000
    478       0.6292      0.00000
 spin component 2
 k-point     1 :       0.2300   -0.2300    0.2920
  band No.  band energies     occupation
    466      -2.4428      1.00000
    467      -2.4270      1.00000
    468      -2.4097      1.00000
    469      -2.3821      1.00000
    470      -2.3752      1.00000
    471      -2.3495      1.00000
    472      -1.2932      0.00000
    473       0.4256      0.00000
    474       0.4791      0.00000
    475       0.5629      0.00000
    476       0.5686      0.00000
    477       0.6001      0.00000
```

The mean potential at the atoms differs from the perfect cell's so that −0.032 eV is added to each, and the perfect cell's highest filled level, −2.440 eV, is taken away. The shares are from VASP's projections on the atoms.

| Spin | Band | Level (eV) | Filling | Atoms spanned | Largest shares |
|---|---|---|---|---|---|
| up | 472 | 0.05 | 1.00 | 1.8 | F85 73%, F94 7%, F25 4% |
| up | 473 | 2.83 | 0.00 | 1.7 | V99 76%, F8 5%, F18 4% |
| down | 471 | 0.06 | 1.00 | 2 | F85 69%, F94 7%, F25 3% |
| down | 472 | 1.12 | 0.00 | 2.9 | F97 51%, F78 22%, F73 18% |

E_defect − E_perfect = −1397.1971 − (−1395.0920) = −2.105 eV.

With the second sampling of k the same atoms gave this.

```
   1 F= -.13972042E+04 E0= -.13972042E+04  d E =-.467427E-22  mag=     1.0000
```

There the difference is −1397.2042 − (−1395.0995) = −2.105 eV. The error bar is √(0.000² + 0.001²), which is rounded to 0.01 eV.

Against the pure elements, with E_F = 0, E_f = −2.105 − (−2.857) = 0.75 ± 0.01 eV. It becomes 0.75 − (0.02) = 0.73 eV when F-rich and 0.75 − (−0.85) = 1.60 eV when F-poor.

##### Charge −1

VASP printed this energy after each step of the relaxation, in eV, and then these last iterations.

```
   1 F= -.13988548E+04 E0= -.13988548E+04  d E =-.700083E-34
   1 F= -.13990316E+04 E0= -.13990316E+04  d E =-.139903E+04
   2 F= -.13991289E+04 E0= -.13991289E+04  d E =-.139913E+04
   3 F= -.13991729E+04 E0= -.13991729E+04  d E =-.139917E+04
   4 F= -.13992006E+04 E0= -.13992006E+04  d E =-.139920E+04
   5 F= -.13992210E+04 E0= -.13992210E+04  d E =-.139922E+04
   6 F= -.13992345E+04 E0= -.13992345E+04  d E =-.139923E+04
   7 F= -.13992445E+04 E0= -.13992445E+04  d E =-.139924E+04
   8 F= -.13992473E+04 E0= -.13992473E+04  d E =-.139925E+04
   9 F= -.13992501E+04 E0= -.13992501E+04  d E =-.139925E+04
  10 F= -.13992519E+04 E0= -.13992519E+04  d E =-.139925E+04
   1 F= -.13992515E+04 E0= -.13992515E+04  d E =-.161432E-12

       N       E                     dE             d eps       ncg     rms          rms(c)
...
DAV:   5    -0.139925538045E+04    0.50102E-02   -0.34368E-02  1320   0.543E-01    0.267E-01
DAV:   6    -0.139925302950E+04    0.23510E-02   -0.74092E-03  1260   0.316E-01    0.164E-01
DAV:   7    -0.139925234321E+04    0.68629E-03   -0.29028E-03  1200   0.176E-01    0.127E-01
DAV:   8    -0.139925184957E+04    0.49364E-03   -0.62575E-04   660   0.126E-01    0.782E-02
DAV:   9    -0.139925145025E+04    0.39932E-03   -0.10895E-03   840   0.166E-01    0.441E-02
DAV:  10    -0.139925147056E+04   -0.20307E-04   -0.14169E-03  1020   0.110E-01
   1 F= -.13992515E+04 E0= -.13992515E+04  d E =-.161432E-12

  free  energy   TOTEN  =     -1399.25147056 eV
  energy  without entropy=    -1399.25147056  energy(sigma->0) =    -1399.25147056
```

At this charge every ion could keep its nominal one. It started from PET-OMat's structure, slightly shaken. In 12 steps F fell by 0.40 eV, E0 ended at −1399.2515 eV, and the largest force ended at 0.040 eV/Å. Its electrons are even in number, and this run had no unpaired spins. The relaxation and the second sampling of k took 10 min of wall time on 60 CPU cores.

Its atoms are F 1 to 97, V 98 to 106, Dy 107 to 115 and Pb 116 to 121. These are the relaxed atoms nearest to the defect, and any others that moved far.

| Atom | From the defect (Å) | Offset x, y, z (Å) | Moved (Å) |
|---|---|---|---|
| F97 (the defect's) | 0.00 | 0.00 0.00 0.00 |  |
| Pb120 | 2.15 | 1.57 −1.04 1.03 | 0.37 |
| F78 | 2.34 | −2.13 −0.98 −0.02 | 0.33 |
| Dy114 | 2.38 | −0.75 −1.51 −1.68 | 0.38 |
| F81 | 2.41 | 1.63 −1.31 −1.21 | 0.86 |
| F73 | 2.43 | 1.64 1.04 1.46 | 0.72 |
| Dy115 | 2.50 | 0.03 2.41 0.67 | 0.19 |
| F83 | 2.58 | 1.13 1.96 −1.24 | 0.27 |
| F94 | 2.58 | −1.21 0.59 −2.20 | 0.21 |
| F69 | 2.72 | 0.00 −1.23 2.43 | 0.21 |
| F96 | 2.75 | −0.06 −2.75 0.13 | 0.18 |
| F42 | 2.78 | −1.99 1.94 −0.12 | 0.06 |
| F66 | 2.79 | −0.96 1.32 2.26 | 0.13 |
| F14 | 3.66 | 3.56 −0.79 0.26 | 0.39 |
| F48 | 6.81 | −3.50 −2.07 −5.46 | 0.31 |

VASP's levels round the last filled one were these, in eV.

```
 k-point     1 :       0.2300   -0.2300    0.2920
  band No.  band energies     occupation
    467      -2.4126      2.00000
    468      -2.3796      2.00000
    469      -2.3183      2.00000
    470      -2.2920      2.00000
    471      -2.2619      2.00000
    472      -2.2471      2.00000
    473       0.3270      0.00000
    474       0.3766      0.00000
    475       0.4660      0.00000
    476       0.4817      0.00000
    477       0.5169      0.00000
    478       0.5363      0.00000
```

The mean potential at the atoms differs from the perfect cell's so that −0.055 eV is added to each, and the perfect cell's highest filled level, −2.440 eV, is taken away. The shares are from VASP's projections on the atoms.

| Band | Level (eV) | Filling | Atoms spanned | Largest shares |
|---|---|---|---|---|
| 471 | 0.12 | 1.00 | 9.9 | F97 22%, F2 14%, F78 10% |
| 472 | 0.14 | 1.00 | 2.4 | F85 64%, F94 7%, F2 5% |
| 473 | 2.71 | 0.00 | 1.7 | V99 77%, F8 5%, F18 4% |
| 474 | 2.76 | 0.00 | 1.7 | V99 77%, F20 5%, F8 5% |

VASP's potentials at the atoms were these, in eV.

```
       1 -83.2834       2 -81.9455       3 -83.7733       4 -82.5679       5 -82.9731
       6 -83.2592       7 -82.8771       8 -84.0237       9 -82.6898      10 -82.9216
      11 -83.7506      12 -83.6981      13 -83.5707      14 -82.8035      15 -83.5911
      16 -83.8953      17 -82.8502      18 -84.0587      19 -82.8773      20 -84.1710
      21 -82.1711      22 -82.9082      23 -83.3925      24 -83.2004      25 -82.8532
      26 -83.9120      27 -82.8263      28 -83.0129      29 -83.2672      30 -82.6744
      31 -83.7029      32 -82.8757      33 -83.2058      34 -82.0397      35 -83.6932
      36 -82.5790      37 -83.2280      38 -83.2593      39 -82.8344      40 -83.9096
      41 -82.5722      42 -82.7385      43 -83.7025      44 -83.4970      45 -83.4435
      46 -82.8600      47 -83.4855      48 -83.9139      49 -82.8230      50 -83.9686
      51 -82.7395      52 -84.0554      53 -82.1092      54 -82.8319      55 -83.3670
      56 -83.2951      57 -82.9102      58 -83.7611      59 -82.9537      60 -82.9389
      61 -83.2478      62 -82.7863      63 -83.7030      64 -82.8974      65 -83.1772
      66 -82.1218      67 -83.6525      68 -82.5878      69 -82.7884      70 -83.1489
      71 -82.8050      72 -83.8082      73 -82.4664      74 -82.8400      75 -83.6399
      76 -83.4425      77 -83.4098      78 -82.8532      79 -83.4487      80 -83.7380
      81 -82.7706      82 -83.8440      83 -82.7336      84 -83.9191      85 -81.9568
      86 -82.8715      87 -83.3171      88 -83.2466      89 -82.8651      90 -83.7897
      91 -82.5702      92 -82.9177      93 -83.2115      94 -82.6714      95 -83.7608
      96 -82.5775      97 -82.7810      98 -61.2853      99 -61.6052     100 -61.0444
     101 -61.2797     102 -61.4779     103 -61.0113     104 -61.2213     105 -61.4240
     106 -60.9641     107 -40.7012     108 -40.6703     109 -40.5269     110 -40.8503
     111 -40.6211     112 -40.5965     113 -40.7265     114 -40.6936     115 -40.5317
     116-102.7095     117-102.5753     118-102.6606     119-102.5064     120-102.6660
     121-102.5174
```

The point-charge model gives +0.205 eV for the images. Beyond 4.89 Å the 81 far atoms' potentials differ from the model's by −0.086 V, with a scatter of 0.097 V. So E_corr = 0.205 − (−1)(−0.086) = +0.119 eV.

E_defect − E_perfect = −1399.2515 − (−1395.0920) = −4.159 eV.

With the second sampling of k the same atoms gave this.

```
   1 F= -.13992594E+04 E0= -.13992594E+04  d E =-.186719E-17
```

There the difference is −1399.2594 − (−1395.0995) = −4.160 eV. The error bar is √(0.000² + 0.097² + 0.001²), which is rounded to 0.10 eV.

Against the pure elements, with E_F = 0, E_f = −4.159 + (0.119) − (−2.857) + (−1)(−3.512) = 2.33 ± 0.10 eV. It becomes 2.33 − (0.02) = 2.31 eV when F-rich and 2.33 − (−0.85) = 3.17 eV when F-poor.

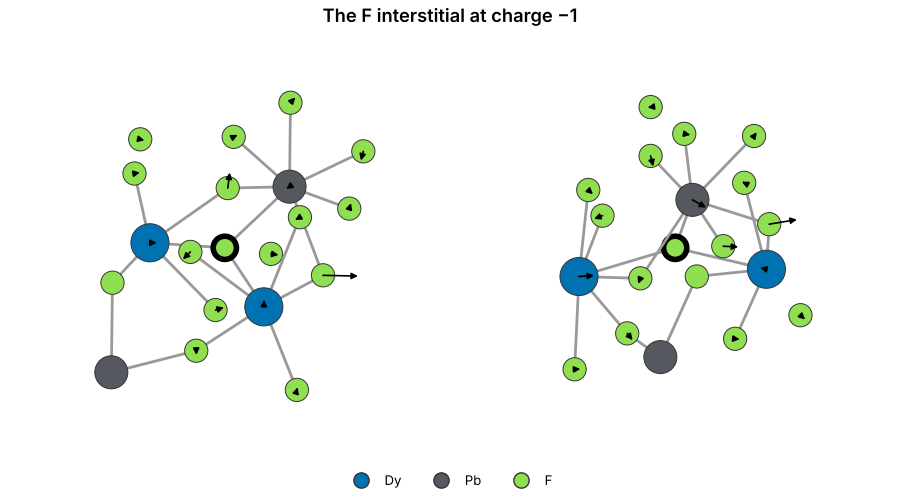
The relaxed atoms within 4.0 Å of the F interstitial at charge −1, in two views. The defect's own atom has a thick black ring. An arrow starts at an atom's new place and shows the move that brought it there, at true scale, where that is over 0.1 Å.

##### Its transition levels

Its lowest states cross where E_F = (2.33 − (0.75))/1 = 1.58 eV, from 0 to −1. This leaves out charge +1, for which no run reached a usable energy, and which could add a level or replace one.

### Self-trapping

A carrier can trap itself in the perfect crystal, if the ions' relaxation pays for its confinement. To test that, it's added to the perfect supercell and started on one ion of the kind that makes up its band's edge, which needn't be the best site.

The hole's cell gave no usable energy, so it isn't known whether it traps itself, and it's taken as free below.

The electron's cell gave no usable energy, so it isn't known whether it traps itself, and it's taken as free below.

### All the formation energies

| Defect | Charge | F-rich (eV) | F-poor (eV) | Error bar (eV) |
|---|---|---|---|---|
| Dy vacancy | +1 | 0.85 | 3.44 | 0.24 |
| Dy vacancy | 0 | 2.22 | 4.81 | 0.01 |
| Dy vacancy | −1 | 3.63 | 6.22 | 0.21 |
| Dy vacancy | −2 | 6.01 | 8.60 | 0.39 |
| Dy vacancy | −3 | 9.31 | 11.90 | 0.57 |
| Dy interstitial | +3 | −2.34 | −4.93 | 0.63 |
| Dy interstitial | +2 | 0.16 | −2.43 | 0.36 |
| Dy interstitial | +1 | 3.22 | 0.63 | 0.16 |
| Dy-on-V antisite | 0 | 2.07 | 3.79 | 0.01 |
| Dy-on-V antisite | −2 | 7.95 | 9.67 | 0.18 |
| Dy-on-Pb antisite | +1 | 0.57 | 1.43 | 0.18 |
| Dy-on-Pb antisite | 0 | 1.38 | 2.24 | 0.01 |
| Dy-on-Pb antisite | −1 | 3.01 | 3.87 | 0.05 |
| V vacancy | −1 | 5.21 | 9.53 | 0.09 |
| V vacancy | −2 | 8.01 | 12.33 | 0.26 |
| V vacancy | −4 | 17.35 | 21.67 | 1.05 |
| V interstitial | +5 | −1.95 | −6.26 | 1.48 |
| V interstitial | +4 | −0.59 | −4.90 | 0.86 |
| V interstitial | +3 | 1.70 | −2.61 | 0.59 |
| V-on-Dy antisite | +2 | −2.20 | −3.93 | 0.31 |
| V-on-Dy antisite | +1 | 0.72 | −1.00 | 0.08 |
| V-on-Dy antisite | 0 | 4.33 | 2.60 | 0.01 |
| V-on-Pb antisite | +1 | −1.00 | −1.87 | 0.16 |
| V-on-Pb antisite | 0 | 2.07 | 1.21 | 0.01 |
| V-on-Pb antisite | −1 | 6.25 | 5.39 | 0.21 |
| Pb vacancy | 0 | 2.55 | 6.00 | 0.01 |
| Pb vacancy | −1 | 4.40 | 7.85 | 0.15 |
| Pb vacancy | −2 | 6.73 | 10.19 | 0.38 |
| Pb vacancy | −3 | 9.86 | 13.31 | 0.69 |
| Pb vacancy | −4 | 13.58 | 17.03 | 1.00 |
| Pb interstitial | +4 | −2.63 | −6.09 | 1.58 |
| Pb interstitial | +3 | −1.10 | −4.55 | 0.80 |
| Pb interstitial | +2 | −0.36 | −3.81 | 0.47 |
| Pb-on-Dy antisite | +1 | −1.99 | −2.85 | 0.07 |
| Pb-on-Dy antisite | 0 | 1.41 | 0.55 | 0.01 |
| Pb-on-Dy antisite | −1 | 4.46 | 3.59 | 0.09 |
| Pb-on-V antisite | +1 | −0.19 | 0.67 | 0.19 |
| Pb-on-V antisite | 0 | 0.92 | 1.79 | 0.01 |
| Pb-on-V antisite | −1 | 2.87 | 3.74 | 0.06 |
| F vacancy | +1 | −1.28 | −2.15 | 0.16 |
| F vacancy | 0 | 2.56 | 1.69 | 0.16 |
| F interstitial | 0 | 0.73 | 1.60 | 0.01 |
| F interstitial | −1 | 2.31 | 3.17 | 0.10 |

These are for a Fermi level at the valence band's top, and each grows by its charge times the Fermi level.

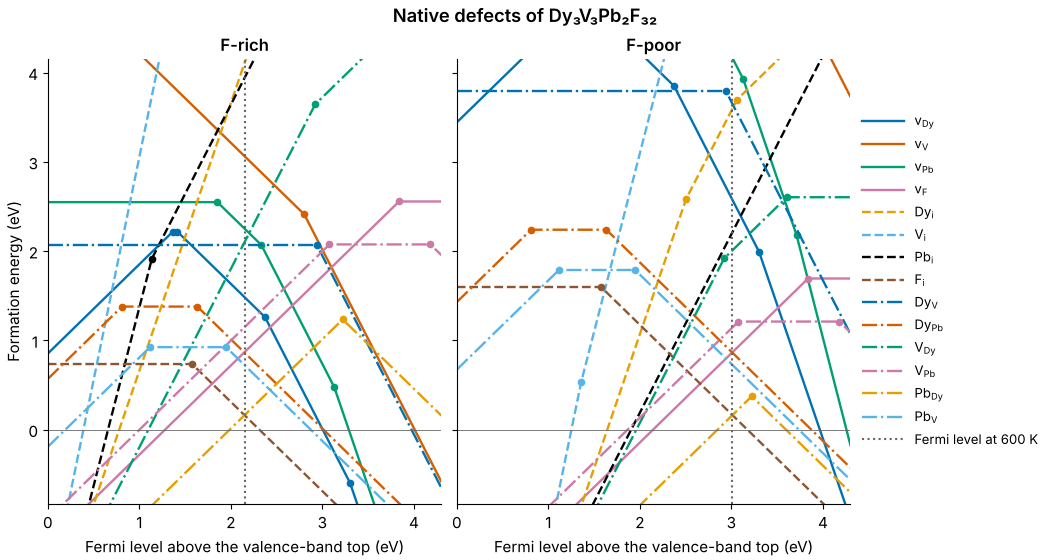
Each defect's formation energy against the Fermi level, in the lowest of the charge states that gave an energy, under F-rich and F-poor conditions. A line's slope is the charge, and a dot is a transition level. Vacancies (v) are solid, interstitials (i) dashed and antisites dash-dotted. The dotted line is the Fermi level at which the undoped crystal is neutral at 600 K. Lines above 4.1 eV or below −0.8 eV are cut off.

| Defect | Transition levels (eV above the valence band's top) |
|---|---|
| Dy vacancy | (+1/0) at 1.36 ± 0.24; (0/−1) at 1.42 ± 0.20; (−1/−2) at 2.37 ± 0.43; (−2/−3) at 3.30 ± 0.68 |
| Dy interstitial | (+3/+2) at 2.50 ± 0.72; (+2/+1) at 3.06 ± 0.39 (doubtful: partly filled orbitals at +2) (at +2 the electron is on a host V 3.4 Å away) (at +1 an electron is on a host V 3.4 Å away) |
| Dy-on-V antisite | (0/−2) at 2.94 ± 0.09 (no energy for charge −1) |
| Dy-on-Pb antisite | (+1/0) at 0.81 ± 0.17; (0/−1) at 1.63 ± 0.05 (at 0 the hole is on a host F 3.7 Å away) |
| V vacancy | (−1/−2) at 2.80 ± 0.27 (no energy for charge −5 and −3) |
| V interstitial | (+5/+4) at 1.36 ± 1.71; (+4/+3) at 2.29 ± 1.04 |
| V-on-Dy antisite | (+2/+1) at 2.92 ± 0.32; (+1/0) at 3.61 ± 0.08 |
| V-on-Pb antisite | (+1/0) at 3.08 ± 0.16; (0/−1) at 4.18 ± 0.21 (doubtful: partly filled orbitals at −1) |
| Pb vacancy | (0/−1) at 1.85 ± 0.15; (−1/−2) at 2.33 ± 0.41; (−2/−3) at 3.13 ± 0.79; (−3/−4) at 3.71 ± 1.21 |
| Pb interstitial | (+4/+2) at 1.14 ± 0.83 |
| Pb-on-Dy antisite | (+1/−1) at 3.22 ± 0.06 |
| Pb-on-V antisite | (+1/0) at 1.12 ± 0.19; (0/−1) at 1.95 ± 0.05 (at +1 a hole is on a host F 4.4 Å away) |
| F vacancy | (+1/0) at 3.84 ± 0.22 (doubtful: partly filled orbitals at 0) |
| F interstitial | (0/−1) at 1.58 ± 0.10 (no energy for charge +1) |

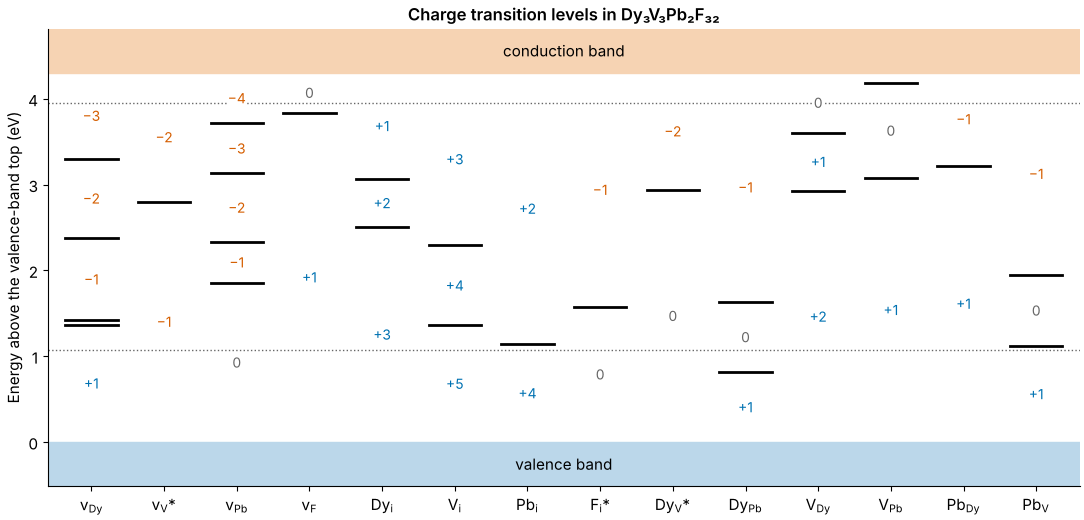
Each defect's transition levels in the gap, as black bars, with the charge that it takes for a Fermi level between them. Only some charges were tried, so a level can be missing, most of all for a dear defect. A defect without a bar keeps one of those charges across the gap, and a range too narrow for a label has none. A star marks one for which some charge gave no energy, so that its levels may be incomplete or misplaced. No error bars are drawn, though for 3 of these levels they exceed 1 eV. The band edges are HSE06's, and the dotted lines are those of r²SCAN+rVV10.

### Disorder that keeps the composition

A set of defects that changes neither the composition nor the charge has an energy that depends on no chemical potential or band edge. Its members are far apart, and take the cheapest of their calculated charges that cancel, one for each kind. Where a charge gave no energy, that can force unlikely ones, and the sum is only an upper bound. In its error bar their changes with k add with their signs.

| Set | Defects | Their E_f against the pure elements (eV) | Sum (eV) | For each defect (eV) |
|---|---|---|---|---|
| Dy–Pb exchange | Dy-on-Pb antisite at −1, Pb-on-Dy antisite at +1 | (−5.06) + (6.08) | 1.02 ± 0.09 | 0.51 |
| F Frenkel pair | F vacancy at +1, F interstitial at −1 | (−1.30) + (2.33) | 1.03 ± 0.19 | 0.51 |
| V–Pb exchange | V-on-Pb antisite at +1, Pb-on-V antisite at −1 | (−7.96) + (9.83) | 1.87 ± 0.17 | 0.93 |
| Schottky set | 3 × Dy vacancy at +1, 32 × F vacancy at 0, 2 × Pb vacancy at 0, 3 × V vacancy at −1 | 3 × (19.00) + 32 × (2.54) + 2 × (12.63) + 3 × (22.25), with 40 atoms returned to the crystal at −3.129 each | 105.05 ± 5.11 | 2.63 |
| Dy–V exchange | Dy-on-V antisite at −2, V-on-Dy antisite at +2 | (6.84) + (−1.09) | 5.75 ± 0.36 | 2.87 |
| Dy Frenkel pair | Dy vacancy at −2, Dy interstitial at +2 | (24.16) + (−17.99) | 6.17 ± 0.53 | 3.08 |
| Pb Frenkel pair | Pb vacancy at −2, Pb interstitial at +2 | (16.82) + (−10.44) | 6.37 ± 0.61 | 3.19 |
| V Frenkel pair | V vacancy at −4, V interstitial at +4 | (34.40) + (−17.63) | 16.76 ± 1.36 | 8.38 |

### A larger supercell

The error bars leave out the supercell's size, so the leading defects were relaxed again in 200 atoms, a cell with edges of 13.70, 14.68 and 14.79 Å. Only the directions in which it grew are tested. Each started from the smaller cell's displacements, with the k-point (0.230, −0.230, −0.292).

The perfect supercell's runs took 77 min of wall time on 16 CPU cores. VASP's last iterations for it, and its energy in eV, were these.

```
       N       E                     dE             d eps       ncg     rms          rms(c)
...
DAV:   3    -0.232511632452E+04    0.26907E-01   -0.74822E-02  2080   0.797E-01    0.495E-01
DAV:   4    -0.232511206661E+04    0.42579E-02   -0.63891E-02  2160   0.575E-01    0.380E-01
DAV:   5    -0.232511014106E+04    0.19255E-02   -0.17568E-02  2184   0.260E-01    0.275E-01
DAV:   6    -0.232510821401E+04    0.19271E-02   -0.13671E-02  1928   0.224E-01    0.150E-01
DAV:   7    -0.232510742527E+04    0.78874E-03   -0.29676E-03  1496   0.152E-01    0.105E-01
DAV:   8    -0.232510711130E+04    0.31397E-03   -0.31934E-03  1624   0.132E-01
   1 F= -.23251071E+04 E0= -.23251071E+04  d E =-.505503E-37

  free  energy   TOTEN  =     -2325.10711130 eV
  energy  without entropy=    -2325.10711130  energy(sigma->0) =    -2325.10711130
```

It printed this electrostatic potential at each atom, as an electron's energy in eV. Its atoms are F 1 to 160, V 161 to 175, Dy 176 to 190 and Pb 191 to 200.

```
       1 -83.3064       2 -81.9865       3 -83.6148       4 -82.6817       5 -83.0783
       6 -83.3067       7 -82.7437       8 -83.8510       9 -82.8522      10 -82.9879
      11 -83.6076      12 -83.5033      13 -83.4038      14 -82.9943      15 -83.4743
      16 -83.9735      17 -83.0979      18 -83.9220      19 -82.8790      20 -84.0442
      21 -82.2019      22 -83.1868      23 -83.4406      24 -83.1564      25 -83.0394
      26 -83.9536      27 -82.8756      28 -82.8685      29 -83.1555      30 -82.7845
      31 -83.8205      32 -82.9605      33 -83.3101      34 -81.9847      35 -83.6177
      36 -82.6836      37 -83.0795      38 -83.3019      39 -82.7445      40 -83.8523
      41 -82.8518      42 -82.9845      43 -83.6099      44 -83.4993      45 -83.4055
      46 -82.9947      47 -83.4737      48 -83.9767      49 -83.0992      50 -83.9218
      51 -82.8797      52 -84.0459      53 -82.2013      54 -83.1845      55 -83.4432
      56 -83.1546      57 -83.0427      58 -83.9526      59 -82.8807      60 -82.8713
      61 -83.1598      62 -82.7867      63 -83.8208      64 -82.9618      65 -83.3102
      66 -81.9863      67 -83.6178      68 -82.6840      69 -83.0777      70 -83.3026
      71 -82.7442      72 -83.8509      73 -82.8500      74 -82.9844      75 -83.6086
      76 -83.4931      77 -83.4043      78 -82.9948      79 -83.4731      80 -83.9752
      81 -83.0979      82 -83.9214      83 -82.8800      84 -84.0469      85 -82.2036
      86 -83.1850      87 -83.4410      88 -83.1582      89 -83.0408      90 -83.9514
      91 -82.8817      92 -82.8702      93 -83.1579      94 -82.7875      95 -83.8210
      96 -82.9615      97 -83.3106      98 -81.9863      99 -83.6172     100 -82.6842
     101 -83.0766     102 -83.3029     103 -82.7463     104 -83.8478     105 -82.8496
     106 -82.9869     107 -83.6105     108 -83.4916     109 -83.4035     110 -82.9954
     111 -83.4717     112 -83.9749     113 -83.0968     114 -83.9215     115 -82.8787
     116 -84.0435     117 -82.2017     118 -83.1870     119 -83.4402     120 -83.1582
     121 -83.0386     122 -83.9495     123 -82.8788     124 -82.8682     125 -83.1557
     126 -82.7844     127 -83.8218     128 -82.9622     129 -83.3086     130 -81.9851
     131 -83.6149     132 -82.6826     133 -83.0774     134 -83.3067     135 -82.7451
     136 -83.8448     137 -82.8508     138 -82.9875     139 -83.6085     140 -83.5000
     141 -83.4023     142 -82.9941     143 -83.4711     144 -83.9746     145 -83.0967
     146 -83.9212     147 -82.8780     148 -84.0426     149 -82.2021     150 -83.1872
     151 -83.4385     152 -83.1568     153 -83.0365     154 -83.9509     155 -82.8735
     156 -82.8666     157 -83.1536     158 -82.7830     159 -83.8211     160 -82.9617
     161 -61.3535     162 -61.4628     163 -60.9259     164 -61.3532     165 -61.4628
     166 -60.9285     167 -61.3531     168 -61.4601     169 -60.9261     170 -61.3538
     171 -61.4606     172 -60.9274     173 -61.3531     174 -61.4583     175 -60.9250
     176 -40.7541     177 -40.7272     178 -40.5678     179 -40.7538     180 -40.7293
     181 -40.5676     182 -40.7538     183 -40.7280     184 -40.5687     185 -40.7545
     186 -40.7265     187 -40.5679     188 -40.7535     189 -40.7264     190 -40.5666
     191-102.8149     192-102.6382     193-102.8154     194-102.6360     195-102.8138
     196-102.6362     197-102.8137     198-102.6359     199-102.8141     200-102.6358
```

#### The Pb-on-Dy antisite at +1

VASP's energies, step by step, were these.

```
   1 F= -.23395033E+04 E0= -.23395033E+04  d E =-.478532E-12
   1 F= -.23396280E+04 E0= -.23396280E+04  d E =-.233963E+04
   2 F= -.23398430E+04 E0= -.23398430E+04  d E =-.233984E+04
   3 F= -.23398631E+04 E0= -.23398631E+04  d E =-.233986E+04
   4 F= -.23398771E+04 E0= -.23398771E+04  d E =-.233988E+04
   5 F= -.23398794E+04 E0= -.23398794E+04  d E =-.233988E+04
   6 F= -.23398819E+04 E0= -.23398819E+04  d E =-.233988E+04
   7 F= -.23398831E+04 E0= -.23398831E+04  d E =-.233988E+04
   8 F= -.23398846E+04 E0= -.23398846E+04  d E =-.233988E+04
   9 F= -.23398850E+04 E0= -.23398850E+04  d E =-.233988E+04
   1 F= -.23398843E+04 E0= -.23398843E+04  d E =-.147104E-17
   1 F= -.23398855E+04 E0= -.23398855E+04  d E =-.197634E-22
   1 F= -.23398795E+04 E0= -.23398795E+04  d E =-.560839E-56
   1 F= -.23398865E+04 E0= -.23398865E+04  d E =-.406406E-23

  free  energy   TOTEN  =     -2339.88653867 eV
  energy  without entropy=    -2339.88653867  energy(sigma->0) =    -2339.88653867
```

Its potentials at the atoms were these. Its atoms are F 1 to 160, V 161 to 175, Dy 176 to 189 and Pb 190 to 200.

```
       1 -83.2728       2 -82.8295       3 -83.5877       4 -82.7147       5 -83.1885
       6 -83.2619       7 -82.6770       8 -83.9660       9 -83.3398      10 -83.1356
      11 -83.5337      12 -83.6428      13 -83.5955      14 -82.9150      15 -83.6376
      16 -84.0168      17 -83.1660      18 -84.0487      19 -83.2223      20 -84.3456
      21 -82.1645      22 -83.3872      23 -83.4224      24 -83.0692      25 -82.9371
      26 -83.9182      27 -82.7729      28 -82.8111      29 -83.0704      30 -82.7804
      31 -83.7157      32 -82.9470      33 -83.2024      34 -81.9559      35 -83.5277
      36 -82.9875      37 -83.2204      38 -83.2152      39 -82.6350      40 -83.7082
      41 -82.9981      42 -82.9169      43 -83.5132      44 -83.3847      45 -83.2917
      46 -83.0485      47 -83.3514      48 -83.8877      49 -83.3986      50 -83.8181
      51 -82.8058      52 -83.9220      53 -82.1426      54 -83.1072      55 -83.3396
      56 -83.0373      57 -83.1419      58 -83.8976      59 -82.9295      60 -82.7682
      61 -83.0676      62 -82.7101      63 -83.7119      64 -83.2499      65 -83.2035
      66 -81.9542      67 -83.4915      68 -82.6390      69 -83.0169      70 -83.1770
      71 -82.6166      72 -83.7567      73 -82.7779      74 -82.8830      75 -83.4922
      76 -83.4069      77 -83.3122      78 -83.0447      79 -83.3810      80 -83.8759
      81 -83.0415      82 -83.8372      83 -82.8002      84 -83.9658      85 -82.0900
      86 -83.0900      87 -83.3321      88 -83.1207      89 -82.9603      90 -83.8493
      91 -82.7592      92 -82.7551      93 -83.0167      94 -82.7528      95 -83.8039
      96 -82.8971      97 -83.1904      98 -81.9375      99 -83.5861     100 -82.6654
     101 -83.0357     102 -83.1720     103 -82.7034     104 -83.8744     105 -82.7886
     106 -83.4715     107 -83.6073     108 -83.4500     109 -83.3905     110 -83.1921
     111 -83.4862     112 -83.8585     113 -83.0213     114 -83.9360     115 -82.9843
     116 -84.0320     117 -82.0977     118 -83.4875     119 -83.3423     120 -83.0424
     121 -82.9603     122 -83.8400     123 -82.8382     124 -82.8248     125 -83.1082
     126 -82.6852     127 -83.7473     128 -82.9142     129 -83.2012     130 -81.9260
     131 -83.5089     132 -82.7054     133 -83.0479     134 -83.1698     135 -82.6227
     136 -83.7905     137 -82.7203     138 -82.8964     139 -83.5246     140 -83.4436
     141 -83.3509     142 -82.9333     143 -83.4226     144 -83.8560     145 -83.0094
     146 -83.8588     147 -82.7887     148 -83.9864     149 -82.0812     150 -83.1514
     151 -83.3128     152 -83.0998     153 -82.9167     154 -83.8510     155 -82.7838
     156 -82.7769     157 -83.0514     158 -82.6805     159 -83.7227     160 -83.0414
     161 -61.3137     162 -61.5671     163 -60.8467     164 -61.2558     165 -61.3536
     166 -60.8242     167 -61.2346     168 -61.3829     169 -60.8037     170 -61.2249
     171 -61.4502     172 -60.8648     173 -61.2212     174 -61.4163     175 -60.8112
     176 -40.9150     177 -40.6647     178 -40.7449     179 -40.7312     180 -40.4925
     181 -40.7273     182 -40.6643     183 -40.5885     184 -40.6962     185 -40.6645
     186 -40.5249     187 -40.6771     188 -40.6410     189 -40.4798     190-103.0692
     191-102.8907     192-102.6780     193-102.9332     194-102.5381     195-102.7362
     196-102.5188     197-102.7457     198-102.6016     199-102.8350     200-102.5370
```

The difference from the perfect cell is −2339.8865 − (−2325.1071) = −14.779 eV, and E_corr = 0.185 − (+1)(−0.021) = +0.206 eV. So the formation energy changes by (−14.573) − (−14.577) = 0.00 eV. The relaxation took 122 min of wall time on 16 CPU cores.

#### The F interstitial at −1

VASP's energies, step by step, were these.

```
   1 F= -.23269740E+04 E0= -.23269740E+04  d E =-.622063E-15
   1 F= -.23280880E+04 E0= -.23280880E+04  d E =-.232809E+04
   2 F= -.23287940E+04 E0= -.23287940E+04  d E =-.232879E+04
   3 F= -.23290836E+04 E0= -.23290836E+04  d E =-.232908E+04
   4 F= -.23291327E+04 E0= -.23291327E+04  d E =-.232913E+04
   5 F= -.23291617E+04 E0= -.23291617E+04  d E =-.232916E+04
   6 F= -.23291744E+04 E0= -.23291744E+04  d E =-.232917E+04
   7 F= -.23291841E+04 E0= -.23291841E+04  d E =-.232918E+04
   8 F= -.23291917E+04 E0= -.23291917E+04  d E =-.232919E+04
   9 F= -.23291947E+04 E0= -.23291947E+04  d E =-.232919E+04
  10 F= -.23291970E+04 E0= -.23291970E+04  d E =-.232920E+04
  11 F= -.23291994E+04 E0= -.23291994E+04  d E =-.232920E+04
  12 F= -.23291999E+04 E0= -.23291999E+04  d E =-.232920E+04
   1 F= -.23291995E+04 E0= -.23291995E+04  d E =-.923193E-22

  free  energy   TOTEN  =     -2329.19945880 eV
  energy  without entropy=    -2329.19945880  energy(sigma->0) =    -2329.19945880
```

Its potentials at the atoms were these. Its atoms are F 1 to 161, V 162 to 176, Dy 177 to 191 and Pb 192 to 201.

```
       1 -83.2834       2 -82.1260       3 -83.6347       4 -82.5666       5 -82.7627
       6 -83.2419       7 -82.7945       8 -83.7585       9 -82.4585      10 -82.8893
      11 -83.6546      12 -83.4303      13 -83.4150      14 -82.9803      15 -83.4377
      16 -83.9380      17 -82.7444      18 -83.8649      19 -82.9519      20 -83.9251
      21 -82.0213      22 -83.0944      23 -83.4206      24 -83.2336      25 -82.8954
      26 -83.8799      27 -82.4884      28 -82.9062      29 -83.1947      30 -82.6480
      31 -83.7739      32 -82.5493      33 -83.2896      34 -82.0436      35 -83.7015
      36 -82.6269      37 -83.1147      38 -83.2684      39 -82.8282      40 -83.9680
      41 -82.7655      42 -82.8808      43 -83.6887      44 -83.5464      45 -83.4800
      46 -82.9726      47 -83.5182      48 -83.8719      49 -83.0588      50 -83.9831
      51 -82.8011      52 -84.0711      53 -82.0954      54 -83.0806      55 -83.3902
      56 -83.2064      57 -83.0124      58 -83.9337      59 -82.8545      60 -82.9483
      61 -83.2250      62 -82.8237      63 -83.8067      64 -82.8360      65 -83.1603
      66 -82.0438      67 -83.6906      68 -82.5841      69 -83.0070      70 -83.1623
      71 -82.8261      72 -83.9348      73 -82.8196      74 -82.9524      75 -83.6397
      76 -83.5514      77 -83.4723      78 -82.8082      79 -83.5277      80 -83.7527
      81 -82.9609      82 -83.9633      83 -82.7368      84 -84.0860      85 -82.2610
      86 -82.9358      87 -83.3091      88 -83.1973      89 -82.8948      90 -83.8270
      91 -82.8772      92 -82.9252      93 -83.2040      94 -82.7882      95 -83.8004
      96 -82.8827      97 -83.2067      98 -81.9707      99 -83.6573     100 -82.6291
     101 -83.3015     102 -83.2453     103 -82.7599     104 -83.8553     105 -82.6646
     106 -82.8719     107 -83.6441     108 -83.5028     109 -83.4398     110 -82.9544
     111 -83.4761     112 -83.9437     113 -82.8339     114 -83.9395     115 -82.7693
     116 -84.0547     117 -82.1487     118 -82.9957     119 -83.3814     120 -83.2161
     121 -82.9365     122 -83.7498     123 -83.0197     124 -82.9003     125 -83.1949
     126 -82.7287     127 -83.7957     128 -83.0885     129 -83.2915     130 -81.9239
     131 -83.6630     132 -82.7507     133 -83.0428     134 -83.3203     135 -82.7876
     136 -83.9291     137 -82.7121     138 -82.9210     139 -83.6792     140 -83.5873
     141 -83.4922     142 -82.9108     143 -83.5275     144 -83.9534     145 -83.0484
     146 -83.9966     147 -82.8402     148 -84.0935     149 -82.1221     150 -82.9323
     151 -83.4282     152 -83.1842     153 -82.9605     154 -83.9420     155 -82.8580
     156 -82.9132     157 -83.2015     158 -82.6758     159 -83.6176     160 -82.9390
     161 -82.7518     162 -61.3117     163 -61.4225     164 -60.9497     165 -61.3190
     166 -61.5130     167 -60.9891     168 -61.1934     169 -61.5057     170 -60.9712
     171 -61.2770     172 -61.4679     173 -60.9526     174 -61.3323     175 -61.5335
     176 -60.9675     177 -40.7316     178 -40.7231     179 -40.5937     180 -40.8373
     181 -40.7478     182 -40.6064     183 -40.6703     184 -40.7030     185 -40.5087
     186 -40.7828     187 -40.6176     188 -40.5105     189 -40.7759     190 -40.6548
     191 -40.5822     192-102.6561     193-102.6254     194-102.8016     195-102.5648
     196-102.7614     197-102.5406     198-102.6980     199-102.5446     200-102.8073
     201-102.5830
```

The difference from the perfect cell is −2329.1995 − (−2325.1071) = −4.092 eV, and E_corr = 0.185 − (−1)(−0.072) = +0.114 eV. So the formation energy changes by (−3.979) − (−4.041) = +0.06 eV. The relaxation took 287 min of wall time on 16 CPU cores.

The tables and diagrams keep the smaller cell's energies, so that all the defects are treated alike.

### Equilibrium

A charge state's concentration is its sites per cm³ times exp(−E_f/kT), held below the number of sites, which a defect's charges share, and the Fermi level is where all charges cancel. Different defects don't compete for a site. Only the chosen site and its equivalents are counted. The entropy of vibrations and of spins is left out, as are clusters of defects. Free carriers follow Boltzmann's statistics in one parabolic valley, whose mass comes from the curvatures along x, y and z at the band's very edge. Those are taken from the calculation that relaxed the crystal. In a band this undercounts the states, and so the carriers, if there are several valleys, other bands near the edge, or a heavy direction between the axes. For holes the inverse masses along x, y and z are 0.073, 0.094 and 0.031, so the mass is (1² × 13.70 × 10.64 × 32.26)^(1/3) = 16.75, where the first factor is the edge's degeneracy. For electrons the inverse masses along x, y and z are 0.189, 0.000 and 0.000, of which any under 0.02 in size counts as that, so the mass is (1² × 5.29 × 50.00 × 50.00)^(1/3) = 23.65, where the first factor is the edge's degeneracy. A band then offers 2(2πmkT/h²)^(3/2) states, which at 600 K is 4.9×10²¹ cm⁻³ for holes and 8.2×10²¹ cm⁻³ for electrons. The temperatures are chosen to show the trend, and aren't a recipe for growth. The crystal may not survive the higher ones.

#### F-rich

|  | 450 K | 600 K | 750 K | 900 K | E_f at 600 K (eV) |
|---|---|---|---|---|---|
| Fermi level (eV) | 2.15 | 2.15 | 2.15 | 2.15 |  |
| Pb-on-Dy antisite at +1 (cm⁻³) | 3.0×10¹⁹ | 8.2×10¹⁹ | 1.5×10²⁰ | 2.1×10²⁰ | 0.16 |
| F interstitial at −1 (cm⁻³) | 3.0×10¹⁹ | 8.2×10¹⁹ | 1.5×10²⁰ | 2.1×10²⁰ | 0.16 |
| Pb-on-V antisite at −1 (cm⁻³) | 1.6×10¹³ | 1.6×10¹⁵ | 2.7×10¹⁶ | 1.7×10¹⁷ | 0.72 |
| F interstitial at 0 (cm⁻³) | 1.1×10¹³ | 1.3×10¹⁵ | 2.1×10¹⁶ | 1.3×10¹⁷ | 0.73 |
| Dy-on-Pb antisite at −1 (cm⁻³) | 4.2×10¹¹ | 1.1×10¹⁴ | 3.1×10¹⁵ | 2.8×10¹⁶ | 0.86 |
| F vacancy at +1 (cm⁻³) | 3.8×10¹¹ | 1.0×10¹⁴ | 2.9×10¹⁵ | 2.7×10¹⁶ | 0.87 |
| Pb-on-V antisite at 0 (cm⁻³) | 8.8×10¹⁰ | 3.4×10¹³ | 1.2×10¹⁵ | 1.3×10¹⁶ | 0.92 |
| V-on-Pb antisite at +1 (cm⁻³) | 2.8×10⁸ | 4.5×10¹¹ | 3.8×10¹³ | 7.3×10¹⁴ | 1.15 |
| Dy-on-Pb antisite at 0 (cm⁻³) | 7.1×10⁵ | 5.1×10⁹ | 1.1×10¹² | 3.7×10¹³ | 1.38 |
| Pb-on-Dy antisite at 0 (cm⁻³) | 2.9×10⁵ | 2.5×10⁹ | 5.8×10¹¹ | 2.1×10¹³ | 1.41 |
| Dy vacancy at −1 (cm⁻³) | 4.7×10⁴ | 6.6×10⁸ | 2.1×10¹¹ | 9.4×10¹² | 1.48 |
| Dy vacancy at −2 (cm⁻³) | 1.4×10² | 8.7×10⁶ | 6.4×10⁹ | 5.2×10¹¹ | 1.71 |
| Pb-on-V antisite at +1 (cm⁻³) | under 1 | 7.1×10⁴ | 1.4×10⁸ | 2.1×10¹⁰ | 1.96 |
| Dy-on-V antisite at 0 (cm⁻³) | under 1 | 8.2×10³ | 2.4×10⁷ | 5.0×10⁹ | 2.07 |
| Free holes (cm⁻³) | under 1 | 4.3×10³ | 2.5×10⁷ | 8.3×10⁹ |  |
| Free electrons (cm⁻³) | under 1 | 6.9×10³ | 4.0×10⁷ | 1.3×10¹⁰ |  |
| Fermi level after cooling to 300 K (eV) | 1.97 | 1.93 | 1.92 | 1.92 |  |
| Free holes after cooling (cm⁻³) | under 1 | under 1 | under 1 | under 1 |  |
| Free electrons after cooling (cm⁻³) | under 1 | under 1 | under 1 | under 1 |  |

For example, the Pb-on-Dy antisite at +1 has 1.9×10²¹ sites per cm³, and at 600 K it costs 0.161 eV, where kT is 0.0517 eV. That gives 8.2×10¹⁹ cm⁻³.

The neutrality was solved again 300 times, with each formation energy drawn independently from its error bar. The middle 68% of those put the Fermi level at 600 K at 2.09 to 2.21 eV and the Pb-on-Dy antisite at +1 at 2.4×10¹⁹ to 2.1×10²⁰ cm⁻³, and after cooling gave under 1 free holes and under 1 free electrons per cm³.

When F-rich, the Pb-on-Dy antisite at +1 fills 4% of the sites equivalent to its own at 600 K, which is beyond the dilute limit, so the figures only show that such disorder is easy.

#### F-poor

|  | 450 K | 600 K | 750 K | 900 K | E_f at 600 K (eV) |
|---|---|---|---|---|---|
| Fermi level (eV) | 3.01 | 3.01 | 3.01 | 3.01 |  |
| Pb-on-Dy antisite at +1 (cm⁻³) | 2.9×10¹⁹ | 8.0×10¹⁹ | 1.4×10²⁰ | 2.1×10²⁰ | 0.16 |
| F interstitial at −1 (cm⁻³) | 2.9×10¹⁹ | 8.0×10¹⁹ | 1.4×10²⁰ | 2.1×10²⁰ | 0.16 |
| Pb-on-Dy antisite at 0 (cm⁻³) | 1.3×10¹⁵ | 4.3×10¹⁶ | 3.5×10¹⁷ | 1.4×10¹⁸ | 0.55 |
| Pb-on-Dy antisite at −1 (cm⁻³) | 5.4×10¹⁴ | 2.3×10¹⁶ | 2.1×10¹⁷ | 9.1×10¹⁷ | 0.58 |
| Pb-on-V antisite at −1 (cm⁻³) | 1.5×10¹³ | 1.6×10¹⁵ | 2.6×10¹⁶ | 1.7×10¹⁷ | 0.72 |
| Dy-on-Pb antisite at −1 (cm⁻³) | 4.3×10¹¹ | 1.1×10¹⁴ | 3.1×10¹⁵ | 2.9×10¹⁶ | 0.86 |
| F vacancy at +1 (cm⁻³) | 3.9×10¹¹ | 1.0×10¹⁴ | 2.9×10¹⁵ | 2.7×10¹⁶ | 0.87 |
| V-on-Pb antisite at +1 (cm⁻³) | 3.0×10⁸ | 4.7×10¹¹ | 3.9×10¹³ | 7.5×10¹⁴ | 1.14 |
| V-on-Pb antisite at 0 (cm⁻³) | 5.4×10⁷ | 1.3×10¹¹ | 1.4×10¹³ | 3.2×10¹⁴ | 1.21 |
| F interstitial at 0 (cm⁻³) | 2.5×10³ | 7.1×10⁷ | 3.3×10¹⁰ | 1.9×10¹² | 1.60 |
| F vacancy at 0 (cm⁻³) | 2.1×10² | 1.2×10⁷ | 8.1×10⁹ | 6.4×10¹¹ | 1.69 |
| Pb-on-V antisite at 0 (cm⁻³) | 1.8×10¹ | 1.8×10⁶ | 1.9×10⁹ | 1.9×10¹¹ | 1.79 |
| V-on-Dy antisite at +1 (cm⁻³) | under 1 | 2.6×10⁴ | 6.1×10⁷ | 1.1×10¹⁰ | 2.01 |
| V-on-Dy antisite at +2 (cm⁻³) | under 1 | 4.6×10³ | 1.5×10⁷ | 3.5×10⁹ | 2.10 |
| Free holes (cm⁻³) | under 1 | under 1 | 4.0×10¹ | 1.2×10⁵ |  |
| Free electrons (cm⁻³) | 1.9×10⁷ | 1.2×10¹¹ | 2.5×10¹³ | 9.0×10¹⁴ |  |
| Fermi level after cooling to 300 K (eV) | 3.09 | 3.13 | 3.15 | 3.16 |  |
| Free holes after cooling (cm⁻³) | under 1 | under 1 | under 1 | under 1 |  |
| Free electrons after cooling (cm⁻³) | 1.3×10¹ | 5.1×10¹ | 1.1×10² | 1.9×10² |  |

For example, the Pb-on-Dy antisite at +1 has 1.9×10²¹ sites per cm³, and at 600 K it costs 0.162 eV, where kT is 0.0517 eV. That gives 8.0×10¹⁹ cm⁻³.

The neutrality was solved again 300 times, with each formation energy drawn independently from its error bar. The middle 68% of those put the Fermi level at 600 K at 2.95 to 3.07 eV and the Pb-on-Dy antisite at +1 at 2.4×10¹⁹ to 2.1×10²⁰ cm⁻³, and after cooling gave under 1 free holes and 9.5×10⁰ to 4.3×10² free electrons per cm³.

When F-poor, the Pb-on-Dy antisite at +1 fills 4% of the sites equivalent to its own at 600 K, which is beyond the dilute limit, so the figures only show that such disorder is easy.

In cooling, each kind of defect keeps the number that it had when hot, and only its charge changes.

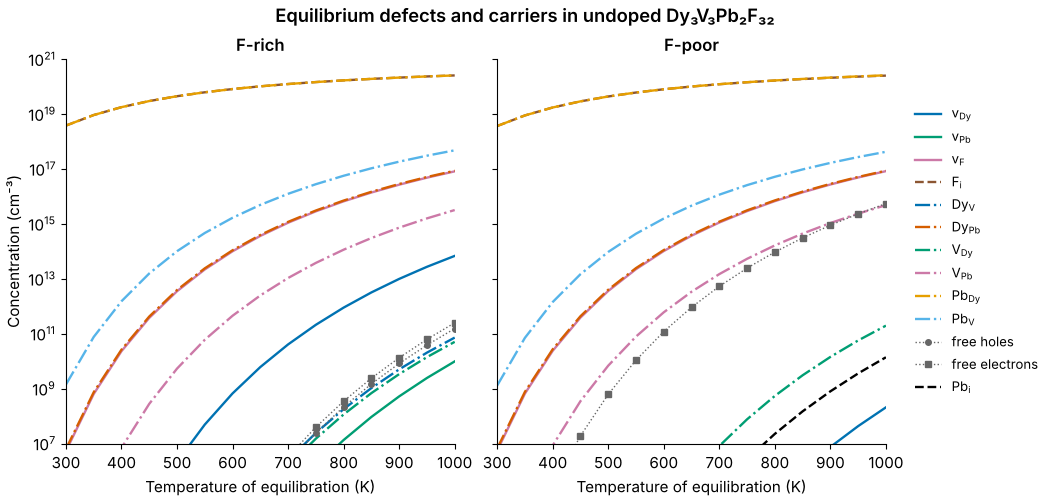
The concentrations of defects, summed over their charge states, and of carriers, if the crystal reaches equilibrium at each temperature. The formation energies and chemical potentials are those at 0 K. Two defects that compensate each other have nearly the same curve, so one can hide the other. What stays below the axis is left out.

### Limits on doping

Doping moves the Fermi level towards a band, which makes the defects of opposite sign cheaper, and it stops where one of them costs nothing. Each limit is taken at the point of the chemical potentials' region that favours it most, which a linear programme finds, and which can lie between corners. For p-type doping that is Δμ = −18.15 eV for Dy, −17.04 eV for V, −10.08 eV for Pb and 0.02 eV for F. For n-type doping that is Δμ = −15.56 eV for Dy, −12.73 eV for V, −6.63 eV for Pb and −0.85 eV for F. Even under the best conditions for p-type doping, the Pb-on-Dy antisite at +1 costs nothing once the Fermi level falls to 1.99 eV, which is 1.99 eV short of the valence band. Even under the best conditions for n-type doping, the F interstitial at −1 costs nothing once the Fermi level rises to 3.17 eV, which is 1.13 eV short of the conduction band. This says nothing of whether a suitable dopant exists.

### Limits

The supercell has 120 atoms. In 200 atoms the energy changed by 0.00 eV for the Pb-on-Dy antisite at +1 and +0.06 eV for the F interstitial at −1. Each kind was calculated on one site, from one start for each charge, except for the few that were started again, where the lowest corrected formation energy counts. Clusters and impurities are left out, so the commonest defect is only that among defects of single atoms. The diagrams, the sets and the equilibrium lack the Dy-on-V antisite at −1, V vacancy at −5, V vacancy at −3 and F interstitial at +1, for which no run reached a usable energy. Of the 43 states that count, 4 hadn't finished relaxing. In 12 of the others the energy had nearly stopped falling, but a force of over 0.1 eV/Å was left. The error bars cover the k-points, the charge correction and the unfinished relaxation, and leave out the cell's size, the functional and any lower minimum that no start found. The two functionals put the valence and conduction edges 1.07 and 0.35 eV apart. A level's distance from an edge depends on the functional by at least that much, and by more for any that gives a wider gap than HSE06. A level outside the semilocal gap is in the gap only by that shift, and may really be shallow. With 4f in the core, Dy can't change that shell's filling, so there are no 4f levels, and that shell's own moment is left out. Charges beyond those listed weren't tried. Semilocal DFT tends to bind holes too weakly.

